# Simulated properties of Mn2Si3S9O, polymorph S473

The nominal charges in Mn2Si3S9O are Mn +4, Si +4, S -2 and O -2. A structure search gave the polymorphs and their orderings their names. “The learned potential” is the interatomic potential of that search. PET-MAD and PET-OMat are open learned potentials, and are named wherever they're used. Our DFT code, like VASP, is a plane-wave DFT code. These logs supplement a report on the compound, whose other calculations supply the inputs that aren't derived here.

S473, an ordered state, as relaxed in r²SCAN+rVV10 with no U, in fractional coordinates:
Cm; a 29.259, b 3.357, c 6.370, α 90.0, β 96.6, γ 90.0
Mn 2a 0.507 0.000 0.188
Mn 2a 0.906 0.000 0.374
Si 2a 0.595 0.500 0.017
Si 2a 0.794 0.500 0.220
Si 2a 0.695 0.500 0.367
S 2a 0.675 0.000 0.544
S 2a 0.571 0.000 0.822
S 2a 0.668 0.500 0.043
S 2a 0.970 0.000 0.961
S 2a 0.565 0.500 0.303
S 2a 0.852 0.500 0.454
S 2a 0.959 0.500 0.474
S 2a 0.790 0.000 0.009
S 2a 0.902 0.000 0.991
O 2a 0.750 0.500 0.359
Mn has 5 S at 2.33–2.45 Å; Si has 4 S/O at 1.63–2.16 Å; S–S contacts of 2.01 Å.
By those neighbours, the Mn polyhedra share corners and edges with one another and form chains; the Si polyhedra share corners with one another and form chains. All the bonds between cations and anions together form sheets.

A calculation below may use another cell or other axes, or relax the structure again.

## The Hubbard U of Mn2Si3S9O, polymorph S473

Semilocal functionals spread the electrons of a partly filled d or f shell too far, because each electron partly repels itself. DFT+U adds a penalty on fractional occupations of that shell, and its strength U has to come from somewhere. Here it is calculated in two ways, in VASP 6.6.1 with r²SCAN.

The structure is polymorph S473. These are its lattice vectors in Å, and its atoms with their fractional coordinates:

```
   0.0000    3.3567    0.0000
  -0.6792    0.0000    6.3335
  14.6289   -1.6783   -0.1309
1 O 0.7497 0.6415 0.4994
2 Si 0.9046 0.9826 0.8092
3 Si 0.7062 0.7796 0.4124
4 Si 0.8051 0.6335 0.6102
5 S 0.3246 0.4561 0.6492
6 S 0.4292 0.1781 0.8584
7 S 0.8315 0.9574 0.6631
8 S 0.0305 0.0390 0.0609
9 S 0.9346 0.6968 0.8691
10 S 0.6482 0.5462 0.2964
11 S 0.5407 0.5260 0.0814
12 S 0.2096 0.9913 0.4193
13 S 0.0979 0.0089 0.1959
14 Mn 0.4932 0.8120 0.9865
15 Mn 0.0942 0.6258 0.1883
```

### The U that matches a hybrid functional

A hybrid functional removes part of the same self-interaction error as a U does, with no parameter for each element. So one way to fix U is to ask at which value r²SCAN+U leaves the same moment on the open shell as HSE06 does. That moment measures how far the shell's electrons are shared with its neighbours. All these runs have the cell of 15 atoms, a 4×2×1 k-mesh and a cutoff of 500 eV, so that they can be compared directly. The U has Dudarev's form, in which it stands for U − J. Every run starts from the orbitals at U = 4 eV, directly or through its neighbours in U, and is restarted if it doesn't settle, sometimes from free atoms. The inputs shown are excerpts, and the cycles shown are the last start's last. HSE06 has PRECFOCK = Fast. In the tables of moments, ion 14 is Mn, ion 15 is Mn.

#### r²SCAN+U at U = 0 eV

```
DAV:  10    -0.150762478435E+03   -0.73545E-05   -0.25079E-04  2600   0.118E-01    0.122E-02
DAV:  11    -0.150762482597E+03   -0.41614E-05   -0.35099E-05  1720   0.439E-02
   1 F= -.15076248E+03 E0= -.15075393E+03  d E =-.171011E-01  mag=     8.2254

 magnetization (x)
# of ion       s       p       d       f       tot
   14        0.029   0.036   3.833  -0.000   3.898
   15        0.028   0.035   3.636  -0.000   3.699
```

| Spin | Highest filled level (eV) | Lowest empty level (eV) |
| --- | --- | --- |
| 1 | 4.3440 | 4.6437 |
| 2 | 4.5919 | 4.6122 |

The number of filled bands differs between k-points. A band crosses the Fermi level on this mesh, so there is no gap.

#### r²SCAN+U at U = 2 eV

```
DAV:   8    -0.148898046106E+03   -0.25662E-04   -0.14249E-04  2632   0.143E-01    0.271E-02
DAV:   9    -0.148898047151E+03   -0.10449E-05   -0.14629E-05  1232   0.824E-02
   1 F= -.14889805E+03 E0= -.14889158E+03  d E =-.129328E-01  mag=     8.5000

 magnetization (x)
# of ion       s       p       d       f       tot
   14        0.031   0.037   4.047   0.000   4.115
   15        0.030   0.035   3.857  -0.000   3.922
```

| Spin | Highest filled level (eV) | Lowest empty level (eV) |
| --- | --- | --- |
| 1 | 4.4143 | 4.4735 |
| 2 | 3.5732 | 4.7243 |

The number of filled bands differs between k-points. A band crosses the Fermi level on this mesh, so there is no gap.

#### r²SCAN+U at U = 4 eV

```
ENCUT = 500
LASPH = True
LMAXMIX = 6
EDIFF = 1.4999999999999999e-05
ISMEAR = 0
SIGMA = 0.1
ISPIN = 2
LDAU = True
LDAUTYPE = 2
LDAUL = -1 -1 -1 2
LDAUU = 0 0 0 4
LDAUJ = 0 0 0 0
METAGGA = R2SCAN
ISTART = 0
ICHARG = 2
```

```
DAV:  17    -0.147270200855E+03   -0.34360E-04   -0.12931E-04  2288   0.115E-01    0.199E-02
DAV:  18    -0.147270210660E+03   -0.98044E-05   -0.15604E-05  1440   0.118E-01
   1 F= -.14727021E+03 E0= -.14726373E+03  d E =-.129552E-01  mag=     8.5000

 magnetization (x)
# of ion       s       p       d       f       tot
   14        0.032   0.037   4.182   0.000   4.250
   15        0.031   0.035   4.024  -0.000   4.089
```

| Spin | Highest filled level (eV) | Lowest empty level (eV) |
| --- | --- | --- |
| 1 | 4.2449 | 4.3034 |
| 2 | 3.5931 | 4.7550 |

The number of filled bands differs between k-points. A band crosses the Fermi level on this mesh, so there is no gap.

#### r²SCAN+U at U = 6 eV

```
DAV:   9    -0.145837311861E+03   -0.90220E-05   -0.18913E-04  2912   0.169E-01    0.185E-02
DAV:  10    -0.145837308343E+03    0.35177E-05   -0.13754E-05  1416   0.691E-02
   1 F= -.14583731E+03 E0= -.14583058E+03  d E =-.134523E-01  mag=     8.5000

 magnetization (x)
# of ion       s       p       d       f       tot
   14        0.032   0.036   4.285  -0.000   4.354
   15        0.032   0.035   4.159  -0.000   4.225
```

| Spin | Highest filled level (eV) | Lowest empty level (eV) |
| --- | --- | --- |
| 1 | 4.0957 | 4.1545 |
| 2 | 3.6065 | 4.7611 |

The number of filled bands differs between k-points. A band crosses the Fermi level on this mesh, so there is no gap.

#### r²SCAN+U at U = 8 eV

```
DAV:   9    -0.144565935557E+03   -0.77183E-05   -0.17635E-04  2672   0.173E-01    0.207E-02
DAV:  10    -0.144565927322E+03    0.82350E-05   -0.12912E-05  1368   0.590E-02
   1 F= -.14456593E+03 E0= -.14455745E+03  d E =-.169549E-01  mag=     8.5000

 magnetization (x)
# of ion       s       p       d       f       tot
   14        0.032   0.036   4.367  -0.000   4.435
   15        0.032   0.034   4.268  -0.000   4.334
```

| Spin | Highest filled level (eV) | Lowest empty level (eV) |
| --- | --- | --- |
| 1 | 3.9571 | 4.0168 |
| 2 | 3.6192 | 4.7445 |

The number of filled bands differs between k-points. A band crosses the Fermi level on this mesh, so there is no gap.

#### r²SCAN+U at U = 10 eV

```
DAV:   8    -0.143429964125E+03    0.12560E-04   -0.46320E-04  2968   0.261E-01    0.292E-02
DAV:   9    -0.143429973334E+03   -0.92089E-05   -0.13094E-04  2448   0.158E-01
   1 F= -.14342997E+03 E0= -.14342049E+03  d E =-.189587E-01  mag=     8.5000

 magnetization (x)
# of ion       s       p       d       f       tot
   14        0.032   0.035   4.432  -0.000   4.499
   15        0.032   0.032   4.357  -0.000   4.421
```

| Spin | Highest filled level (eV) | Lowest empty level (eV) |
| --- | --- | --- |
| 1 | 3.8960 | 3.9256 |
| 2 | 3.6216 | 4.7203 |

The number of filled bands differs between k-points. A band crosses the Fermi level on this mesh, so there is no gap.

#### HSE06

```
ENCUT = 500
LASPH = True
LMAXMIX = 6
EDIFF = 5.9999999999999995e-05
ISMEAR = 0
SIGMA = 0.1
ISPIN = 2
GGA = PE
LHFCALC = True
HFSCREEN = 0.20787
PRECFOCK = Fast
ISTART = 1
ICHARG = 0
```

```
DAV:   9    -0.113202865197E+03    0.66659E-04   -0.14380E-04  1592   0.135E-01    0.254E-01
DAV:  10    -0.113202831636E+03    0.33561E-04   -0.98912E-05  1296   0.116E-01
   1 F= -.11320283E+03 E0= -.11319718E+03  d E =-.113061E-01  mag=     8.5000

 magnetization (x)
# of ion       s       p       d       f       tot
   14        0.025   0.036   4.044   0.000   4.105
   15        0.025   0.035   3.812  -0.000   3.872
```

| Spin | Highest filled level (eV) | Lowest empty level (eV) |
| --- | --- | --- |
| 1 | 4.3875 | 4.4816 |
| 2 | 3.1685 | 4.7802 |

The number of filled bands differs between k-points. A band crosses the Fermi level on this mesh, so there is no gap.

#### Matching

Every run is a metal, so the gap fixes no U.

Mn's mean moment is 3.9280 μB in HSE06, and 3.7345 and 3.9520 at U = 0 and 2 eV. So U = 0 + 2 × (3.9280 − 3.7345) / (3.9520 − 3.7345) = 1.78 eV. Atom by atom the same working gives 1.97, 1.59, and those that match have a standard deviation of 0.19 eV. The moment changes by 0.1087 μB per eV there, so its last printed digit is worth 0.01 eV. In quadrature these give ± 0.19 eV, which is numerical only.

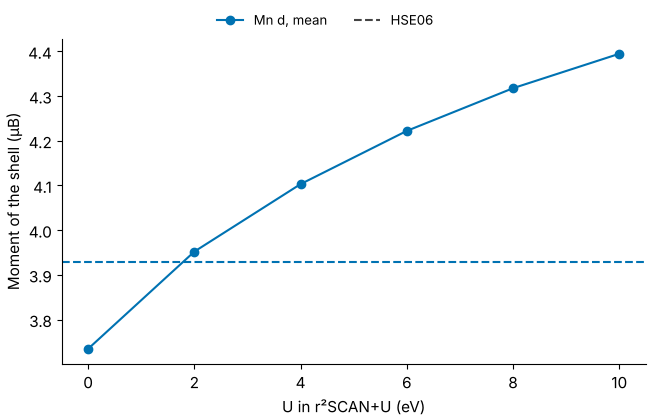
The open shell's moment in r²SCAN+U against U. The dashed lines are HSE06's values on the same cell and k-mesh.

### Linear response

The exact energy is straight between whole numbers of electrons, and a semilocal functional's is curved. DFT+U assumes that the same should hold for one shell. Linear response measures that curvature. The levels of one atom's shell are lowered by a small amount α, and the shell's electrons N are counted. With the density held the answer is χ₀ = dN/dα, which comes from the orbitals mixing anew, and in a metal also from their refilling. Once the density is self-consistent it is χ, which the electrons' repulsion has made smaller. Then U = 1/χ − 1/χ₀. In VASP the shift is LDAUTYPE = 3, whose LDAUU and LDAUJ lower the two spins' levels. It can't be joined with a U, so the state that answers is plain r²SCAN's. A meta-GGA's potential depends on the kinetic-energy density too, so that is held along with the density. The occupation matrices are held with them, which is why the bare count is read from the table of charges. Only the shifted atom's own answer is inverted, and not the matrix over all sites.

#### Mn (atom 14), in a cell of 15 atoms

The cell is the primitive one, which puts the shifted atom's nearest image 3.36 Å away, and the k-mesh is 5×3×1. The shifted atom is made a species of its own, so these outputs number the ions anew, with it as ion 1. Of the other Mn, ion 15 lies 3.71 Å from it.

The main lines of the ground state's input and its cycles, both from its last start if it needed several, the shell's occupation matrix for each spin, and the charges and moments:

```
ENCUT = 500
LASPH = True
LMAXMIX = 6
EDIFF = 3e-07
ISMEAR = 0
SIGMA = 0.03
ISPIN = 2
METAGGA = R2SCAN
LDAU = True
LDAUTYPE = 3
LDAUL = 2 -1 -1 -1 2
LDAUU = 0 0 0 0 0
LDAUJ = 0 0 0 0 0
ISTART = 0
ICHARG = 2
```

```
       N       E                     dE             d eps       ncg     rms          rms(c)
DAV:   1     0.104382405843E+04    0.10438E+04   -0.45054E+04  2981   0.142E+03
DAV:   2    -0.435971026688E+02   -0.10874E+04   -0.10199E+04  3753   0.673E+02
DAV:   3    -0.181042829079E+03   -0.13745E+03   -0.13227E+03  4216   0.246E+02
DAV:   4    -0.188906629418E+03   -0.78638E+01   -0.75600E+01  4008   0.499E+01
DAV:   5    -0.189389747356E+03   -0.48312E+00   -0.45282E+00  4040   0.159E+01
DAV:   6    -0.189442685063E+03   -0.52938E-01   -0.50654E-01  4104   0.321E+00    0.362E+01
DAV:   7    -0.150356860319E+03    0.39086E+02   -0.63656E+01  3760   0.117E+02    0.144E+01
DAV:   8    -0.150810474876E+03   -0.45361E+00   -0.67911E+00  4120   0.318E+01    0.109E+01
DAV:   9    -0.150744586397E+03    0.65888E-01   -0.22115E+00  4096   0.149E+01    0.588E+00
DAV:  10    -0.150820165083E+03   -0.75579E-01   -0.64057E-01  3784   0.628E+00    0.304E+00
DAV:  11    -0.150843107597E+03   -0.22943E-01   -0.18790E-01  3968   0.818E+00    0.947E-01
DAV:  12    -0.150857105573E+03   -0.13998E-01   -0.66271E-02  3680   0.216E+00    0.498E-01
DAV:  13    -0.150856063176E+03    0.10424E-02   -0.98986E-03  3960   0.155E+00    0.325E-01
DAV:  14    -0.150856385766E+03   -0.32259E-03   -0.76120E-03  3760   0.781E-01    0.122E-01
DAV:  15    -0.150856441083E+03   -0.55317E-04   -0.11173E-03  4112   0.308E-01    0.880E-02
DAV:  16    -0.150856400949E+03    0.40134E-04   -0.53209E-04  4112   0.211E-01    0.486E-02
DAV:  17    -0.150856394745E+03    0.62039E-05   -0.13541E-04  4104   0.197E-01    0.270E-02
DAV:  18    -0.150856407657E+03   -0.12911E-04   -0.14205E-04  3936   0.105E-01    0.139E-02
DAV:  19    -0.150856413847E+03   -0.61901E-05   -0.38027E-05  3856   0.448E-02    0.121E-02
DAV:  20    -0.150856415351E+03   -0.15043E-05   -0.66844E-06  3688   0.377E-02    0.729E-03
DAV:  21    -0.150856419952E+03   -0.46007E-05   -0.78782E-06  3712   0.243E-02    0.361E-03
DAV:  22    -0.150856420838E+03   -0.88609E-06   -0.24152E-06  3056   0.139E-02    0.268E-03
DAV:  23    -0.150856421458E+03   -0.61993E-06   -0.42049E-07  1808   0.751E-03    0.207E-03
DAV:  24    -0.150856422770E+03   -0.13122E-05   -0.21300E-07  1640   0.991E-03    0.117E-03
DAV:  25    -0.150856422976E+03   -0.20660E-06   -0.16233E-07  1544   0.788E-03
   1 F= -.15085642E+03 E0= -.15085642E+03  d E =-.999543E-11  mag=     8.0000
```

```
spin component  1
  0.7800 -0.0822 -0.0000 -0.0000  0.0000
 -0.0822  0.8045  0.0000  0.0000  0.0000
 -0.0000  0.0000  0.8832 -0.0020  0.0055
 -0.0000  0.0000 -0.0020  0.8881  0.0003
  0.0000  0.0000  0.0055  0.0003  0.8908
spin component  2
  0.1265  0.0772 -0.0000 -0.0000 -0.0000
  0.0772  0.1125 -0.0000  0.0000 -0.0000
 -0.0000 -0.0000  0.0475 -0.0183  0.0105
 -0.0000  0.0000 -0.0183  0.0827 -0.0264
 -0.0000 -0.0000  0.0105 -0.0264  0.0449
```

```
 total charge
# of ion       s       p       d       f       tot
    1        2.128   6.108   4.637   0.008  12.880
   15        2.136   6.128   4.606   0.010  12.880

 magnetization (x)
# of ion       s       p       d       f       tot
    1        0.029   0.034   3.818  -0.000   3.881
   15        0.028   0.035   3.614  -0.000   3.677
```

The two traces add to 4.2466 + 0.4141 = 4.6607 d electrons. The table of charges is a slightly different projection, and has 4.637. A run with the density held has this input, and a self-consistent one ICHARG = 1 in place of 11:

```
ENCUT = 500
LASPH = True
LMAXMIX = 6
EDIFF = 3e-07
ISMEAR = 0
SIGMA = 0.03
ISPIN = 2
METAGGA = R2SCAN
LDAU = True
LDAUTYPE = 3
LDAUL = 2 -1 -1 -1 2
LDAUU = 0.1 0.0 0.0 0.0 0.0
LDAUJ = 0.1 0.0 0.0 0.0 0.0
ISTART = 1
ICHARG = 11
```

With the density held, and LDAUU = 0 and LDAUJ = 0, which should give back the ground state:

```
DAV:   5    -0.150856423045E+03   -0.37380E-08   -0.37531E-08  1344   0.390E-03
DAV:   6    -0.150856423048E+03   -0.28813E-08   -0.30178E-08  1344   0.342E-03
   1 F= -.15085642E+03 E0= -.15085642E+03  d E =-.740836E-14  mag=     8.0000

 total charge
# of ion       s       p       d       f       tot
    1        2.128   6.108   4.637   0.008  12.880
   15        2.136   6.128   4.606   0.010  12.880

 magnetization (x)
# of ion       s       p       d       f       tot
    1        0.029   0.034   3.818  -0.000   3.881
   15        0.028   0.035   3.614  -0.000   3.677
```

With the density held, and LDAUU = 0.1 and LDAUJ = 0.1:

```
DAV:   5    -0.151323840942E+03   -0.23378E-07   -0.23427E-07  1352   0.704E-03
DAV:   6    -0.151323840957E+03   -0.15043E-07   -0.15121E-07  1344   0.636E-03
   1 F= -.15132384E+03 E0= -.15132384E+03  d E =-.128788E-11  mag=     8.0000

 total charge
# of ion       s       p       d       f       tot
    1        2.128   6.108   4.663   0.008  12.907
   15        2.136   6.128   4.604   0.010  12.878

 magnetization (x)
# of ion       s       p       d       f       tot
    1        0.029   0.034   3.821  -0.000   3.884
   15        0.028   0.035   3.613  -0.000   3.676
```

With the density held, and LDAUU = -0.1 and LDAUJ = -0.1:

```
DAV:   5    -0.150391685954E+03   -0.28045E-07   -0.27870E-07  1376   0.753E-03
DAV:   6    -0.150391685973E+03   -0.18626E-07   -0.18614E-07  1344   0.724E-03
   1 F= -.15039169E+03 E0= -.15039169E+03  d E =-.588314E-13  mag=     8.0000

 total charge
# of ion       s       p       d       f       tot
    1        2.128   6.108   4.610   0.008  12.854
   15        2.136   6.129   4.608   0.010  12.883

 magnetization (x)
# of ion       s       p       d       f       tot
    1        0.029   0.034   3.814  -0.000   3.877
   15        0.028   0.035   3.615  -0.000   3.678
```

Self-consistent, with LDAUU = 0.1 and LDAUJ = 0.1:

```
DAV:   9    -0.151322865136E+03   -0.20100E-06   -0.12791E-07  1344   0.598E-03    0.362E-04
DAV:  10    -0.151322865232E+03   -0.95855E-07   -0.87750E-08  1344   0.588E-03
   1 F= -.15132287E+03 E0= -.15132287E+03  d E =-.286527E-11  mag=     8.0000

spin component  1
  0.7814 -0.0814 -0.0000 -0.0000  0.0000
 -0.0814  0.8057  0.0000  0.0000  0.0000
 -0.0000  0.0000  0.8836 -0.0020  0.0054
 -0.0000  0.0000 -0.0020  0.8886  0.0002
  0.0000  0.0000  0.0054  0.0002  0.8912
spin component  2
  0.1276  0.0777 -0.0000 -0.0000 -0.0000
  0.0777  0.1135 -0.0000  0.0000 -0.0000
 -0.0000 -0.0000  0.0480 -0.0185  0.0106
 -0.0000  0.0000 -0.0185  0.0836 -0.0267
 -0.0000 -0.0000  0.0106 -0.0267  0.0453
```

The traces are 4.2505 + 0.4180 = 4.6685.

Self-consistent, with LDAUU = -0.1 and LDAUJ = -0.1:

```
DAV:   9    -0.150390736489E+03    0.18676E-06   -0.12990E-07  1344   0.634E-03    0.355E-04
DAV:  10    -0.150390736397E+03    0.91826E-07   -0.87351E-08  1344   0.613E-03
   1 F= -.15039074E+03 E0= -.15039074E+03  d E =-.498823E-13  mag=     8.0000

spin component  1
  0.7785 -0.0830 -0.0000 -0.0000  0.0000
 -0.0830  0.8034  0.0000  0.0000  0.0000
 -0.0000  0.0000  0.8827 -0.0020  0.0055
 -0.0000  0.0000 -0.0020  0.8877  0.0004
  0.0000  0.0000  0.0055  0.0004  0.8905
spin component  2
  0.1254  0.0766 -0.0000 -0.0000 -0.0000
  0.0766  0.1115 -0.0000  0.0000 -0.0000
 -0.0000 -0.0000  0.0471 -0.0181  0.0104
 -0.0000  0.0000 -0.0181  0.0819 -0.0262
 -0.0000 -0.0000  0.0104 -0.0262  0.0444
```

The traces are 4.2428 + 0.4103 = 4.6531.

With the density held, and LDAUU = 0.05 and LDAUJ = 0.05:

```
DAV:   5    -0.151089796695E+03   -0.41848E-07   -0.41866E-07  1344   0.104E-02
DAV:   6    -0.151089796725E+03   -0.30022E-07   -0.29842E-07  1344   0.725E-03
   1 F= -.15108980E+03 E0= -.15108980E+03  d E =-.663780E-11  mag=     8.0000

 total charge
# of ion       s       p       d       f       tot
    1        2.128   6.108   4.650   0.008  12.894
   15        2.136   6.128   4.605   0.010  12.879

 magnetization (x)
# of ion       s       p       d       f       tot
    1        0.029   0.034   3.820  -0.000   3.883
   15        0.028   0.035   3.613  -0.000   3.676
```

With the density held, and LDAUU = -0.05 and LDAUJ = -0.05:

```
DAV:   5    -0.150623719320E+03   -0.43063E-07   -0.43131E-07  1344   0.104E-02
DAV:   6    -0.150623719351E+03   -0.30775E-07   -0.30548E-07  1344   0.761E-03
   1 F= -.15062372E+03 E0= -.15062372E+03  d E =-.151682E-13  mag=     8.0000

 total charge
# of ion       s       p       d       f       tot
    1        2.128   6.108   4.623   0.008  12.867
   15        2.136   6.129   4.607   0.010  12.881

 magnetization (x)
# of ion       s       p       d       f       tot
    1        0.029   0.034   3.816  -0.000   3.879
   15        0.028   0.035   3.614  -0.000   3.677
```

Self-consistent, with LDAUU = 0.05 and LDAUJ = 0.05:

```
DAV:   9    -0.151089549788E+03   -0.12595E-06   -0.82444E-08  1344   0.594E-03    0.237E-04
DAV:  10    -0.151089549810E+03   -0.21362E-07   -0.55055E-08  1344   0.448E-03
   1 F= -.15108955E+03 E0= -.15108955E+03  d E =-.107567E-10  mag=     8.0000

spin component  1
  0.7807 -0.0818 -0.0000 -0.0000  0.0000
 -0.0818  0.8051  0.0000  0.0000  0.0000
 -0.0000  0.0000  0.8834 -0.0020  0.0055
 -0.0000  0.0000 -0.0020  0.8883  0.0003
  0.0000  0.0000  0.0055  0.0003  0.8910
spin component  2
  0.1270  0.0775 -0.0000 -0.0000 -0.0000
  0.0775  0.1130 -0.0000  0.0000 -0.0000
 -0.0000 -0.0000  0.0477 -0.0184  0.0105
 -0.0000  0.0000 -0.0184  0.0832 -0.0266
 -0.0000 -0.0000  0.0105 -0.0266  0.0451
```

The traces are 4.2485 + 0.4160 = 4.6645.

Self-consistent, with LDAUU = -0.05 and LDAUJ = -0.05:

```
DAV:   9    -0.150623485316E+03    0.67455E-07   -0.87250E-08  1344   0.615E-03    0.282E-04
DAV:  10    -0.150623485302E+03    0.13988E-07   -0.57421E-08  1344   0.450E-03
   1 F= -.15062349E+03 E0= -.15062349E+03  d E =-.134576E-13  mag=     8.0000

spin component  1
  0.7792 -0.0826 -0.0000 -0.0000  0.0000
 -0.0826  0.8040  0.0000  0.0000  0.0000
 -0.0000  0.0000  0.8830 -0.0020  0.0055
 -0.0000  0.0000 -0.0020  0.8879  0.0003
  0.0000  0.0000  0.0055  0.0003  0.8907
spin component  2
  0.1259  0.0769 -0.0000 -0.0000 -0.0000
  0.0769  0.1120 -0.0000  0.0000 -0.0000
 -0.0000 -0.0000  0.0473 -0.0182  0.0105
 -0.0000  0.0000 -0.0182  0.0823 -0.0263
 -0.0000 -0.0000  0.0105 -0.0263  0.0446
```

The traces are 4.2448 + 0.4121 = 4.6569.

With the density held, and LDAUU = 0.1 and LDAUJ = -0.1:

```
DAV:   5    -0.151241003563E+03   -0.29271E-07   -0.29266E-07  1376   0.757E-03
DAV:   6    -0.151241003582E+03   -0.19500E-07   -0.19569E-07  1344   0.736E-03
   1 F= -.15124100E+03 E0= -.15124100E+03  d E =-.785861E-13  mag=     8.0000

 total charge
# of ion       s       p       d       f       tot
    1        2.128   6.108   4.640   0.008  12.884
   15        2.136   6.128   4.605   0.010  12.879

 magnetization (x)
# of ion       s       p       d       f       tot
    1        0.029   0.034   3.844  -0.000   3.907
   15        0.028   0.035   3.612  -0.000   3.675
```

With the density held, and LDAUU = -0.1 and LDAUJ = 0.1:

```
DAV:   5    -0.150474523334E+03   -0.22153E-07   -0.22032E-07  1352   0.701E-03
DAV:   6    -0.150474523348E+03   -0.14168E-07   -0.14167E-07  1344   0.624E-03
   1 F= -.15047452E+03 E0= -.15047452E+03  d E =-.128788E-11  mag=     8.0000

 total charge
# of ion       s       p       d       f       tot
    1        2.128   6.108   4.633   0.008  12.877
   15        2.136   6.129   4.607   0.010  12.881

 magnetization (x)
# of ion       s       p       d       f       tot
    1        0.029   0.034   3.791  -0.000   3.854
   15        0.028   0.035   3.616  -0.000   3.679
```

Self-consistent, with LDAUU = 0.1 and LDAUJ = -0.1:

```
DAV:   9    -0.151241469634E+03    0.85302E-06   -0.63895E-07  2040   0.994E-03    0.125E-03
DAV:  10    -0.151241469435E+03    0.19854E-06   -0.34029E-07  1648   0.117E-02
   1 F= -.15124147E+03 E0= -.15124147E+03  d E =-.264576E-13  mag=     8.0000

spin component  1
  0.7874 -0.0772 -0.0000 -0.0000  0.0000
 -0.0772  0.8106  0.0000  0.0000  0.0000
 -0.0000  0.0000  0.8847 -0.0021  0.0053
 -0.0000  0.0000 -0.0021  0.8897  0.0001
  0.0000  0.0000  0.0053  0.0001  0.8920
spin component  2
  0.1214  0.0738 -0.0000 -0.0000 -0.0000
  0.0738  0.1068 -0.0000  0.0000 -0.0000
 -0.0000 -0.0000  0.0457 -0.0177  0.0102
 -0.0000  0.0000 -0.0177  0.0796 -0.0253
 -0.0000 -0.0000  0.0102 -0.0253  0.0430
```

The traces are 4.2644 + 0.3965 = 4.6609.

Self-consistent, with LDAUU = -0.1 and LDAUJ = 0.1:

```
DAV:   9    -0.150475047910E+03   -0.38221E-06   -0.48630E-07  1872   0.107E-02    0.134E-03
DAV:  10    -0.150475048060E+03   -0.14960E-06   -0.66357E-07  1904   0.126E-02
   1 F= -.15047505E+03 E0= -.15047505E+03  d E =-.293932E-14  mag=     8.0000

spin component  1
  0.7720 -0.0877 -0.0000 -0.0000  0.0000
 -0.0877  0.7979  0.0000  0.0000  0.0000
 -0.0000  0.0000  0.8815 -0.0019  0.0057
 -0.0000  0.0000 -0.0019  0.8865  0.0006
  0.0000  0.0000  0.0057  0.0006  0.8897
spin component  2
  0.1319  0.0808 -0.0000 -0.0000 -0.0000
  0.0808  0.1190 -0.0000  0.0000 -0.0000
 -0.0000 -0.0000  0.0494 -0.0189  0.0108
 -0.0000  0.0000 -0.0189  0.0861 -0.0277
 -0.0000 -0.0000  0.0108 -0.0277  0.0469
```

The traces are 4.2276 + 0.4333 = 4.6609.

For shifts of ±0.1 eV, χ₀ = (4.663 − 4.610) / 0.2 = 0.26500 and χ = (4.6685 − 4.6531) / 0.2 = 0.07700 electrons per eV. So U = 1/χ − 1/χ₀ = 12.99 − 3.77 = 9.21 eV, which the rounding of the printed numbers leaves uncertain by 0.11.

The energy falls by Nα + χα²/2, so the last cycles' energies give the same quantities by another road: χ₀ = (2 × (-150.8564230) − (-151.3238410) − (-150.3916860)) / 0.1² = 0.26808, and χ = (2 × (-150.8564230) − (-151.3228652) − (-150.3907364)) / 0.1² = 0.07557. From these U = 9.50 eV.

For shifts of ±0.05 eV, χ₀ = (4.650 − 4.623) / 0.1 = 0.27000 and χ = (4.6645 − 4.6569) / 0.1 = 0.07600 electrons per eV. So U = 1/χ − 1/χ₀ = 13.16 − 3.70 = 9.45 eV, which the rounding of the printed numbers leaves uncertain by 0.23.

The energy falls by Nα + χα²/2, so the last cycles' energies give the same quantities by another road: χ₀ = (2 × (-150.8564230) − (-151.0897967) − (-150.6237194)) / 0.05² = 0.26799, and χ = (2 × (-150.8564230) − (-151.0895498) − (-150.6234853)) / 0.05² = 0.07566. From these U = 9.48 eV.

For Hund's J the two spins are counted apart. With the density held they are half the sum and half the difference of the charge and the moment.

| Run | Lowering of ↑ (eV) | Of ↓ (eV) | ↑ electrons | ↓ electrons |
| --- | --- | --- | --- | --- |
| bare | 0.1 | 0.1 | 4.2420 | 0.4210 |
| bare | -0.1 | -0.1 | 4.2120 | 0.3980 |
| bare | 0.1 | -0.1 | 4.2420 | 0.3980 |
| bare | -0.1 | 0.1 | 4.2120 | 0.4210 |
| screened | 0.1 | 0.1 | 4.2505 | 0.4180 |
| screened | -0.1 | -0.1 | 4.2428 | 0.4103 |
| screened | 0.1 | -0.1 | 4.2644 | 0.3965 |
| screened | -0.1 | 0.1 | 4.2276 | 0.4333 |

Half the sum of the two kinds of shift's slopes is the answer to ↑ alone, and half their difference that to ↓ alone. With a row for each spin that answers and a column for each that is shifted, χ₀ = [[0.1500, 0.0000], [0.0000, 0.1150]] and χ = [[0.1113, -0.0728], [-0.0728, 0.1112]]. Then f = χ⁻¹ − χ₀⁻¹ = [[9.04, 10.27], [10.27, 7.01]] eV, and J = (f↑↓ + f↓↑ − f↑↑ − f↓↓) / 4 = 1.12 eV. With no numerical error f↑↓ and f↓↑ would be equal. That formula weighs the two spins equally. Under opposite shifts they really change by a = 0.1840 and b = -0.1840 per eV, and with those weights J = −((f↑↑ − f↓↑)a + (f↑↓ − f↓↓)b) / (2(a − b)) = 1.12 eV. The latter is the one quoted, and moving the printed numbers at random by their rounding moves it by 0.031 eV.

#### Mn (atom 14), in a cell of 30 atoms

The cell is the primitive one repeated 2×1×1, which puts the shifted atom's nearest image 6.37 Å away, and the k-mesh is 3×3×1. The shifted atom is made a species of its own, so these outputs number the ions anew, with it as ion 1. Of the other Mn, ion 28 lies 3.71 Å from it, ion 29 lies 3.36 Å from it, ion 30 lies 3.71 Å from it.

The main lines of the ground state's input and its cycles, both from its last start if it needed several, the shell's occupation matrix for each spin, and the charges and moments:

```
ENCUT = 500
LASPH = True
LMAXMIX = 6
EDIFF = 6e-07
ISMEAR = 0
SIGMA = 0.03
ISPIN = 2
METAGGA = R2SCAN
LDAU = True
LDAUTYPE = 3
LDAUL = 2 -1 -1 -1 2
LDAUU = 0 0 0 0 0
LDAUJ = 0 0 0 0 0
ISTART = 0
ICHARG = 2
```

```
       N       E                     dE             d eps       ncg     rms          rms(c)
DAV:   1     0.278098911054E+04    0.27810E+04   -0.83026E+04  3192   0.141E+03
DAV:   2     0.216201146595E+03   -0.25648E+04   -0.24283E+04  4320   0.754E+02
DAV:   3    -0.290536085074E+03   -0.50674E+03   -0.46925E+03  5256   0.372E+02
DAV:   4    -0.368062206990E+03   -0.77526E+02   -0.73823E+02  5376   0.204E+02
DAV:   5    -0.376878346464E+03   -0.88161E+01   -0.83850E+01  5424   0.558E+01
DAV:   6    -0.378369066976E+03   -0.14907E+01   -0.14167E+01  5448   0.226E+01    0.506E+01
DAV:   7    -0.300175662342E+03    0.78193E+02   -0.10981E+02  4848   0.115E+02    0.202E+01
DAV:   8    -0.301529516347E+03   -0.13539E+01   -0.17943E+01  5272   0.328E+01    0.153E+01
DAV:   9    -0.301509845721E+03    0.19671E-01   -0.51903E+00  5152   0.201E+01    0.831E+00
DAV:  10    -0.301738983000E+03   -0.22914E+00   -0.21753E+00  5288   0.856E+00    0.400E+00
DAV:  11    -0.301724530592E+03    0.14452E-01   -0.49695E-01  5088   0.788E+00    0.170E+00
DAV:  12    -0.301764976142E+03   -0.40446E-01   -0.35810E-01  5240   0.503E+00    0.863E-01
DAV:  13    -0.301760926263E+03    0.40499E-02   -0.26865E-02  5328   0.154E+00    0.588E-01
DAV:  14    -0.301760990048E+03   -0.63784E-04   -0.35568E-02  5272   0.127E+00    0.257E-01
DAV:  15    -0.301760987407E+03    0.26409E-05   -0.37832E-03  5336   0.453E-01    0.177E-01
DAV:  16    -0.301760731964E+03    0.25544E-03   -0.17872E-03  5336   0.290E-01    0.931E-02
DAV:  17    -0.301760673504E+03    0.58460E-04   -0.69290E-04  5352   0.223E-01    0.498E-02
DAV:  18    -0.301760700461E+03   -0.26957E-04   -0.52427E-04  5072   0.122E-01    0.502E-02
DAV:  19    -0.301760657276E+03    0.43185E-04   -0.20051E-04  4960   0.892E-02    0.224E-02
DAV:  20    -0.301760678580E+03   -0.21304E-04   -0.11895E-04  5016   0.652E-02    0.179E-02
DAV:  21    -0.301760670558E+03    0.80221E-05   -0.21578E-05  4784   0.366E-02    0.125E-02
DAV:  22    -0.301760663823E+03    0.67346E-05   -0.31927E-05  4672   0.317E-02    0.664E-03
DAV:  23    -0.301760663682E+03    0.14083E-06   -0.44986E-06  3896   0.156E-02
   1 F= -.30176066E+03 E0= -.30176066E+03  d E =-.110233E-08  mag=    16.0000
```

```
spin component  1
  0.7799 -0.0814  0.0001  0.0000 -0.0000
 -0.0814  0.8055  0.0000 -0.0001  0.0001
  0.0001  0.0000  0.8831 -0.0014  0.0055
  0.0000 -0.0001 -0.0014  0.8886  0.0001
 -0.0000  0.0001  0.0055  0.0001  0.8910
spin component  2
  0.1259  0.0773 -0.0001  0.0001  0.0000
  0.0773  0.1125  0.0000 -0.0001  0.0001
 -0.0001  0.0000  0.0472 -0.0181  0.0105
  0.0001 -0.0001 -0.0181  0.0826 -0.0262
  0.0000  0.0001  0.0105 -0.0262  0.0448
```

```
 total charge
# of ion       s       p       d       f       tot
    1        2.128   6.108   4.637   0.008  12.881
   28        2.136   6.128   4.606   0.010  12.880
   29        2.128   6.108   4.637   0.008  12.881
   30        2.136   6.128   4.606   0.010  12.880

 magnetization (x)
# of ion       s       p       d       f       tot
    1        0.029   0.034   3.820  -0.000   3.883
   28        0.028   0.035   3.608  -0.000   3.671
   29        0.029   0.034   3.820  -0.000   3.883
   30        0.028   0.035   3.608  -0.000   3.671
```

The two traces add to 4.2481 + 0.4130 = 4.6611 d electrons. The table of charges is a slightly different projection, and has 4.637. A run with the density held has this input, and a self-consistent one ICHARG = 1 in place of 11:

```
ENCUT = 500
LASPH = True
LMAXMIX = 6
EDIFF = 6e-07
ISMEAR = 0
SIGMA = 0.03
ISPIN = 2
METAGGA = R2SCAN
LDAU = True
LDAUTYPE = 3
LDAUL = 2 -1 -1 -1 2
LDAUU = 0.1 0.0 0.0 0.0 0.0
LDAUJ = 0.1 0.0 0.0 0.0 0.0
ISTART = 1
ICHARG = 11
```

With the density held, and LDAUU = 0 and LDAUJ = 0, which should give back the ground state:

```
DAV:   5    -0.301760667539E+03   -0.19863E-07   -0.19802E-07  2000   0.545E-03
DAV:   6    -0.301760667554E+03   -0.15629E-07   -0.15536E-07  2000   0.592E-03
   1 F= -.30176067E+03 E0= -.30176067E+03  d E =-.110381E-08  mag=    16.0000

 total charge
# of ion       s       p       d       f       tot
    1        2.128   6.108   4.637   0.008  12.881
   28        2.136   6.128   4.606   0.010  12.880
   29        2.128   6.108   4.637   0.008  12.881
   30        2.136   6.128   4.606   0.010  12.880

 magnetization (x)
# of ion       s       p       d       f       tot
    1        0.029   0.034   3.820  -0.000   3.883
   28        0.028   0.035   3.608  -0.000   3.671
   29        0.029   0.034   3.820  -0.000   3.883
   30        0.028   0.035   3.608  -0.000   3.671
```

With the density held, and LDAUU = 0.1 and LDAUJ = 0.1:

```
DAV:   5    -0.302228227743E+03   -0.56039E-07   -0.56637E-07  2048   0.105E-02
DAV:   6    -0.302228227783E+03   -0.39974E-07   -0.39546E-07  2000   0.753E-03
   1 F= -.30222823E+03 E0= -.30222823E+03  d E =-.163882E-08  mag=    16.0000

 total charge
# of ion       s       p       d       f       tot
    1        2.128   6.108   4.666   0.008  12.909
   28        2.136   6.128   4.605   0.010  12.879
   29        2.128   6.108   4.635   0.008  12.879
   30        2.136   6.128   4.605   0.010  12.879

 magnetization (x)
# of ion       s       p       d       f       tot
    1        0.029   0.034   3.825  -0.000   3.888
   28        0.028   0.035   3.608  -0.000   3.670
   29        0.029   0.034   3.819  -0.000   3.882
   30        0.028   0.035   3.608  -0.000   3.670
```

With the density held, and LDAUU = -0.1 and LDAUJ = -0.1:

```
DAV:   5    -0.301295983865E+03   -0.56516E-07   -0.56949E-07  2048   0.103E-02
DAV:   6    -0.301295983904E+03   -0.39447E-07   -0.39250E-07  2000   0.777E-03
   1 F= -.30129598E+03 E0= -.30129598E+03  d E =-.719843E-09  mag=    16.0000

 total charge
# of ion       s       p       d       f       tot
    1        2.128   6.108   4.608   0.008  12.853
   28        2.136   6.128   4.607   0.010  12.881
   29        2.128   6.108   4.639   0.008  12.883
   30        2.136   6.128   4.607   0.010  12.881

 magnetization (x)
# of ion       s       p       d       f       tot
    1        0.029   0.034   3.815  -0.000   3.878
   28        0.028   0.035   3.609  -0.000   3.672
   29        0.029   0.034   3.821  -0.000   3.884
   30        0.028   0.035   3.609  -0.000   3.672
```

Self-consistent, with LDAUU = 0.1 and LDAUJ = 0.1:

```
DAV:   9    -0.302227164542E+03   -0.17442E-06   -0.34773E-07  2000   0.819E-03    0.414E-04
DAV:  10    -0.302227164654E+03   -0.11213E-06   -0.27016E-07  2000   0.657E-03
   1 F= -.30222716E+03 E0= -.30222716E+03  d E =-.101615E-08  mag=    16.0000

spin component  1
  0.7817 -0.0803  0.0001  0.0000 -0.0000
 -0.0803  0.8068  0.0000 -0.0001  0.0001
  0.0001  0.0000  0.8835 -0.0014  0.0054
  0.0000 -0.0001 -0.0014  0.8889  0.0000
 -0.0000  0.0001  0.0054  0.0000  0.8913
spin component  2
  0.1269  0.0778 -0.0001  0.0001  0.0000
  0.0778  0.1136  0.0000 -0.0001  0.0001
 -0.0001  0.0000  0.0477 -0.0183  0.0106
  0.0001 -0.0001 -0.0183  0.0835 -0.0264
  0.0000  0.0001  0.0106 -0.0264  0.0452
```

The traces are 4.2522 + 0.4169 = 4.6691.

Self-consistent, with LDAUU = -0.1 and LDAUJ = -0.1:

```
DAV:   9    -0.301294945433E+03    0.18659E-07   -0.37763E-07  2000   0.823E-03    0.420E-04
DAV:  10    -0.301294945412E+03    0.21115E-07   -0.29041E-07  2000   0.666E-03
   1 F= -.30129495E+03 E0= -.30129495E+03  d E =-.118277E-08  mag=    16.0000

spin component  1
  0.7781 -0.0824  0.0001  0.0000 -0.0000
 -0.0824  0.8043  0.0000 -0.0001  0.0001
  0.0001  0.0000  0.8827 -0.0013  0.0055
  0.0000 -0.0001 -0.0013  0.8881  0.0001
 -0.0000  0.0001  0.0055  0.0001  0.8907
spin component  2
  0.1250  0.0768 -0.0001  0.0001  0.0000
  0.0768  0.1115  0.0000 -0.0001  0.0001
 -0.0001  0.0000  0.0468 -0.0180  0.0104
  0.0001 -0.0001 -0.0180  0.0819 -0.0259
  0.0000  0.0001  0.0104 -0.0259  0.0444
```

The traces are 4.2439 + 0.4096 = 4.6535.

With the density held, and LDAUU = 0.1 and LDAUJ = -0.1:

```
DAV:   5    -0.302145576237E+03   -0.56963E-07   -0.56782E-07  2048   0.105E-02
DAV:   6    -0.302145576276E+03   -0.39210E-07   -0.39348E-07  2000   0.766E-03
   1 F= -.30214558E+03 E0= -.30214558E+03  d E =-.665189E-08  mag=    16.0000

 total charge
# of ion       s       p       d       f       tot
    1        2.128   6.108   4.642   0.008  12.886
   28        2.136   6.128   4.606   0.010  12.880
   29        2.128   6.108   4.636   0.008  12.880
   30        2.136   6.128   4.606   0.010  12.880

 magnetization (x)
# of ion       s       p       d       f       tot
    1        0.029   0.034   3.848  -0.000   3.911
   28        0.028   0.035   3.607  -0.000   3.670
   29        0.029   0.034   3.818  -0.000   3.881
   30        0.028   0.035   3.607  -0.000   3.670
```

With the density held, and LDAUU = -0.1 and LDAUJ = 0.1:

```
DAV:   5    -0.301378635373E+03   -0.57364E-07   -0.56804E-07  2048   0.103E-02
DAV:   6    -0.301378635412E+03   -0.39294E-07   -0.39447E-07  2000   0.763E-03
   1 F= -.30137864E+03 E0= -.30137864E+03  d E =-.158775E-09  mag=    16.0000

 total charge
# of ion       s       p       d       f       tot
    1        2.128   6.108   4.632   0.008  12.876
   28        2.136   6.128   4.607   0.010  12.881
   29        2.128   6.108   4.638   0.008  12.882
   30        2.136   6.128   4.607   0.010  12.881

 magnetization (x)
# of ion       s       p       d       f       tot
    1        0.029   0.034   3.791  -0.000   3.854
   28        0.028   0.035   3.610  -0.000   3.672
   29        0.029   0.034   3.822  -0.000   3.885
   30        0.028   0.035   3.610  -0.000   3.672
```

Self-consistent, with LDAUU = 0.1 and LDAUJ = -0.1:

```
DAV:   9    -0.302146121512E+03    0.32180E-06   -0.82682E-07  2232   0.877E-03    0.101E-03
DAV:  10    -0.302146121309E+03    0.20293E-06   -0.41588E-07  2024   0.108E-02
   1 F= -.30214612E+03 E0= -.30214612E+03  d E =-.448406E-08  mag=    16.0000

spin component  1
  0.7889 -0.0755  0.0001  0.0000 -0.0000
 -0.0755  0.8120  0.0000 -0.0001  0.0001
  0.0001  0.0000  0.8847 -0.0014  0.0053
  0.0000 -0.0001 -0.0014  0.8900 -0.0002
 -0.0000  0.0001  0.0053 -0.0002  0.8921
spin component  2
  0.1205  0.0737 -0.0001  0.0001  0.0000
  0.0737  0.1061  0.0000 -0.0001  0.0001
 -0.0001  0.0000  0.0453 -0.0176  0.0102
  0.0001 -0.0001 -0.0176  0.0794 -0.0250
  0.0000  0.0001  0.0102 -0.0250  0.0429
```

The traces are 4.2677 + 0.3942 = 4.6619.

Self-consistent, with LDAUU = -0.1 and LDAUJ = 0.1:

```
DAV:   9    -0.301379260018E+03   -0.52762E-06   -0.38165E-07  2128   0.812E-03    0.123E-03
DAV:  10    -0.301379260241E+03   -0.22295E-06   -0.37292E-07  2024   0.933E-03
   1 F= -.30137926E+03 E0= -.30137926E+03  d E =-.211086E-09  mag=    16.0000

spin component  1
  0.7700 -0.0879  0.0001  0.0000 -0.0000
 -0.0879  0.7983  0.0000 -0.0001  0.0001
  0.0001  0.0000  0.8814 -0.0013  0.0056
  0.0000 -0.0001 -0.0013  0.8869  0.0003
 -0.0000  0.0001  0.0056  0.0003  0.8899
spin component  2
  0.1318  0.0813 -0.0001  0.0001  0.0000
  0.0813  0.1198  0.0000 -0.0001  0.0001
 -0.0001  0.0000  0.0493 -0.0187  0.0108
  0.0001 -0.0001 -0.0187  0.0863 -0.0274
  0.0000  0.0001  0.0108 -0.0274  0.0469
```

The traces are 4.2265 + 0.4341 = 4.6606.

For shifts of ±0.1 eV, χ₀ = (4.666 − 4.608) / 0.2 = 0.29000 and χ = (4.6691 − 4.6535) / 0.2 = 0.07800 electrons per eV. So U = 1/χ − 1/χ₀ = 12.82 − 3.45 = 9.37 eV, which the rounding of the printed numbers leaves uncertain by 0.11.

The energy falls by Nα + χα²/2, so the last cycles' energies give the same quantities by another road: χ₀ = (2 × (-301.7606676) − (-302.2282278) − (-301.2959839)) / 0.1² = 0.28766, and χ = (2 × (-301.7606637) − (-302.2271647) − (-301.2949454)) / 0.1² = 0.07827. From these U = 9.30 eV.

For Hund's J the two spins are counted apart. With the density held they are half the sum and half the difference of the charge and the moment.

| Run | Lowering of ↑ (eV) | Of ↓ (eV) | ↑ electrons | ↓ electrons |
| --- | --- | --- | --- | --- |
| bare | 0.1 | 0.1 | 4.2455 | 0.4205 |
| bare | -0.1 | -0.1 | 4.2115 | 0.3965 |
| bare | 0.1 | -0.1 | 4.2450 | 0.3970 |
| bare | -0.1 | 0.1 | 4.2115 | 0.4205 |
| screened | 0.1 | 0.1 | 4.2522 | 0.4169 |
| screened | -0.1 | -0.1 | 4.2439 | 0.4096 |
| screened | 0.1 | -0.1 | 4.2677 | 0.3942 |
| screened | -0.1 | 0.1 | 4.2265 | 0.4341 |

Half the sum of the two kinds of shift's slopes is the answer to ↑ alone, and half their difference that to ↓ alone. With a row for each spin that answers and a column for each that is shifted, χ₀ = [[0.1687, 0.0012], [0.0013, 0.1187]] and χ = [[0.1238, -0.0822], [-0.0815, 0.1180]]. Then f = χ⁻¹ − χ₀⁻¹ = [[9.01, 10.47], [10.38, 7.24]] eV, and J = (f↑↓ + f↓↑ − f↑↑ − f↓↓) / 4 = 1.15 eV. With no numerical error f↑↓ and f↓↑ would be equal. That formula weighs the two spins equally. Under opposite shifts they really change by a = 0.2060 and b = -0.1995 per eV, and with those weights J = −((f↑↑ − f↓↑)a + (f↑↓ − f↓↓)b) / (2(a − b)) = 1.14 eV. The latter is the one quoted, and moving the printed numbers at random by their rounding moves it by 0.028 eV.

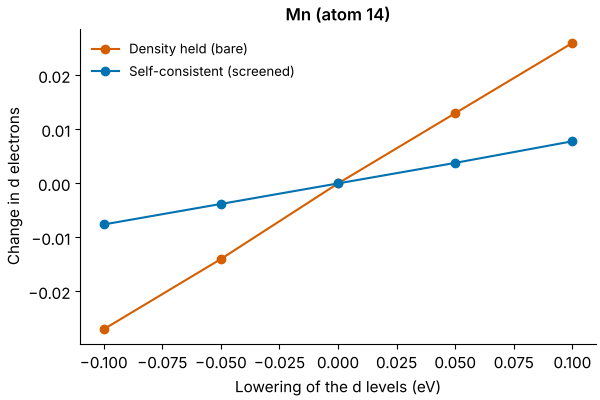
The electrons that one atom's shell gains as its levels are lowered, in the cell of 15 atoms. U is the inverse slope of the screened line less that of the bare one.

#### Results of the linear response

Mn (atom 14) has U = 9.37 eV in the cell of 30 atoms, from the counts. Its errors are 0.11 eV from the printed digits, 0.07 eV from the difference between counts and energies, 0.02 eV from halving the shift (by the energies), 0.16 eV from the change from the smaller cell, or 0.21 eV in quadrature. Its J is 1.14 ± 0.03 eV, with 0.03 from the printed digits, 0.01 from the weighting of the spins, 0.02 from the cell.

### The U that is adopted

All of this crystal's polymorphs share one U for each element, so that their results can be compared. It was fixed on polymorph S473, and is rounded to 0.1 eV. Mn takes the U that matches HSE06's moment, since a d shell's sharing of electrons with its neighbours sets bond lengths and magnetic couplings.

| Element | U (eV) | Fixed by |
| --- | --- | --- |
| Mn | 1.8 | HSE06's moment |


```
```

### Limits

The open shells' moments start parallel. That need not be the lowest spin order, so gaps in another order or on another k-mesh will differ. There is no spin–orbit coupling, and the atoms are held where r²SCAN+rVV10 put them. The runs leave out rVV10. A U belongs to the projectors on which it acts, here those of VASP's Mn_sv_GW, and doesn't carry over to another code or another PAW file. Only the atoms named were shifted. Any other kind of site may answer differently, which the errors leave out. A matched U is a fit to HSE06, and the linear response's is a curvature of r²SCAN's energy, so the two need not agree, and neither's error covers their difference. The cell's net moment with no U is 8.227 μB with the scan's k-mesh and smearing and 8 with the response's, so it isn't converged in those.

## Elastic constants of Mn2Si3S9O, polymorph S473

The elastic tensor says how hard the crystal is to deform in each way, and so whether it is mechanically stable, how stiff a polycrystal or a film of it would be, and how fast sound travels in it. It is found here by straining the cell a little, relaxing the atoms and reading the stress.

### The set-up

The calculations are in VASP, with the projector augmented-wave method, plane waves up to 600 eV and r²SCAN+rVV10 with a Hubbard U of 1.8 eV on Mn's d shell (fitted to HSE06's moment). The cell has 15 atoms, and its k-mesh is 12×7×3, centred on Γ. Since it has almost no gap, the levels are filled by linear tetrahedra, without Blöchl's correction and ignoring SIGMA, and the strains are twice the usual ones. Both lessen the swing of the shear constants with the mesh. There is no spin–orbit coupling. Every distorted cell keeps that mesh and the same Fourier grids, of which the finer is 72×128×300, so that the errors of the grids cancel between cells. VASP calculates one fixed geometry at a time, which is called a point, and a quasi-Newton optimiser outside it moves the atoms between points, with a first guess at the curvatures that it corrects as it goes. The U comes from a separate calculation on this compound, and is held fixed as the cell is strained. No error bar here covers its uncertainty. The spins are in the lowest collinear order that was found for this structure. The cell's moment is 8.41 μB, and the moments within the atoms' spheres are 4.11, 3.91 μB on Mn.

The U and these settings move the minimum a little, so the cell was relaxed again, from where an earlier relaxation had ended, and then the atoms alone. The points' volumes were 314.45, 320.76, 314.25, 314.23, 314.23, 314.23, 314.23, 314.23, 314.23, 314.23 and 314.23 Å³. The second is a deliberate change, which tests the stress against the energy. A soft crystal's stress depends strongly on where its atoms sit, so the limit on forces is 3 meV/Å, or 6 after eight points. VASP's input for the last of these points was:

```
ENCUT = 600
PREC = Normal
LASPH = True
GGA_COMPAT = False
LMAXMIX = 6
LREAL = False
ISIF = 2
ALGO = Normal
EDIFF = 7.5e-07
NELM = 100
NELMIN = 14
NBANDS = 69
ISMEAR = -4
SIGMA = 0.03
NGXF = 72
NGYF = 128
NGZF = 300
NGX = 24
NGY = 40
NGZ = 96
AMIX = 0.2
AMIX_MAG = 0.6
BMIX_MAG = 0.3
AMIN = 0.03
ISPIN = 2
MAGMOM = 0.0 0.0 0.0 0.0 0.0 0.0 0.0 0.0 0.0 0.0 0.0 0.0 0.0 3.872 3.66
LDAU = True
LDAUTYPE = 2
LDAUL = -1 -1 -1 2
LDAUU = 0.0 0.0 0.0 1.8
LDAUJ = 0 0 0 0
METAGGA = R2SCAN
LUSE_VDW = True
IVDW_NL = 2
BPARAM = 11.95
CPARAM = 0.0093
```

At the first point the electrons settled in these cycles, whose columns are the step, the energy in eV, its change, the change of the band energy, the number of evaluations, and the residuals of the orbitals and of the density:

```
DAV:   1     0.925143219906E+03    0.92514E+03   -0.51311E+04 54288   0.158E+03
DAV:   2    -0.693337074786E+02   -0.99448E+03   -0.92992E+03 60032   0.676E+02
DAV:   3    -0.178758051789E+03   -0.10942E+03   -0.10631E+03 65768   0.219E+02
DAV:   4    -0.183565120618E+03   -0.48071E+01   -0.46478E+01 61832   0.414E+01
DAV:   5    -0.183842273861E+03   -0.27715E+00   -0.26823E+00 64584   0.119E+01
DAV:   6    -0.183869158233E+03   -0.26884E-01   -0.26329E-01 60848   0.244E+00    0.332E+01
DAV:   7    -0.144923014552E+03    0.38946E+02   -0.62615E+01 57848   0.120E+02    0.165E+01
DAV:   8    -0.146022000985E+03   -0.10990E+01   -0.62899E+00 62752   0.311E+01    0.123E+01
DAV:   9    -0.146335070041E+03   -0.31307E+00   -0.25662E+00 62960   0.199E+01    0.584E+00
DAV:  10    -0.146402070128E+03   -0.67000E-01   -0.60184E-01 59064   0.707E+00    0.375E+00
DAV:  11    -0.146448887270E+03   -0.46817E-01   -0.21834E-01 59976   0.982E+00    0.126E+00
DAV:  12    -0.146469196197E+03   -0.20309E-01   -0.65818E-02 58056   0.411E+00    0.500E-01
DAV:  13    -0.146469178284E+03    0.17913E-04   -0.11741E-02 63616   0.166E+00    0.361E-01
DAV:  14    -0.146469395072E+03   -0.21679E-03   -0.40932E-03 59072   0.751E-01    0.165E-01
DAV:  15    -0.146469415617E+03   -0.20545E-04   -0.11663E-03 63424   0.414E-01    0.861E-02
DAV:  16    -0.146469454177E+03   -0.38560E-04   -0.34610E-04 63280   0.221E-01    0.392E-02
DAV:  17    -0.146469444763E+03    0.94141E-05   -0.13912E-04 62992   0.115E-01    0.230E-02
DAV:  18    -0.146469442404E+03    0.23588E-05   -0.51327E-05 60480   0.645E-02    0.138E-02
DAV:  19    -0.146469441553E+03    0.85093E-06   -0.83545E-06 50328   0.522E-02    0.868E-03
DAV:  20    -0.146469441394E+03    0.15892E-06   -0.11486E-05 49600   0.441E-02    0.644E-03
DAV:  21    -0.146469441490E+03   -0.95866E-07   -0.57520E-06 49736   0.272E-02
```

For each point the next listing has VASP's last cycle, its energy in eV and its stress, and then the largest force. The stress is in kbar, in the order xx, yy, zz, xy, yz, zx, and is positive in compression. Below, stresses are multiplied by −0.1, to be in GPa and positive in tension, and are put in the order xx, yy, zz, yz, xz, xy.

```
point 1
DAV:  21    -0.146469441490E+03   -0.95866E-07   -0.57520E-06 49736   0.272E-02
   1 F= -.14646944E+03 E0= -.14646944E+03  d E =0.000000E+00  mag=     8.3667
  in kB      -1.29503    -2.88060    -1.29564    -0.00000     0.00000     0.59062
  largest force 78.3 meV/Å
point 2
DAV:  11    -0.146461656173E+03   -0.60039E-06   -0.45275E-06 46448   0.234E-02
   1 F= -.14646166E+03 E0= -.14646166E+03  d E =0.000000E+00  mag=     8.3710
  in kB      -5.43274    -6.97485    -4.74227    -0.00000     0.00000     0.68436
  largest force 85.1 meV/Å
point 3
DAV:  14    -0.146471477442E+03    0.46233E-07   -0.38026E-07 22480   0.171E-02
   1 F= -.14647148E+03 E0= -.14647148E+03  d E =0.000000E+00  mag=     8.4029
  in kB      -1.88977    -2.05216    -2.04969    -0.00000     0.00000     0.01762
  largest force 15.2 meV/Å
point 4
DAV:  11    -0.146471769421E+03    0.52891E-07   -0.58152E-07 23720   0.159E-02
   1 F= -.14647177E+03 E0= -.14647177E+03  d E =0.000000E+00  mag=     8.4087
  in kB      -2.12248    -1.99215    -2.08632    -0.00000     0.00000     0.01446
  largest force 7.6 meV/Å
point 5
DAV:   5    -0.146471769242E+03    0.44402E-07   -0.10833E-07 22104   0.765E-03
   1 F= -.14647177E+03 E0= -.14647177E+03  d E =0.000000E+00  mag=     8.4087
  in kB      -2.09491    -1.96721    -2.05873     0.00000     0.00000     0.02388
  largest force 8.1 meV/Å
point 6
DAV:  11    -0.146471855916E+03   -0.16610E-06   -0.51526E-07 22296   0.189E-02
   1 F= -.14647186E+03 E0= -.14647186E+03  d E =0.000000E+00  mag=     8.4069
  in kB      -1.89030    -1.91539    -2.04755     0.00000     0.00000     0.14404
  largest force 7.4 meV/Å
point 7
DAV:   8    -0.146471831239E+03   -0.57698E-06   -0.76058E-07 25488   0.142E-02
   1 F= -.14647183E+03 E0= -.14647183E+03  d E =0.000000E+00  mag=     8.4072
  in kB      -1.99419    -1.91041    -1.98355     0.00000     0.00000     0.11330
  largest force 3.4 meV/Å
point 8
DAV:   7    -0.146471847312E+03   -0.60482E-06   -0.25553E-06 34704   0.126E-02
   1 F= -.14647185E+03 E0= -.14647185E+03  d E =0.000000E+00  mag=     8.4077
  in kB      -1.95837    -1.92510    -2.03263     0.00000     0.00000     0.09963
  largest force 2.8 meV/Å
point 9
DAV:  14    -0.146471855184E+03    0.94660E-08   -0.38565E-08 21088   0.446E-03
   1 F= -.14647186E+03 E0= -.14647186E+03  d E =0.000000E+00  mag=     8.4071
  in kB      -1.88793    -1.93664    -2.05883     0.00000     0.00000     0.12869
  largest force 4.3 meV/Å
point 10
DAV:  14    -0.146471856666E+03   -0.59808E-08   -0.35424E-08 20456   0.351E-03
   1 F= -.14647186E+03 E0= -.14647186E+03  d E =0.000000E+00  mag=     8.4072
  in kB      -1.90944    -1.92160    -2.03646     0.00000     0.00000     0.13984
  largest force 2.5 meV/Å
point 11
DAV:  14    -0.146471856658E+03    0.33651E-09   -0.36719E-09 18504   0.113E-03
   1 F= -.14647186E+03 E0= -.14647186E+03  d E =0.000000E+00  mag=     8.4072
  in kB      -1.91224    -1.92427    -2.04081     0.00000     0.00000     0.13982
  largest force 1.0 meV/Å
```

The last point's cell, and its atoms' positions in Å and forces in eV/Å, follow. The atoms are in the order 1 O, 3 Si, 9 S and 2 Mn.

```
  volume of cell :      314.23
      direct lattice vectors                 reciprocal lattice vectors
    -0.000000000  3.355393706 -0.000000000    -0.033840349  0.298027620 -0.003653370
     0.684277096  0.000000000 -6.338306336     0.001433714 -0.000000000 -0.157616071
   -14.760766041 -1.677696853 -0.134267498    -0.067680698 -0.000000000 -0.007306739

 POSITION                                       TOTAL-FORCE (eV/Angst)
 -----------------------------------------------------------------------------------
     -6.95763      1.67770     -4.18941        -0.000236      0.000000     -0.000953
    -11.25950      1.67770     -6.28689         0.000154     -0.000000      0.000403
     -5.56127      1.67770     -5.02202         0.000444     -0.000000      0.000147
     -8.58176      1.67770     -4.11699         0.000029     -0.000000      0.000234
     -9.26734      0.00000     -2.98386         0.000486      0.000000     -0.000026
    -12.53870     -0.00000     -1.18492        -0.000856     -0.000000      0.000187
     -9.13871      1.67770     -6.16111        -0.000023      0.000000     -0.000013
     -0.85162      0.00000     -0.31002        -0.000123      0.000000     -0.000828
    -12.31853      1.67770     -4.47056         0.000314      0.000000     -0.000202
     -4.08019      1.67770     -3.50584         0.000064      0.000000     -0.000228
     -0.87359      1.67770     -3.32646         0.000153      0.000000     -0.000241
     -5.46897     -0.00000     -6.36226        -0.000090      0.000000     -0.000070
     -2.84132     -0.00000     -0.14040         0.000136     -0.000000     -0.000001
    -13.97205     -0.00000     -5.23816        -0.000174     -0.000000      0.000911
     -2.39478      0.00000     -3.97212        -0.000278     -0.000000      0.000679
 -----------------------------------------------------------------------------------
    total drift:                                0.006437     -0.000129      0.003988
```

This is the unstrained structure of polymorph S473. Reduced by its symmetry, with the conventional cell in Å and degrees and one atom of each site, it is:

```
Cm; a 29.523, b 3.355, c 6.375, α 90.0, β 95.6, γ 90.0
Mn 2a 0.508 0.000 0.194
Mn 2a 0.904 0.000 0.377
Si 2a 0.596 0.500 0.025
Si 2a 0.793 0.500 0.216
Si 2a 0.695 0.500 0.363
S 2a 0.675 0.000 0.543
S 2a 0.571 0.000 0.831
S 2a 0.668 0.500 0.042
S 2a 0.970 0.000 0.952
S 2a 0.567 0.500 0.313
S 2a 0.849 0.500 0.453
S 2a 0.958 0.500 0.477
S 2a 0.792 0.000 0.005
S 2a 0.903 0.000 0.982
O 2a 0.749 0.500 0.350
Mn has 5 S at 2.35–2.52 Å; Si has 4 S/O at 1.63–2.17 Å; S–S contacts of 2.00 Å.
```

Tensors and directions refer to the frame that has y along b. In it the conventional cell's vectors, in Å, are:

```
a = 29.5215 0.0000 0.2685
b = 0.0000 3.3554 0.0000
c = -0.6843 0.0000 6.3383
```

### The strained cells

Hooke's law in Voigt's notation is σ = C ε, where the indices 1 to 6 stand for xx, yy, zz, yz, xz and xy, and a shear is the engineering strain, twice the tensor's entry. The symmetry of this cell leaves 13 independent constants. Each strain gives six stresses, and 4 strains fix them all. Each is taken with both signs, and half the difference of the two stresses is used, which cancels the stress at rest and the term of second order. In each run the first point has the atoms carried along by the strain, and the later ones relax them at a fixed cell. The last geometry is calculated again, from its own orbitals, since the stress settles later than the energy. The forces' change between such repeats is their noise, and can take them a little over the limit.

Strain 1 is ε₃ = 2%, ε₄ = 3%.

```
point 1
DAV:  22    -0.146376713158E+03   -0.12024E-08   -0.60362E-07 30824   0.126E-02
   1 F= -.14637671E+03 E0= -.14637671E+03  d E =0.000000E+00  mag=     8.4422
  in kB      -8.94371    -8.32386   -27.84852     0.28963   -14.67242     0.63766
  largest force 625.6 meV/Å
point 2
DAV:  11    -0.146456086737E+03    0.33540E-06   -0.75751E-07 31536   0.133E-02
   1 F= -.14645609E+03 E0= -.14645609E+03  d E =0.000000E+00  mag=     8.3990
  in kB      -4.29290    -2.75927    -2.56701    -0.28506     0.29765     0.28454
  largest force 117.1 meV/Å
point 3
DAV:  11    -0.146459009685E+03   -0.34374E-06   -0.42491E-07 25200   0.182E-02
   1 F= -.14645901E+03 E0= -.14645901E+03  d E =0.000000E+00  mag=     8.4183
  in kB      -3.64281    -3.62110    -6.13697    -0.49765    -1.59971    -0.33697
  largest force 31.7 meV/Å
point 4
DAV:  10    -0.146459374990E+03   -0.98024E-07   -0.38172E-06 34800   0.168E-02
   1 F= -.14645937E+03 E0= -.14645937E+03  d E =0.000000E+00  mag=     8.4130
  in kB      -4.41446    -3.60777    -6.29123    -0.29993    -1.76512     0.00553
  largest force 13.6 meV/Å
point 5
DAV:  14    -0.146459443467E+03    0.61191E-08   -0.21017E-07 23752   0.853E-03
   1 F= -.14645944E+03 E0= -.14645944E+03  d E =0.000000E+00  mag=     8.4117
  in kB      -4.11659    -3.57163    -5.89722    -0.32631    -1.52668    -0.18298
  largest force 12.3 meV/Å
point 6
DAV:  14    -0.146459469454E+03   -0.34412E-07   -0.75850E-08 23376   0.575E-03
   1 F= -.14645947E+03 E0= -.14645947E+03  d E =0.000000E+00  mag=     8.4130
  in kB      -4.22309    -3.51452    -5.88014    -0.34286    -1.50739    -0.13817
  largest force 4.5 meV/Å
point 7
DAV:  14    -0.146459473214E+03   -0.52767E-07   -0.38661E-08 21768   0.488E-03
   1 F= -.14645947E+03 E0= -.14645947E+03  d E =0.000000E+00  mag=     8.4127
  in kB      -4.14899    -3.53019    -5.93808    -0.31248    -1.54904    -0.14424
  largest force 1.8 meV/Å
point 8
DAV:  14    -0.146459473207E+03    0.80217E-09   -0.43234E-09 20688   0.156E-03
   1 F= -.14645947E+03 E0= -.14645947E+03  d E =0.000000E+00  mag=     8.4127
  in kB      -4.15901    -3.53976    -5.94748    -0.31256    -1.54898    -0.14428
  largest force 1.5 meV/Å
```

The last point's cell, positions and forces are:

```
  volume of cell :      320.45
      direct lattice vectors                 reciprocal lattice vectors
    -0.000000000  3.355393700  0.050330900    -0.033840350  0.298147114 -0.007966252
     0.684277100 -0.095074600 -6.465072400     0.001433714  0.002318395 -0.154559655
   -14.760766000 -1.679710900 -0.162118300    -0.067680698  0.000107476 -0.007165050

 POSITION                                       TOTAL-FORCE (eV/Angst)
 -----------------------------------------------------------------------------------
     -6.96082      1.59207     -4.24402         0.000037     -0.000165      0.000845
    -11.25243      1.61197     -6.37705        -0.000014     -0.000017      0.000016
     -5.56431      1.60926     -5.07691        -0.000273     -0.000458     -0.000612
     -8.58645      1.58618     -4.18171        -0.000334      0.000205     -0.000279
     -9.27841     -0.10828     -3.07558        -0.000780     -0.000092     -0.000354
    -12.52093      0.04791     -1.18049         0.000087      0.000362      0.000186
     -9.13142      1.60631     -6.23129        -0.000093     -0.000013      0.000103
     -0.86213      0.02921     -0.31345         0.000313     -0.000101     -0.000682
    -12.32464      1.58426     -4.56765         0.000276      0.000528     -0.000383
     -4.07288      1.59259     -3.56902        -0.000320     -0.000448      0.000209
     -0.86278      1.59351     -3.40456         0.000260     -0.000089      0.000204
     -5.47448     -0.04846     -6.44196         0.000305      0.000823      0.001171
     -2.84972      0.02817     -0.11562        -0.000181     -0.000416      0.000593
    -13.97683     -0.08592     -5.36590         0.000345      0.000680     -0.000425
     -2.38774     -0.07627     -4.06991         0.000372     -0.000799     -0.000593
 -----------------------------------------------------------------------------------
    total drift:                                0.000668     -0.003684      0.003077
```

Strain 1 reversed is ε₃ = −2%, ε₄ = −3%.

```
point 1
DAV:  21    -0.146363306670E+03    0.46599E-06   -0.44698E-06 48008   0.259E-02
   1 F= -.14636331E+03 E0= -.14636331E+03  d E =0.000000E+00  mag=     8.3648
  in kB       6.58142     7.51411    28.38979    -0.35287    16.97322    -0.30376
  largest force 774.0 meV/Å
point 2
DAV:  11    -0.146447465068E+03   -0.65265E-06   -0.11277E-06 32496   0.276E-02
   1 F= -.14644747E+03 E0= -.14644747E+03  d E =0.000000E+00  mag=     8.3958
  in kB       1.92410     0.53905     4.15799     0.12105     2.53766     0.36940
  largest force 88.2 meV/Å
point 3
DAV:  11    -0.146449413285E+03   -0.48147E-06   -0.64442E-07 27992   0.250E-02
   1 F= -.14644941E+03 E0= -.14644941E+03  d E =0.000000E+00  mag=     8.4012
  in kB      -0.12667     0.18621     4.44899     0.27397     3.15409     0.41631
  largest force 23.6 meV/Å
point 4
DAV:   9    -0.146450124087E+03   -0.62089E-06   -0.36295E-06 40720   0.167E-02
   1 F= -.14645012E+03 E0= -.14645012E+03  d E =0.000000E+00  mag=     8.3962
  in kB       1.08411     0.18879     4.74133     0.24723     3.20469     0.23123
  largest force 10.4 meV/Å
point 5
DAV:  14    -0.146450142651E+03    0.19762E-07   -0.93033E-08 24056   0.706E-03
   1 F= -.14645014E+03 E0= -.14645014E+03  d E =0.000000E+00  mag=     8.3957
  in kB       0.82802     0.30887     4.79757     0.22167     3.02376     0.37579
  largest force 5.0 meV/Å
point 6
DAV:  14    -0.146450170246E+03    0.11691E-07   -0.88652E-08 23352   0.631E-03
   1 F= -.14645017E+03 E0= -.14645017E+03  d E =0.000000E+00  mag=     8.3964
  in kB       0.91718     0.26594     4.71790     0.21548     3.06290     0.31384
  largest force 3.7 meV/Å
point 7
DAV:  14    -0.146450168673E+03   -0.17939E-07   -0.63013E-08 22504   0.493E-03
   1 F= -.14645017E+03 E0= -.14645017E+03  d E =0.000000E+00  mag=     8.3960
  in kB       0.88521     0.24958     4.73358     0.23143     3.08140     0.32911
  largest force 3.0 meV/Å
point 8
DAV:  14    -0.146450171591E+03   -0.80036E-10   -0.77341E-08 21216   0.559E-03
   1 F= -.14645017E+03 E0= -.14645017E+03  d E =0.000000E+00  mag=     8.3962
  in kB       0.89275     0.26250     4.73340     0.22804     3.06597     0.31954
  largest force 3.1 meV/Å
point 9
DAV:  14    -0.146450171389E+03    0.97680E-09   -0.59174E-08 20512   0.464E-03
   1 F= -.14645017E+03 E0= -.14645017E+03  d E =0.000000E+00  mag=     8.3960
  in kB       0.90627     0.27115     4.73458     0.22198     3.05483     0.33543
  largest force 3.4 meV/Å
point 10
DAV:  14    -0.146450171405E+03   -0.19190E-08   -0.50350E-09 19752   0.163E-03
   1 F= -.14645017E+03 E0= -.14645017E+03  d E =0.000000E+00  mag=     8.3960
  in kB       0.90660     0.27131     4.73607     0.22166     3.05494     0.33496
  largest force 2.2 meV/Å
```

The last point's cell, positions and forces are:

```
  volume of cell :      307.88
      direct lattice vectors                 reciprocal lattice vectors
     0.000000000  3.355393700 -0.050330900    -0.033840350  0.298040129  0.000833911
     0.684277100  0.095074600 -6.211540200     0.001433714 -0.002413045 -0.160869660
   -14.760766000 -1.675682900 -0.106416700    -0.067680698 -0.000111864 -0.007457569

 POSITION                                       TOTAL-FORCE (eV/Angst)
 -----------------------------------------------------------------------------------
     -6.95398      1.75644     -4.13449         0.000482     -0.000506      0.000342
    -11.26571      1.75189     -6.19263        -0.000110      0.000426     -0.000193
     -5.55864      1.73827     -4.96811        -0.000351      0.000276     -0.000177
     -8.57617      1.76631     -4.05102        -0.000064     -0.000294     -0.000120
     -9.25613      0.10468     -2.89312         0.000471      0.000247      0.000666
    -12.55623     -0.03840     -1.18329         0.000797      0.000077     -0.000482
     -9.14614      1.76124     -6.08787         0.000029      0.000328      0.000292
     -0.84096     -0.02159     -0.30458        -0.000455      0.000615     -0.000472
    -12.31336      1.77513     -4.37245        -0.000974     -0.000406     -0.000421
     -4.08763      1.75408     -3.44521        -0.000044     -0.000524      0.000044
     -0.88435      1.75307     -3.25524         0.000193     -0.000733     -0.000050
     -6.14954     -0.05444     -0.07155         0.000058     -0.000182     -0.000380
     -2.83251     -0.02045     -0.16540        -0.000685      0.000026      0.000250
    -13.96596      0.09173     -5.11297         0.001048     -0.000817      0.001738
     -2.40292      0.06761     -3.87746        -0.000398      0.001469     -0.001038
 -----------------------------------------------------------------------------------
    total drift:                                0.002858      0.005589     -0.002232
```

Strain 2 is ε₅ = 3%, ε₆ = 3%.

```
point 1
DAV:  21    -0.146391789587E+03   -0.38883E-06   -0.72167E-06 58792   0.283E-02
   1 F= -.14639179E+03 E0= -.14639179E+03  d E =0.000000E+00  mag=     8.4268
  in kB       1.68895    -1.05693    -0.55112   -10.96551     0.58649   -16.29195
  largest force 753.0 meV/Å
point 2
DAV:  11    -0.146441904910E+03   -0.46479E-06   -0.62213E-06 50552   0.263E-02
   1 F= -.14644190E+03 E0= -.14644190E+03  d E =0.000000E+00  mag=     8.4198
  in kB      -1.78093    -1.43606    -0.31657    -4.51823    -0.11838     1.70646
  largest force 152.3 meV/Å
point 3
DAV:  11    -0.146447915222E+03    0.25100E-06   -0.26819E-06 39160   0.197E-02
   1 F= -.14644792E+03 E0= -.14644792E+03  d E =0.000000E+00  mag=     8.4163
  in kB      -0.42897    -2.32022    -3.18797    -4.96918    -0.46148    -1.11571
  largest force 101.4 meV/Å
point 4
DAV:  12    -0.146451123128E+03    0.15586E-06   -0.23294E-06 42568   0.161E-02
   1 F= -.14645112E+03 E0= -.14645112E+03  d E =0.000000E+00  mag=     8.4264
  in kB      -1.66546    -2.29864    -1.98019    -5.81396    -0.68024    -2.28179
  largest force 50.1 meV/Å
point 5
DAV:  14    -0.146451862588E+03   -0.63565E-07   -0.11117E-07 23912   0.686E-03
   1 F= -.14645186E+03 E0= -.14645186E+03  d E =0.000000E+00  mag=     8.4224
  in kB      -0.94468    -2.15718    -1.97256    -5.37927    -0.35116    -1.51989
  largest force 15.5 meV/Å
point 6
DAV:  14    -0.146451928256E+03   -0.11136E-07   -0.69457E-08 23800   0.646E-03
   1 F= -.14645193E+03 E0= -.14645193E+03  d E =0.000000E+00  mag=     8.4226
  in kB      -1.06211    -2.23595    -2.11770    -5.38921    -0.44757    -1.47165
  largest force 5.6 meV/Å
point 7
DAV:  14    -0.146451929910E+03    0.56225E-08   -0.36021E-08 22488   0.439E-03
   1 F= -.14645193E+03 E0= -.14645193E+03  d E =0.000000E+00  mag=     8.4227
  in kB      -1.04860    -2.25372    -2.12057    -5.41411    -0.45751    -1.50557
  largest force 3.8 meV/Å
point 8
DAV:  14    -0.146451934525E+03   -0.98589E-09   -0.60371E-08 21512   0.484E-03
   1 F= -.14645193E+03 E0= -.14645193E+03  d E =0.000000E+00  mag=     8.4227
  in kB      -1.06370    -2.23281    -2.08884    -5.41677    -0.43300    -1.53022
  largest force 1.8 meV/Å
point 9
DAV:  14    -0.146451934531E+03   -0.46020E-09   -0.66214E-09 20008   0.163E-03
   1 F= -.14645193E+03 E0= -.14645193E+03  d E =0.000000E+00  mag=     8.4227
  in kB      -1.06340    -2.23329    -2.08966    -5.41672    -0.43287    -1.53061
  largest force 1.5 meV/Å
```

The last point's cell, positions and forces are:

```
  volume of cell :      314.09
      direct lattice vectors                 reciprocal lattice vectors
     0.050330900  3.355393700  0.000000000    -0.038273187  0.298601718 -0.003079270
     0.589202500  0.010264200 -6.328042100     0.003799665 -0.000056995 -0.157673068
   -14.787945500 -1.899108400 -0.355679000    -0.067601517  0.001014023 -0.006292716

 POSITION                                       TOTAL-FORCE (eV/Angst)
 -----------------------------------------------------------------------------------
     -7.01396      1.58880     -4.32612         0.000844      0.000406      0.000508
    -11.31105      1.47022     -6.43672        -0.000205     -0.000150     -0.000280
     -5.59906      1.61161     -5.12446         0.000275     -0.000049      0.000077
     -8.63706      1.56150     -4.26211        -0.000106     -0.000035     -0.000174
     -9.34960     -0.10480     -3.13223         0.000560      0.000219      0.000495
    -12.51886     -0.20905     -1.34755         0.000736      0.000481      0.000138
     -9.18972      1.50306     -6.30623         0.000287     -0.000587     -0.000167
     -0.81221     -0.00572     -0.32085         0.000342     -0.000774     -0.000458
    -12.38625      1.45038     -4.63190        -0.000257      0.000649      0.000017
     -4.15507      1.65201     -3.57195        -0.000615      0.000411     -0.000639
     -0.94815      1.62892     -3.32708        -0.001387     -0.000534      0.000215
     -5.50510     -0.06895     -6.46246         0.000023     -0.000200     -0.000621
     -2.80319      0.00538     -0.17582        -0.000279     -0.000090      0.000362
    -14.05106     -0.21699     -5.44011        -0.000210      0.000559      0.000433
     -2.48337     -0.03638     -3.99701        -0.000010     -0.000306      0.000094
 -----------------------------------------------------------------------------------
    total drift:                                0.006413     -0.002694     -0.002686
```

Strain 2 reversed is ε₅ = −3%, ε₆ = −3%.

```
point 1
DAV:  19    -0.146389361762E+03    0.26046E-06   -0.64487E-06 53552   0.486E-02
   1 F= -.14638936E+03 E0= -.14638936E+03  d E =0.000000E+00  mag=     8.3827
  in kB      -3.26993    -1.15210    -1.92283    11.20965    -0.03489    16.68354
  largest force 719.0 meV/Å
point 2
DAV:  11    -0.146448041997E+03    0.41048E-06   -0.22280E-06 40752   0.204E-02
   1 F= -.14644804E+03 E0= -.14644804E+03  d E =0.000000E+00  mag=     8.3946
  in kB      -2.21736    -1.95218    -0.32167     4.90871     0.54916    -0.16174
  largest force 119.9 meV/Å
point 3
DAV:  11    -0.146450441809E+03    0.29931E-06   -0.66935E-07 25816   0.133E-02
   1 F= -.14645044E+03 E0= -.14645044E+03  d E =0.000000E+00  mag=     8.3897
  in kB      -2.38677    -2.01949    -1.41454     5.33431     0.08980     1.61596
  largest force 43.2 meV/Å
point 4
DAV:   8    -0.146450709022E+03   -0.60098E-06   -0.15347E-06 34584   0.159E-02
   1 F= -.14645071E+03 E0= -.14645071E+03  d E =0.000000E+00  mag=     8.3897
  in kB      -2.80292    -2.04445    -1.32870     5.48561     0.15492     1.59883
  largest force 5.4 meV/Å
point 5
DAV:  14    -0.146450743222E+03    0.53627E-07   -0.65178E-08 23576   0.497E-03
   1 F= -.14645074E+03 E0= -.14645074E+03  d E =0.000000E+00  mag=     8.3888
  in kB      -2.85067    -1.98400    -1.20061     5.44619     0.15924     1.51716
  largest force 5.0 meV/Å
point 6
DAV:  14    -0.146450754875E+03   -0.51146E-07   -0.57656E-08 22792   0.492E-03
   1 F= -.14645075E+03 E0= -.14645075E+03  d E =0.000000E+00  mag=     8.3878
  in kB      -2.80070    -1.95810    -1.15322     5.41485     0.16072     1.47689
  largest force 5.2 meV/Å
point 7
DAV:  14    -0.146450754705E+03    0.51132E-08   -0.33597E-08 21792   0.377E-03
   1 F= -.14645075E+03 E0= -.14645075E+03  d E =0.000000E+00  mag=     8.3882
  in kB      -2.85972    -1.97547    -1.18501     5.43557     0.15789     1.49507
  largest force 1.8 meV/Å
point 8
DAV:  14    -0.146450754659E+03   -0.87857E-09   -0.46703E-09 20704   0.129E-03
   1 F= -.14645075E+03 E0= -.14645075E+03  d E =0.000000E+00  mag=     8.3882
  in kB      -2.85899    -1.97489    -1.18721     5.43567     0.15770     1.49444
  largest force 1.0 meV/Å
```

The last point's cell, positions and forces are:

```
  volume of cell :      314.09
      direct lattice vectors                 reciprocal lattice vectors
    -0.050330900  3.355393700  0.000000000    -0.029437983  0.297586051 -0.004094942
     0.779351700 -0.010264200 -6.348570500    -0.000930946 -0.000013964 -0.157630035
   -14.733586500 -1.456285400  0.087144000    -0.067820818 -0.001017312 -0.008324052

 POSITION                                       TOTAL-FORCE (eV/Angst)
 -----------------------------------------------------------------------------------
     -6.89804      1.77079     -4.04639        -0.000150     -0.000131     -0.000271
    -11.20660      1.87970     -6.12930         0.000203     -0.000092     -0.000050
     -5.52134      1.74713     -4.91317         0.000173     -0.000043     -0.000101
     -8.52271      1.79705     -3.96182        -0.000120     -0.000148     -0.000108
     -9.17946      0.10858     -2.82436        -0.000002      0.000033      0.000251
    -12.55504      0.20278     -1.01672         0.000130     -0.000044     -0.000054
     -9.08602      1.85145     -6.00429        -0.000142     -0.000121      0.000035
     -0.90112      0.00201     -0.31886        -0.000099     -0.000075      0.000068
    -12.26049      1.90089     -4.30988        -0.000365     -0.000179      0.000322
     -4.00238      1.70655     -3.43660        -0.000119     -0.000072      0.000031
     -0.79520      1.72952     -3.34391         0.000637      0.000081     -0.000781
     -5.43164      0.07131     -6.25529         0.000032     -0.000054      0.000324
     -2.88734     -0.00663     -0.10699        -0.000396      0.000081      0.000475
    -13.89519      0.21285     -5.05925        -0.000018      0.000472     -0.000337
     -2.30566      0.03919     -3.95261         0.000237      0.000293      0.000196
 -----------------------------------------------------------------------------------
    total drift:                                0.002938     -0.000393     -0.004557
```

Strain 3 is ε₁ = 2%.

```
point 1
DAV:  21    -0.146385166102E+03   -0.64022E-06   -0.54554E-06 47976   0.259E-02
   1 F= -.14638517E+03 E0= -.14638517E+03  d E =0.000000E+00  mag=     8.4394
  in kB     -45.80727    -6.01762    -9.26406    -0.00000     0.00000     1.60564
  largest force 811.9 meV/Å
point 2
DAV:  13    -0.146440770712E+03   -0.48248E-06   -0.64931E-07 26728   0.173E-02
   1 F= -.14644077E+03 E0= -.14644077E+03  d E =0.000000E+00  mag=     8.4516
  in kB     -13.64286    -4.22501    -5.60436    -0.00000    -0.00000    -0.66670
  largest force 136.8 meV/Å
point 3
DAV:  10    -0.146442634637E+03   -0.72514E-07   -0.73107E-07 27120   0.146E-02
   1 F= -.14644263E+03 E0= -.14644263E+03  d E =0.000000E+00  mag=     8.4506
  in kB     -16.40513    -3.85473    -3.44630    -0.00000     0.00000     0.99649
  largest force 61.9 meV/Å
point 4
DAV:   8    -0.146443131879E+03    0.73061E-06   -0.43940E-06 39480   0.246E-02
   1 F= -.14644313E+03 E0= -.14644313E+03  d E =0.000000E+00  mag=     8.4525
  in kB     -17.36532    -4.36291    -4.26530    -0.00000     0.00000     0.45323
  largest force 24.2 meV/Å
point 5
DAV:  14    -0.146443170131E+03    0.28856E-07   -0.77540E-08 21336   0.544E-03
   1 F= -.14644317E+03 E0= -.14644317E+03  d E =0.000000E+00  mag=     8.4520
  in kB     -16.76462    -4.22232    -4.37988    -0.00000     0.00000     0.52318
  largest force 7.6 meV/Å
point 6
DAV:  14    -0.146443177975E+03    0.21064E-08   -0.55283E-08 20656   0.419E-03
   1 F= -.14644318E+03 E0= -.14644318E+03  d E =0.000000E+00  mag=     8.4520
  in kB     -16.79194    -4.22024    -4.27416    -0.00000     0.00000     0.50819
  largest force 3.4 meV/Å
point 7
DAV:  14    -0.146443179054E+03   -0.18465E-07   -0.52631E-08 20192   0.496E-03
   1 F= -.14644318E+03 E0= -.14644318E+03  d E =0.000000E+00  mag=     8.4520
  in kB     -16.91575    -4.22485    -4.25386    -0.00000     0.00000     0.50805
  largest force 2.9 meV/Å
point 8
DAV:  14    -0.146443179125E+03   -0.10732E-09   -0.50464E-09 19152   0.145E-03
   1 F= -.14644318E+03 E0= -.14644318E+03  d E =0.000000E+00  mag=     8.4520
  in kB     -16.91797    -4.22628    -4.25476    -0.00000     0.00000     0.50798
  largest force 2.0 meV/Å
```

The last point's cell, positions and forces are:

```
  volume of cell :      320.52
      direct lattice vectors                 reciprocal lattice vectors
    -0.000000006  3.355393700 -0.000000001    -0.033176813  0.298027620 -0.003653369
     0.697962600  0.000000000 -6.338306300     0.001405602 -0.000000000 -0.157616072
   -15.055981297 -1.677696875 -0.134267500    -0.066353625 -0.000000000 -0.007306739

 POSITION                                       TOTAL-FORCE (eV/Angst)
 -----------------------------------------------------------------------------------
     -7.09013      1.67770     -4.26192         0.000942      0.000000      0.000558
    -11.50409      1.67770     -6.23079         0.000376      0.000000     -0.000004
     -5.67712      1.67770     -5.06861         0.000233      0.000000      0.000042
     -8.71225      1.67770     -4.11828        -0.000344     -0.000000      0.000269
     -9.35807     -0.00000     -2.95853         0.000292      0.000000      0.000748
    -12.78502     -0.00000     -1.13498         0.000002     -0.000000     -0.000149
     -9.37506      1.67770     -6.13162        -0.000422     -0.000000     -0.000268
     -0.85460     -0.00000     -0.29126        -0.001494     -0.000000      0.000425
    -12.59017      1.67770     -4.42733        -0.000525     -0.000000      0.000310
     -4.18135      1.67770     -3.55907         0.000063      0.000000      0.000053
     -0.95313      1.67770     -3.33500        -0.000643     -0.000000      0.000664
     -6.25830     -0.00000     -0.06782        -0.000606     -0.000000     -0.000191
     -2.84569     -0.00000     -0.16345         0.001718      0.000000     -0.000521
    -14.26555     -0.00000     -5.18626         0.000939      0.000000     -0.001751
     -2.47549     -0.00000     -3.99781        -0.000531     -0.000000     -0.000184
 -----------------------------------------------------------------------------------
    total drift:                               -0.002900      0.000070     -0.007681
```

Strain 3 reversed is ε₁ = −2%.

```
point 1
DAV:  21    -0.146372414337E+03   -0.17236E-06   -0.53181E-06 46392   0.281E-02
   1 F= -.14637241E+03 E0= -.14637241E+03  d E =0.000000E+00  mag=     8.3727
  in kB      49.09687     2.93752     6.18846     0.00000    -0.00000    -1.76062
  largest force 1007.2 meV/Å
point 2
DAV:  13    -0.146427561644E+03   -0.64410E-06   -0.64292E-07 25416   0.119E-02
   1 F= -.14642756E+03 E0= -.14642756E+03  d E =0.000000E+00  mag=     8.3622
  in kB      12.03061     0.57127     0.33553     0.00000    -0.00000    -0.08639
  largest force 235.3 meV/Å
point 3
DAV:  12    -0.146422557343E+03   -0.59284E-06   -0.28512E-06 36032   0.150E-02
   1 F= -.14642256E+03 E0= -.14642256E+03  d E =0.000000E+00  mag=     8.3451
  in kB      11.34097     0.53688    -0.61056     0.00000    -0.00000    -0.34798
  largest force 221.2 meV/Å
point 4
DAV:  11    -0.146436374367E+03   -0.57455E-06   -0.71669E-06 56000   0.213E-02
   1 F= -.14643637E+03 E0= -.14643637E+03  d E =0.000000E+00  mag=     8.3563
  in kB      14.88521     1.48564     1.33248     0.00000    -0.00000    -0.62849
  largest force 29.6 meV/Å
point 5
DAV:  14    -0.146437226319E+03   -0.11703E-07   -0.12479E-07 22064   0.804E-03
   1 F= -.14643723E+03 E0= -.14643723E+03  d E =0.000000E+00  mag=     8.3535
  in kB      14.96510     1.03424     1.14192     0.00000    -0.00000    -0.80666
  largest force 43.0 meV/Å
point 6
DAV:  14    -0.146437574772E+03   -0.36292E-07   -0.16080E-07 22080   0.765E-03
   1 F= -.14643757E+03 E0= -.14643757E+03  d E =0.000000E+00  mag=     8.3539
  in kB      14.99412     1.04327     0.84916     0.00000    -0.00000    -0.71030
  largest force 8.9 meV/Å
point 7
DAV:  14    -0.146437571143E+03   -0.93933E-08   -0.45395E-08 20696   0.478E-03
   1 F= -.14643757E+03 E0= -.14643757E+03  d E =0.000000E+00  mag=     8.3540
  in kB      14.97044     1.09145     0.91578     0.00000    -0.00000    -0.71411
  largest force 4.4 meV/Å
point 8
DAV:  14    -0.146437581533E+03   -0.12895E-07   -0.38226E-08 20456   0.449E-03
   1 F= -.14643758E+03 E0= -.14643758E+03  d E =0.000000E+00  mag=     8.3539
  in kB      15.02080     1.09796     0.96825     0.00000    -0.00000    -0.67529
  largest force 5.8 meV/Å
point 9
DAV:  14    -0.146437581842E+03    0.82509E-08   -0.67360E-08 19736   0.501E-03
   1 F= -.14643758E+03 E0= -.14643758E+03  d E =0.000000E+00  mag=     8.3539
  in kB      15.00923     1.07598     0.92517     0.00000    -0.00000    -0.71072
  largest force 2.7 meV/Å
point 10
DAV:  14    -0.146437581853E+03    0.33197E-08   -0.76677E-09 18288   0.165E-03
   1 F= -.14643758E+03 E0= -.14643758E+03  d E =0.000000E+00  mag=     8.3539
  in kB      15.01256     1.07951     0.92751     0.00000    -0.00000    -0.71028
  largest force 2.5 meV/Å
```

The last point's cell, positions and forces are:

```
  volume of cell :      307.95
      direct lattice vectors                 reciprocal lattice vectors
    -0.000000006  3.355393700 -0.000000001    -0.034530969  0.298027620 -0.003653370
     0.670591600 -0.000000000 -6.338306300     0.001462973 -0.000000000 -0.157616072
   -14.465550697 -1.677696875 -0.134267500    -0.069061936 -0.000000000 -0.007306740

 POSITION                                       TOTAL-FORCE (eV/Angst)
 -----------------------------------------------------------------------------------
     -6.82211      1.67770     -4.10901         0.000448      0.000000     -0.002446
    -11.01548      1.67770     -6.32923         0.000257      0.000000     -0.000272
     -5.44447      1.67770     -4.97036        -0.000328     -0.000000      0.001019
     -8.44505      1.67770     -4.10339        -0.000479     -0.000000      0.000325
     -9.16221     -0.00000     -2.99466        -0.000257     -0.000000     -0.000057
    -12.28969     -0.00000     -1.22352         0.000460      0.000000     -0.000111
     -8.90329      1.67770     -6.17209         0.000178      0.000000     -0.000494
     -0.85424     -0.00000     -0.35048         0.000783      0.000000     -0.000771
    -12.06284      1.67770     -4.51082        -0.000529     -0.000000     -0.000290
     -3.97299      1.67770     -3.45306         0.000067      0.000000     -0.000091
     -0.79110      1.67770     -3.33902        -0.000700     -0.000000      0.000476
     -5.38258     -0.00000     -6.31298        -0.000441     -0.000000      0.000057
     -2.84070     -0.00000     -0.12725        -0.000024      0.000000      0.000889
    -13.68440     -0.00000     -5.31423         0.000856      0.000000      0.000204
     -2.31270     -0.00000     -3.96093        -0.000290     -0.000000      0.001562
 -----------------------------------------------------------------------------------
    total drift:                               -0.004469     -0.000210     -0.006144
```

Strain 4 is ε₂ = 2%.

```
point 1
DAV:  22    -0.146409278999E+03    0.45902E-06   -0.61437E-07 28080   0.144E-02
   1 F= -.14640928E+03 E0= -.14640928E+03  d E =0.000000E+00  mag=     8.3773
  in kB      -6.08900   -33.78897    -9.32003     0.00000    -0.00000     0.22016
  largest force 268.9 meV/Å
point 2
DAV:  14    -0.146419942432E+03   -0.12517E-06   -0.55417E-07 23712   0.151E-02
   1 F= -.14641994E+03 E0= -.14641994E+03  d E =0.000000E+00  mag=     8.3460
  in kB      -4.10375   -27.92374    -3.62194     0.00000    -0.00000     0.29764
  largest force 36.0 meV/Å
point 3
DAV:   9    -0.146420264835E+03    0.32390E-06   -0.20862E-06 31568   0.317E-02
   1 F= -.14642026E+03 E0= -.14642026E+03  d E =0.000000E+00  mag=     8.3488
  in kB      -4.41723   -28.38296    -3.59258     0.00000    -0.00000    -0.00604
  largest force 11.2 meV/Å
point 4
DAV:   8    -0.146420215705E+03   -0.38323E-06   -0.10710E-06 27448   0.190E-02
   1 F= -.14642022E+03 E0= -.14642022E+03  d E =0.000000E+00  mag=     8.3494
  in kB      -4.54932   -28.54156    -3.83959     0.00000    -0.00000     0.10876
  largest force 7.4 meV/Å
point 5
DAV:  14    -0.146420266797E+03   -0.32944E-07   -0.11102E-07 21280   0.730E-03
   1 F= -.14642027E+03 E0= -.14642027E+03  d E =0.000000E+00  mag=     8.3493
  in kB      -4.40734   -28.41808    -3.78097     0.00000    -0.00000     0.09263
  largest force 3.5 meV/Å
point 6
DAV:  14    -0.146420261747E+03   -0.12311E-07   -0.39021E-08 20424   0.392E-03
   1 F= -.14642026E+03 E0= -.14642026E+03  d E =0.000000E+00  mag=     8.3493
  in kB      -4.39279   -28.44188    -3.75685     0.00000    -0.00000     0.08276
  largest force 3.4 meV/Å
point 7
DAV:  14    -0.146420266829E+03   -0.15192E-07   -0.63724E-08 20168   0.471E-03
   1 F= -.14642027E+03 E0= -.14642027E+03  d E =0.000000E+00  mag=     8.3495
  in kB      -4.43825   -28.44435    -3.75179     0.00000    -0.00000     0.08204
  largest force 2.2 meV/Å
point 8
DAV:  14    -0.146420266831E+03   -0.18645E-08   -0.66351E-09 19024   0.160E-03
   1 F= -.14642027E+03 E0= -.14642027E+03  d E =0.000000E+00  mag=     8.3495
  in kB      -4.43259   -28.43903    -3.74742     0.00000    -0.00000     0.08143
  largest force 1.9 meV/Å
```

The last point's cell, positions and forces are:

```
  volume of cell :      320.52
      direct lattice vectors                 reciprocal lattice vectors
     0.000000000  3.422501600  0.000000000    -0.033840349  0.292183939 -0.003653370
     0.684277100 -0.000000000 -6.338306300     0.001433714  0.000000000 -0.157616072
   -14.760766000 -1.711250800 -0.134267500    -0.067680698  0.000000000 -0.007306739

 POSITION                                       TOTAL-FORCE (eV/Angst)
 -----------------------------------------------------------------------------------
     -6.95717      1.71125     -4.18857        -0.000553      0.000000      0.001281
    -11.26512      1.71125     -6.28818         0.000173      0.000000      0.000468
     -5.55694      1.71125     -5.01571        -0.000088      0.000000      0.000164
     -8.58167      1.71125     -4.12335         0.000373      0.000000      0.000389
     -9.26095     -0.00000     -3.00669         0.000363      0.000000      0.000701
    -12.54038     -0.00000     -1.17022        -0.000239      0.000000      0.000409
     -9.14218      1.71125     -6.16867        -0.000318      0.000000      0.000326
     -0.85144      0.00000     -0.29846        -0.000014     -0.000000     -0.000101
    -12.33671      1.71125     -4.47827        -0.000650      0.000000     -0.000010
     -4.06213      1.71125     -3.51169         0.000460     -0.000000     -0.000155
     -0.87790      1.71125     -3.33662         0.000627     -0.000000     -0.000996
     -5.47123     -0.00000     -6.33804        -0.000913      0.000000     -0.000054
     -2.84195      0.00000     -0.13140         0.000350     -0.000000     -0.001902
    -13.97089     -0.00000     -5.25069         0.000551     -0.000000     -0.000486
     -2.38931     -0.00000     -3.96444        -0.000122      0.000000     -0.000033
 -----------------------------------------------------------------------------------
    total drift:                                0.007237     -0.000116      0.000032
```

Strain 4 reversed is ε₂ = −2%.

```
point 1
DAV:  19    -0.146399397805E+03   -0.24363E-06   -0.73566E-06 48896   0.505E-02
   1 F= -.14639940E+03 E0= -.14639940E+03  d E =0.000000E+00  mag=     8.4332
  in kB       2.95246    35.07419     6.39954    -0.00000    -0.00000     0.13089
  largest force 319.4 meV/Å
point 2
DAV:  11    -0.146411468870E+03    0.11865E-06   -0.14865E-06 30336   0.175E-02
   1 F= -.14641147E+03 E0= -.14641147E+03  d E =0.000000E+00  mag=     8.4601
  in kB       0.77538    28.01734    -0.48760     0.00000     0.00000    -0.11394
  largest force 34.9 meV/Å
point 3
DAV:   8    -0.146411531535E+03   -0.50944E-06   -0.65919E-06 49104   0.333E-02
   1 F= -.14641153E+03 E0= -.14641153E+03  d E =0.000000E+00  mag=     8.4566
  in kB       0.19636    28.37616    -0.13581    -0.00000     0.00000     0.52619
  largest force 24.3 meV/Å
point 4
DAV:   8    -0.146411822765E+03   -0.19715E-06   -0.10484E-06 29016   0.142E-02
   1 F= -.14641182E+03 E0= -.14641182E+03  d E =0.000000E+00  mag=     8.4544
  in kB       0.59692    28.48492    -0.09862    -0.00000     0.00000     0.18030
  largest force 8.6 meV/Å
point 5
DAV:  14    -0.146411788398E+03   -0.12673E-07   -0.19854E-07 21664   0.832E-03
   1 F= -.14641179E+03 E0= -.14641179E+03  d E =0.000000E+00  mag=     8.4556
  in kB       0.97729    28.43344    -0.12825    -0.00000     0.00000     0.07657
  largest force 11.3 meV/Å
point 6
DAV:  14    -0.146411850310E+03    0.99135E-09   -0.13784E-07 21616   0.791E-03
   1 F= -.14641185E+03 E0= -.14641185E+03  d E =0.000000E+00  mag=     8.4557
  in kB       0.68120    28.41716    -0.09956    -0.00000     0.00000     0.17862
  largest force 3.9 meV/Å
point 7
DAV:  14    -0.146411851717E+03    0.15325E-07   -0.35362E-08 20528   0.420E-03
   1 F= -.14641185E+03 E0= -.14641185E+03  d E =0.000000E+00  mag=     8.4554
  in kB       0.77511    28.43618    -0.11392    -0.00000     0.00000     0.20559
  largest force 2.9 meV/Å
point 8
DAV:  14    -0.146411851735E+03    0.12915E-09   -0.28513E-09 19624   0.117E-03
   1 F= -.14641185E+03 E0= -.14641185E+03  d E =0.000000E+00  mag=     8.4554
  in kB       0.77103    28.43294    -0.11572    -0.00000     0.00000     0.20583
  largest force 1.3 meV/Å
```

The last point's cell, positions and forces are:

```
  volume of cell :      307.95
      direct lattice vectors                 reciprocal lattice vectors
     0.000000000  3.288285800  0.000000000    -0.033840349  0.304109819 -0.003653370
     0.684277100  0.000000000 -6.338306300     0.001433714  0.000000000 -0.157616072
   -14.760766000 -1.644142900 -0.134267500    -0.067680698  0.000000000 -0.007306739

 POSITION                                       TOTAL-FORCE (eV/Angst)
 -----------------------------------------------------------------------------------
     -6.95791      1.64414     -4.19211         0.000122     -0.000000      0.001192
    -11.25492      1.64414     -6.28160         0.000005      0.000000     -0.000094
     -5.56464      1.64414     -5.02866         0.000531      0.000000     -0.000241
     -8.58136      1.64414     -4.11121         0.000036     -0.000000      0.000083
     -9.27247      0.00000     -2.96059        -0.000763     -0.000000      0.000086
    -12.54081      0.00000     -1.19515         0.000706     -0.000000     -0.000069
     -9.13637      1.64414     -6.15355         0.000191     -0.000000      0.000167
     -0.85225      0.00000     -0.32229         0.000038      0.000000     -0.001115
    -12.30061      1.64414     -4.45954         0.000890     -0.000000      0.000032
     -4.09755      1.64414     -3.50075        -0.000328     -0.000000      0.000421
     -0.86916      1.64414     -3.31856         0.000359      0.000000     -0.000436
     -5.46547      0.00000     -6.38696        -0.000434     -0.000000      0.000488
     -2.84079     -0.00000     -0.14969        -0.000038      0.000000     -0.000270
    -13.97185      0.00000     -5.22762        -0.001107      0.000000     -0.000601
     -2.39981     -0.00000     -3.98275        -0.000207     -0.000000      0.000357
 -----------------------------------------------------------------------------------
    total drift:                                0.006493     -0.000114     -0.001990
```

### From the stresses to their changes

With a finite basis, VASP's normal stresses carry an offset, which its energies don't, and which falls as one over the volume. It can be read from any strain that changes the volume, provided that both its cells settled and stayed in the same state. Between the two signs, Simpson's rule gives the work per volume as (σ₊ + 4σ₀ + σ₋)·ε/3, and the excess of that over the rise in energy per volume, divided by the change in relative volume, is the offset.

| strain | work (MPa) | rise in energy (MPa) | change in relative volume | offset (GPa) |
| --- | --- | --- | --- | --- |
| 1 | 4.74 | -4.74 | 0.040 | 0.237 |
| 3 | 6.37 | -2.85 | 0.040 | 0.231 |
| 4 | 5.14 | -4.29 | 0.040 | 0.236 |

Their median, 0.236 GPa, times the unstrained volume over the cell's own, is taken off every normal stress from here on. The values span 0.007 GPa. That leaves the unstrained cell with a stress of -0.044 -0.043 -0.032 0.000 -0.014 0.000 GPa.

Strain 1. Less the offset, the relaxed stress is 0.185 0.123 0.364 0.155 0.014 0.031 GPa, and the opposite strain's -0.331 -0.268 -0.714 -0.305 -0.033 -0.022. Half their difference is 0.258 0.195 0.539 0.230 0.024 0.027 GPa. From the first points, with the atoms clamped, it is 0.781 0.797 2.817 1.582 -0.047 -0.032 GPa. The atoms relaxed away from where the strain put them. Taking half the difference between the two signs, the root mean square and the largest shift of each element are, in mÅ: O 20.0 and 20.0; Si 26.8 and 29.9; S 50.8 and 70.2; Mn 23.4 and 24.6.

Strain 2. Less the offset, the relaxed stress is -0.129 -0.012 -0.027 0.043 0.153 0.542 GPa, and the opposite strain's 0.050 -0.038 -0.117 -0.016 -0.149 -0.544. Half their difference is -0.090 0.013 0.045 0.030 0.151 0.543 GPa. From the first points, with the atoms clamped, it is -0.248 -0.005 -0.069 -0.031 1.649 1.109 GPa. The atoms relaxed away from where the strain put them. Taking half the difference between the two signs, the root mean square and the largest shift of each element are, in mÅ: O 43.0 and 43.0; Si 35.0 and 42.4; S 56.4 and 67.3; Mn 26.9 and 32.4.

Strain 3. Less the offset, the relaxed stress is 1.461 0.192 0.194 0.000 -0.051 0.000 GPa, and the opposite strain's -1.742 -0.348 -0.333 0.000 0.071 0.000. Half their difference is 1.601 0.270 0.264 0.000 -0.061 0.000 GPa. From the first points, with the atoms clamped, it is 4.750 0.452 0.777 0.000 -0.168 0.000 GPa. The atoms relaxed away from where the strain put them. Taking half the difference between the two signs, the root mean square and the largest shift of each element are, in mÅ: O 76.6 and 76.6; Si 47.4 and 52.8; S 57.3 and 89.3; Mn 53.3 and 64.9.

Strain 4. Less the offset, the relaxed stress is 0.212 2.613 0.144 0.000 -0.008 0.000 GPa, and the opposite strain's -0.318 -3.084 -0.229 0.000 -0.021 0.000. Half their difference is 0.265 2.848 0.186 0.000 0.006 0.000 GPa. From the first points, with the atoms clamped, it is 0.457 3.448 0.791 0.000 -0.004 0.000 GPa. The atoms relaxed away from where the strain put them. Taking half the difference between the two signs, the root mean square and the largest shift of each element are, in mÅ: O 1.8 and 1.8; Si 6.6 and 7.5; S 16.6 and 24.6; Mn 11.1 and 11.5.

### Checks

The energies give a second estimate of each strain's stiffness, ε·Cε/|ε|², which owes nothing to the stresses. It can be much noisier, since the number of plane waves changes in steps with the cell, and so is only a check against gross errors. The sag is the work done on a cell, by the trapezoid rule, less its rise in energy, as a mean over the two signs. It is near zero if the response is linear, and large if the atoms or electrons fell into another state.

| strain | stiffness from the stresses (GPa) | from the energies (GPa) | mean sag (meV/atom) | largest shift of an atom (mÅ) | largest stress that the fit misses (GPa) |
| --- | --- | --- | --- | --- | --- |
| 1 | 13.6 | 13.4 | 0.020 | 73.6 | 0.004 |
| 2 | 11.6 | 11.6 | -0.007 | 72.9 | 0.003 |
| 3 | 80.1 | 80.2 | -0.005 | 98.0 | 0.003 |
| 4 | 142.4 | 142.2 | 0.004 | 24.9 | 0.004 |

To test the k-mesh, strain 1's relaxed cells were calculated again on a 17×9×4 mesh, without relaxing further. Less the offset, the stress came out, in GPa, as:

```
strain 1          0.1744 0.1433 0.3555 0.1554 0.0114 0.0314
strain 1 reversed -0.3415 -0.2494 -0.7215 -0.3060 -0.0355 -0.0222
```

Divided by the strain's smallest component, 2%, the change in half their difference moves a constant by at most 0.06 GPa.

To test the strain's size, strain 2 was repeated at half of it.

For ε₅ = 1.5%, ε₆ = 1.5%, the points were:

```
point 1
DAV:  21    -0.146452085137E+03   -0.36195E-06   -0.63586E-06 56792   0.285E-02
   1 F= -.14645209E+03 E0= -.14645209E+03  d E =0.000000E+00  mag=     8.4174
  in kB      -0.37907    -1.69006    -1.49784    -5.50619     0.22663    -8.09304
  largest force 370.7 meV/Å
point 2
DAV:  12    -0.146466279636E+03   -0.10061E-06   -0.68918E-07 27192   0.128E-02
   1 F= -.14646628E+03 E0= -.14646628E+03  d E =0.000000E+00  mag=     8.4119
  in kB      -1.13267    -1.83914    -2.30254    -2.29159    -0.04588     0.12020
  largest force 55.9 meV/Å
point 3
DAV:  11    -0.146467016317E+03    0.29423E-06   -0.51777E-07 25216   0.139E-02
   1 F= -.14646702E+03 E0= -.14646702E+03  d E =0.000000E+00  mag=     8.4165
  in kB      -1.74525    -2.09587    -2.08280    -2.70478    -0.26599    -0.57020
  largest force 14.6 meV/Å
point 4
DAV:   8    -0.146467116434E+03    0.26441E-06   -0.21347E-06 41176   0.254E-02
   1 F= -.14646712E+03 E0= -.14646712E+03  d E =0.000000E+00  mag=     8.4154
  in kB      -1.56226    -2.10241    -2.24509    -2.74199    -0.19521    -0.72282
  largest force 6.3 meV/Å
point 5
DAV:  14    -0.146467122323E+03    0.16533E-07   -0.82247E-08 23320   0.676E-03
   1 F= -.14646712E+03 E0= -.14646712E+03  d E =0.000000E+00  mag=     8.4152
  in kB      -1.47842    -2.02377    -2.14027    -2.71448    -0.15999    -0.67448
  largest force 4.2 meV/Å
point 6
DAV:  14    -0.146467125987E+03    0.37326E-08   -0.46183E-08 22832   0.473E-03
   1 F= -.14646713E+03 E0= -.14646713E+03  d E =0.000000E+00  mag=     8.4153
  in kB      -1.47354    -2.03467    -2.14598    -2.70997    -0.18245    -0.64860
  largest force 3.2 meV/Å
point 7
DAV:  14    -0.146467127249E+03   -0.83874E-08   -0.56999E-08 21752   0.462E-03
   1 F= -.14646713E+03 E0= -.14646713E+03  d E =0.000000E+00  mag=     8.4152
  in kB      -1.53501    -2.04020    -2.16552    -2.70786    -0.18185    -0.66179
  largest force 1.9 meV/Å
point 8
DAV:  14    -0.146467127291E+03   -0.16917E-08   -0.75448E-09 20744   0.152E-03
   1 F= -.14646713E+03 E0= -.14646713E+03  d E =0.000000E+00  mag=     8.4152
  in kB      -1.52963    -2.03531    -2.16106    -2.70795    -0.18184    -0.66245
  largest force 1.4 meV/Å
```

For ε₅ = −1.5%, ε₆ = −1.5%, the points were:

```
point 1
DAV:  19    -0.146451059085E+03    0.30657E-06   -0.74755E-06 54240   0.517E-02
   1 F= -.14645106E+03 E0= -.14645106E+03  d E =0.000000E+00  mag=     8.3953
  in kB      -2.83065    -1.73102    -2.16333     5.57312    -0.08969     8.39824
  largest force 365.4 meV/Å
point 2
DAV:  10    -0.146465425927E+03   -0.69337E-06   -0.68420E-06 46416   0.324E-02
   1 F= -.14646543E+03 E0= -.14646543E+03  d E =0.000000E+00  mag=     8.4009
  in kB      -1.81229    -1.89840    -1.40879     2.38095     0.20984    -0.07374
  largest force 60.9 meV/Å
point 3
DAV:  11    -0.146466154677E+03   -0.40160E-06   -0.44735E-07 24624   0.238E-02
   1 F= -.14646615E+03 E0= -.14646615E+03  d E =0.000000E+00  mag=     8.3984
  in kB      -2.33435    -1.93126    -1.87814     2.63313     0.10498     0.89483
  largest force 19.1 meV/Å
point 4
DAV:   8    -0.146466297283E+03   -0.51442E-06   -0.16337E-06 34776   0.171E-02
   1 F= -.14646630E+03 E0= -.14646630E+03  d E =0.000000E+00  mag=     8.3990
  in kB      -2.22910    -1.97947    -1.87230     2.77401     0.10505     0.98318
  largest force 5.3 meV/Å
point 5
DAV:  14    -0.146466310233E+03    0.11278E-09   -0.58824E-08 22816   0.477E-03
   1 F= -.14646631E+03 E0= -.14646631E+03  d E =0.000000E+00  mag=     8.3989
  in kB      -2.19358    -1.92440    -1.78388     2.71866     0.10997     0.91454
  largest force 3.1 meV/Å
point 6
DAV:  14    -0.146466308522E+03   -0.15007E-07   -0.55410E-08 22576   0.498E-03
   1 F= -.14646631E+03 E0= -.14646631E+03  d E =0.000000E+00  mag=     8.3989
  in kB      -2.26619    -1.92294    -1.76948     2.69948     0.11591     0.89269
  largest force 2.3 meV/Å
point 7
DAV:  14    -0.146466308542E+03   -0.32196E-09   -0.68164E-09 21584   0.161E-03
   1 F= -.14646631E+03 E0= -.14646631E+03  d E =0.000000E+00  mag=     8.3989
  in kB      -2.26496    -1.92241    -1.76943     2.69942     0.11597     0.89146
  largest force 2.3 meV/Å
```

Less the offset, the relaxed stress is -0.083 -0.032 -0.020 0.018 0.066 0.271 GPa, and the opposite strain's -0.009 -0.043 -0.059 -0.012 -0.089 -0.270. Half their difference is -0.037 0.006 0.020 0.015 0.078 0.270 GPa. Doubled, that is -0.074 0.011 0.039 0.030 0.155 0.541 GPa, against the whole strain's -0.090 0.013 0.045 0.030 0.151 0.543. The difference has a part of 0.0029 GPa that is common to the three normal stresses, and at most 0.0134 GPa besides. The first is read as noise in the pressure, which any strain would have, and over a normal strain of 2% it is 0.14 GPa in a constant. The second holds noise as well as any curvature, and over the whole strain's smallest component, 3%, it is 0.45 GPa.

### The tensor

A least-squares fit of a tensor with the crystal's symmetry to all these stresses has 7 to spare. It leaves at most 0.22 GPa unexplained in a constant, and a standard deviation of 0.19 GPa. With the atoms relaxed it is, in GPa:

```
    80.1     13.4     13.0      0.0     -3.0      0.0
    13.4    142.4      9.5      0.0      0.4      0.0
    13.0      9.5     26.9      0.0      1.4      0.0
     0.0      0.0      0.0      7.7      0.0      0.9
    -3.0      0.4      1.4      0.0      5.0      0.0
     0.0      0.0      0.0      0.9      0.0     18.1
```

With the atoms clamped it is:

```
   237.5     22.7     39.0      0.0     -8.3      0.0
    22.7    172.4     39.7      0.0     -0.2      0.0
    39.0     39.7    140.8      0.0     -2.3      0.0
     0.0      0.0      0.0     52.7      0.0     -1.1
    -8.3     -0.2     -2.3      0.0     55.0      0.0
     0.0      0.0      0.0     -1.1      0.0     37.0
```

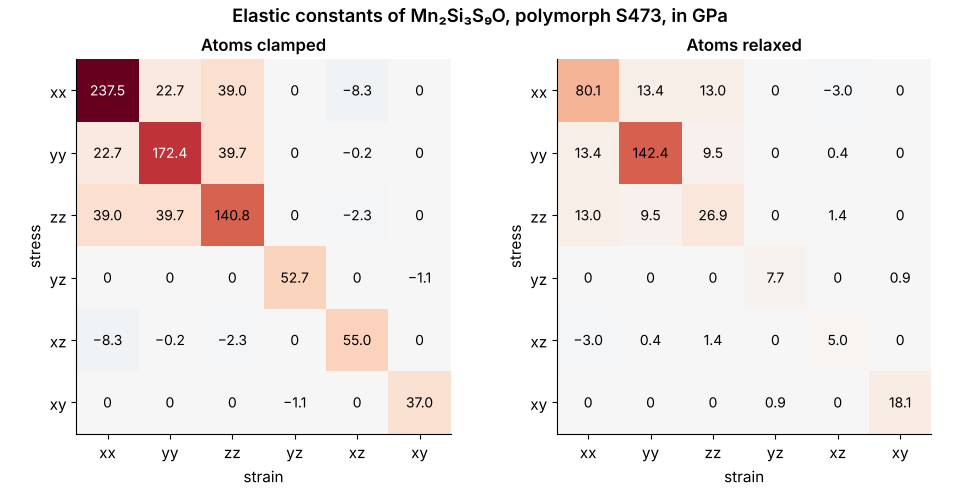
The elastic constants of polymorph S473 in GPa, with the atoms carried along by the strain (left) and after they relax (right). The atoms' own relaxation lowers the six diagonal constants by 17 to 91%.

The error bar of a constant is taken as the root of the summed squares of the fit's scatter, the change with the mesh and the change with the size of the strain, which is √(0.19² + 0.06² + 0.45²) = 0.49 GPa. A constant with an index of 1, 2 or 3 also has the noise in the pressure, which makes √(0.49² + 0.14²) = 0.51 GPa. It covers those alone, as far as the runs here test them. It leaves out the cutoff, the Fourier grids, the limit on forces, the stress left in the unstrained cell, the functional's error and the effect of temperature.

A crystal is mechanically stable if every strain costs energy, which needs all six eigenvalues to be positive in Kelvin's form, where each shear's row and column is multiplied by √2. They are 9.3, 15.2, 24.1, 36.3, 79.7 and 146.4 GPa. It is mechanically stable, since the tensor's least eigenvalue is 9.3 GPa, for a strain in the proportions ε₁ = 0.07, ε₃ = −0.13, ε₅ = 1. This tests uniform strains only. The atoms relax within each strained cell's own size and symmetry, so an unstable vibration need not show.

### A polycrystal's moduli

The compliance is the tensor's inverse. In 1/TPa it is:

```
   14.19    -0.89    -7.11     0.00    10.53     0.00
   -0.89     7.25    -2.11     0.00    -0.50     0.00
   -7.11    -2.11    42.13     0.00   -15.86     0.00
    0.00     0.00     0.00   131.15     0.00    -6.80
   10.53    -0.50   -15.86     0.00   209.10     0.00
    0.00     0.00     0.00    -6.80     0.00    55.64
```

Voigt's bound gives every grain the same strain. With A = C₁₁ + C₂₂ + C₃₃ = 249.4, B = C₁₂ + C₁₃ + C₂₃ = 36.0 and D = C₄₄ + C₅₅ + C₆₆ = 30.8 GPa, the bulk modulus is (A + 2B)/9 = 35.7 GPa and the shear modulus (A − B + 3D)/15 = 20.4 GPa. Reuss's bound gives every grain the same stress. The same sums of the compliance are A′ = 63.57, B′ = -10.10 and D′ = 395.89 per TPa, so the bulk modulus is 1/(A′ + 2B′) = 23.1 GPa and the shear modulus 15/(4A′ − 4B′ + 3D′) = 10.1 GPa.

Hill's means of the two bounds are K = 29.4 GPa and G = 15.3 GPa. Young's modulus is then 9KG/(3K + G) = 39.0 GPa, and Poisson's ratio (3K − 2G)/(6K + 2G) = 0.279. The universal index of anisotropy comes from the ratios of the bounds, as 5 × 20.391/10.119 + 35.704/23.062 − 6 = 5.62, where an isotropic solid has 0. The bounds are so far apart that the means are only a rough guide.

Pugh's ratio K/G is 1.93. The larger it is, the more easily the crystal shears for its resistance to compression.

### How it depends on direction

Written with four indices, C_ijkl is the entry of Voigt's matrix, and S_ijkl is that of the compliance above, halved for each of its two pairs of indices that is a shear. Along a unit vector n, Young's modulus is 1/(S_ijkl n_i n_j n_k n_l), and the linear compressibility, by which a pressure shortens that direction, is S_ijkk n_i n_j. The shear modulus and Poisson's ratio also depend on a second direction at right angles, so the table has their ranges. The squares of the three sound speeds are the eigenvalues of C_ijkl n_j n_l over the density. The directions are those of the conventional cell.

| direction | Young's modulus (GPa) | linear compressibility (1/TPa) | shear modulus (GPa) | Poisson's ratio | sound speeds (km/s) |
| --- | --- | --- | --- | --- | --- |
| [1 0 0] | 69.5 | 6.15 | 4.8 to 18.0 | 0.06 to 0.51 | 1.37, 2.62, 5.51 |
| [0 1 0] | 138.0 | 4.25 | 7.6 to 18.2 | 0.12 to 0.30 | 1.70, 2.63, 7.35 |
| [0 0 1] | 21.4 | 33.23 | 5.2 to 7.6 | 0.04 to 0.24 | 1.57, 1.70, 3.17 |
| [1 1 0] | 68.0 | 6.12 | 4.8 to 18.6 | 0.08 to 0.51 | 1.38, 2.72, 5.49 |
| [1 0 1] | 38.2 | 6.26 | 6.2 to 17.7 | 0.04 to 0.72 | 1.60, 2.61, 5.34 |
| [1 0 −1] | 59.6 | 8.36 | 4.8 to 16.3 | 0.05 to 0.45 | 1.35, 2.56, 5.47 |
| [0 1 1] | 19.7 | 26.94 | 6.0 to 12.9 | 0.12 to 0.35 | 1.85, 2.72, 3.88 |
| [1 1 1] | 38.2 | 6.23 | 6.2 to 18.2 | 0.04 to 0.72 | 1.60, 2.71, 5.32 |
| [1 1 −1] | 58.6 | 8.31 | 4.8 to 16.8 | 0.07 to 0.44 | 1.35, 2.66, 5.45 |

Over all directions, given as Cartesian unit vectors, Young's modulus runs from 14.2 GPa along (-0.57, 0.00, 0.82) to 138.0 GPa along (0.00, 1.00, 0.00), and the linear compressibility runs from 4.25 per TPa along (0.00, 1.00, 0.00) to 33.23 per TPa along (-0.11, 0.00, 0.99). The shear modulus runs from 4.7 to 44.4 GPa, and Poisson's ratio from 0.02 to 0.77.

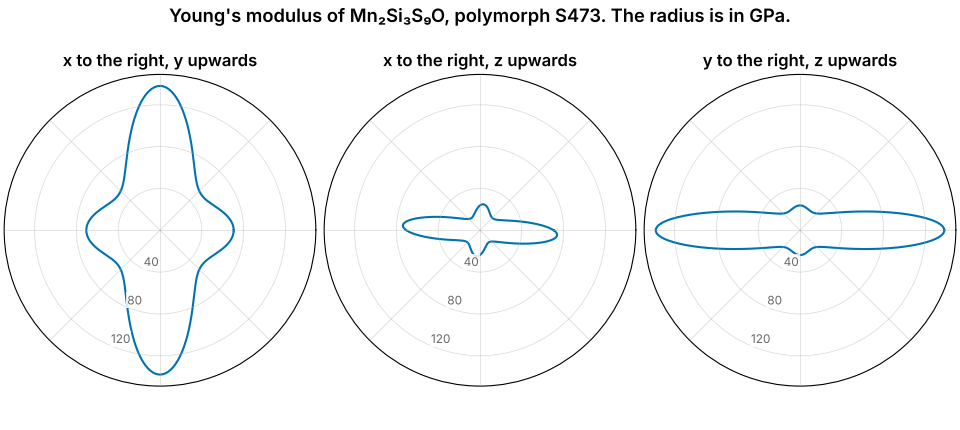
Young's modulus of polymorph S473 along each direction in the three Cartesian planes. An isotropic solid would give three equal circles. Over all directions, in these planes or not, it runs from 14.2 to 138.0 GPa.

### Sound and the Debye temperature

With the standard atomic masses, the cell's 498.67 u in 314.23 Å³ make a density ρ of 2.635 g/cm³. In a polycrystal the longitudinal speed is √((K + 4G/3)/ρ) = 4.344 km/s and the transverse √(G/ρ) = 2.406 km/s. With these as v_l and v_t, Debye's mean speed is v = [(2/v_t³ + 1/v_l³)/3]^(−1/3) = 2.680 km/s. Averaging the single crystal's own 1/v³ over directions gives 2.334 km/s instead. With 15 atoms in the cell, Debye's wave number is k_D = (6π² N/V)^(1/3) = 1.4139 per Å, and the Debye temperature is ħ k_D v/k_B = 289 K. It governs the lattice's heat capacity at low temperatures, and ignores the optical branches.

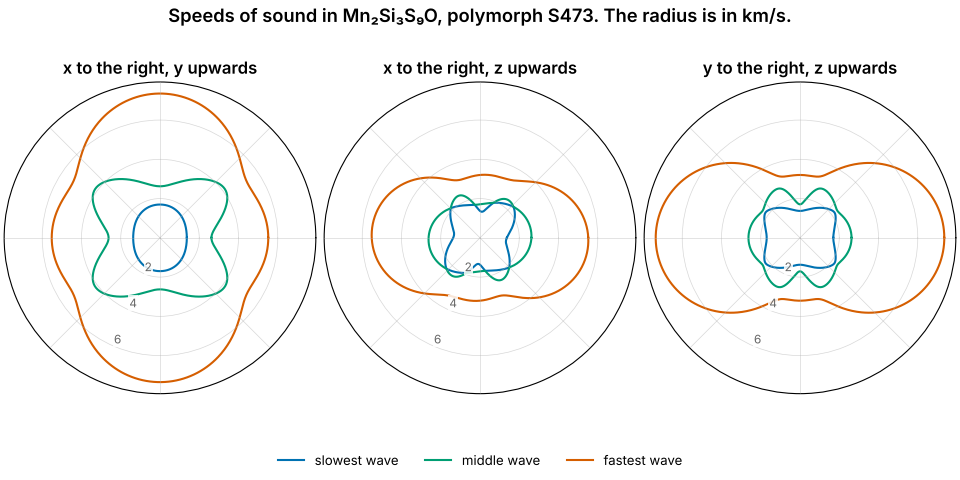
The phase speeds of the three sound waves of polymorph S473 along each direction in the three Cartesian planes. In these planes the slowest falls to 1.33 km/s, and the fastest reaches 7.35 km/s.

For error bars, the working above was repeated on 1,000 tensors. In each, every independent constant was shifted by a Gaussian draw with a standard deviation of 0.49 GPa. The noise in the pressure, 0.14 GPa, was drawn once for all the constants whose indices are both at most 3, and separately for each that has one such index. Half the range that holds the middle 68% of the results gives K = 29.4 ± 0.3 GPa, G = 15.3 ± 0.3 GPa, a Young's modulus of 39.0 ± 0.7 GPa, a Poisson's ratio of 0.279 ± 0.004, a longitudinal speed of 4.34 ± 0.02 km/s, a transverse speed of 2.41 ± 0.03 km/s and a Debye temperature of 289 ± 3 K. These leave out the uncertainty of Hill's mean itself, which the bounds put within ±6.3 GPa for K and ±5.1 GPa for G.

### Films

A film that is held to a substrate has an equal strain e in its plane and no stress on its faces. Its energy per volume is M e², where M is the plane's biaxial modulus, and its strain along the normal is proportional to e. The tensor gives these for the low-index planes:

| plane | biaxial modulus (GPa) | normal strain over e | energy at a misfit of 2% (meV/atom) |
| --- | --- | --- | --- |
| (1 0 0) | 86.8 | -0.46 | 4.5 |
| (0 1 0) | 64.7 | -0.16 | 3.4 |
| (0 0 1) | 113.1 | -0.89 | 5.9 |
| (1 1 0) | 63.2 | -0.20 | 3.3 |
| (1 0 1) | 106.3 | -0.82 | 5.6 |
| (1 0 −1) | 94.2 | -1.11 | 4.9 |
| (0 1 1) | 57.3 | -0.65 | 3.0 |
| (1 1 1) | 57.7 | -0.64 | 3.0 |
| (1 1 −1) | 55.0 | -0.70 | 2.9 |

### How far to trust it

These are the constants of a perfect crystal at 0 K without vibrations. Warming usually softens a crystal, and pores soften a polycrystal much more. No error bar here covers the functional's own error.

## Compression and biaxial strain of Mn2Si3S9O, polymorph S473

The elastic constants hold for small strains. These calculations go further, to see how the crystal stiffens under pressure, which of its bonds give way, and what it would cost to hold it to a substrate.

### The set-up

The settings and the unstrained structure are those of the elastic constants: VASP with plane waves up to 600 eV and r²SCAN+rVV10 with a Hubbard U of 1.8 eV on Mn's d shell (fitted to HSE06's moment), in a cell of 15 atoms with a 12×7×3 k-mesh. There is no spin–orbit coupling. The spins are in the lowest collinear order that was found for this structure. Normal stresses first have the finite basis's offset taken off, which the strained cells put at 0.236 GPa, with tension positive, times the unstrained volume over the cell's own. The unstrained cell keeps a stress of -0.044 -0.043 -0.032 0.000 -0.014 0.000 GPa, with tension positive and in the order xx, yy, zz, yz, xz, xy. All pressures, stresses and energies here are counted from the unstrained cell's. A relaxation starts from a guess in the open learned potential PET-OMat, as far as that stays near the start, and DFT takes it to forces under 10 meV/Å, or 20 after eight points. One that doesn't get there may end by repeating its best geometry. For each point the listings have VASP's last cycle, its energy in eV and its stress, and then the largest force. The stress is in kbar, in the order xx, yy, zz, xy, yz, zx, and is positive in compression, so a tenth of the mean of the first three is a pressure in GPa. The unstrained cell's last point was:

```
DAV:  14    -0.146471856658E+03    0.33651E-09   -0.36719E-09 18504   0.113E-03
   1 F= -.14647186E+03 E0= -.14647186E+03  d E =0.000000E+00  mag=     8.4072
  in kB      -1.91224    -1.92427    -2.04081     0.00000     0.00000     0.13982
```

Its bands cross the Fermi level, so it has no gap.

### Under pressure

At each pressure the cell and the atoms relax to the least enthalpy, E + PV. The cell keeps its atoms and whatever symmetry it has, so a transition that needs a larger or less symmetric one would not show. Space groups are those found within 0.01 Å.

At a target of -0.75 GPa the points were:

```
point 1
DAV:  21    -0.146440534217E+03   -0.66544E-06   -0.66991E-06 51648   0.270E-02
   1 F= -.14644053E+03 E0= -.14644053E+03  d E =0.000000E+00  mag=     8.4255
  in kB      -9.42922    -9.77868    -9.37507     0.00000     0.00000     0.02562
  largest force 61.8 meV/Å
point 2
DAV:  11    -0.146443051718E+03   -0.57460E-06   -0.29183E-06 37992   0.193E-02
   1 F= -.14644305E+03 E0= -.14644305E+03  d E =0.000000E+00  mag=     8.4224
  in kB      -9.41960    -9.52640    -9.23038     0.00000     0.00000    -0.00696
  largest force 27.4 meV/Å
point 3
DAV:  10    -0.146441024454E+03    0.72432E-08   -0.92158E-07 24520   0.115E-02
   1 F= -.14644102E+03 E0= -.14644102E+03  d E =0.000000E+00  mag=     8.4201
  in kB      -9.20474    -9.13890    -9.26893    -0.00000     0.00000     0.06874
  largest force 15.2 meV/Å
point 4
DAV:  12    -0.146437714086E+03   -0.52812E-06   -0.45165E-07 22296   0.149E-02
   1 F= -.14643771E+03 E0= -.14643771E+03  d E =0.000000E+00  mag=     8.4166
  in kB      -9.31446    -9.18082    -9.44529    -0.00000     0.00000     0.10279
  largest force 7.5 meV/Å
point 5
DAV:   8    -0.146436344220E+03   -0.30813E-06   -0.40091E-06 43312   0.273E-02
   1 F= -.14643634E+03 E0= -.14643634E+03  d E =0.000000E+00  mag=     8.4126
  in kB      -9.37431    -9.28958    -9.46591    -0.00000     0.00000     0.20090
  largest force 7.1 meV/Å
```

The last point's cell, positions and forces are:

```
  volume of cell :      328.59
      direct lattice vectors                 reciprocal lattice vectors
    -0.000000006  3.366638391 -0.000000001    -0.033720716  0.297032198 -0.003663739
     0.715179831  0.000000000 -6.582449691     0.000804982 -0.000000000 -0.151831664
   -14.819144261 -1.683319220 -0.078568262    -0.067441431 -0.000000000 -0.007327477

 POSITION                                       TOTAL-FORCE (eV/Angst)
 -----------------------------------------------------------------------------------
     -6.96511      1.68332     -4.32076         0.007129      0.000000     -0.000036
    -11.27376      1.68332     -6.45430         0.000881      0.000000     -0.002173
     -5.56869      1.68332     -5.15569        -0.001792     -0.000000      0.002002
     -8.59214      1.68332     -4.25391        -0.005230     -0.000000      0.003863
     -9.28139     -0.00000     -3.12140        -0.000348     -0.000000      0.003085
    -12.56290     -0.00000     -1.11832         0.000576      0.000000     -0.001826
     -9.15024      1.68332     -6.30222         0.000086     -0.000000     -0.002247
     -0.88414     -0.00000     -0.30529        -0.005901     -0.000000      0.000317
    -12.35948      1.68332     -4.65073        -0.002740     -0.000000      0.002798
     -4.05565      1.68332     -3.66624         0.000060      0.000000      0.002378
     -0.84127      1.68332     -3.52407         0.000198      0.000000     -0.001266
     -5.48291     -0.00000     -6.49221         0.001854      0.000000     -0.004354
     -2.86972     -0.00000     -0.08249         0.003639      0.000000     -0.000317
    -14.01637     -0.00000     -5.41621        -0.001928     -0.000000      0.000772
     -2.37161     -0.00000     -4.15058         0.003517      0.000000     -0.002998
 -----------------------------------------------------------------------------------
    total drift:                               -0.011236      0.000109      0.010355
```

Its bands cross the Fermi level, so it has no gap.

At a target of 0.75 GPa the points were:

```
point 1
DAV:  21    -0.146446236206E+03   -0.13198E-06   -0.52252E-06 48464   0.263E-02
   1 F= -.14644624E+03 E0= -.14644624E+03  d E =0.000000E+00  mag=     8.3963
  in kB       5.65313     6.02674     5.93056    -0.00000    -0.00000    -0.13030
  largest force 26.8 meV/Å
point 2
DAV:  10    -0.146451939791E+03    0.26973E-06   -0.51271E-07 25968   0.209E-02
   1 F= -.14645194E+03 E0= -.14645194E+03  d E =0.000000E+00  mag=     8.3957
  in kB       5.22598     5.58313     5.05602    -0.00000     0.00000     0.10577
  largest force 17.0 meV/Å
point 3
DAV:  10    -0.146451002061E+03   -0.32513E-06   -0.50083E-07 21976   0.140E-02
   1 F= -.14645100E+03 E0= -.14645100E+03  d E =0.000000E+00  mag=     8.3958
  in kB       5.45681     5.33776     5.29142     0.00000     0.00000     0.04324
  largest force 4.3 meV/Å
```

The last point's cell, positions and forces are:

```
  volume of cell :      305.47
      direct lattice vectors                 reciprocal lattice vectors
    -0.000000006  3.345416845 -0.000000001    -0.033991376  0.298916412 -0.003648045
     0.666208893  0.000000000 -6.207532092     0.001813785 -0.000000000 -0.160899956
   -14.691839232 -1.672708448 -0.165617400    -0.067982750 -0.000000000 -0.007296090

 POSITION                                       TOTAL-FORCE (eV/Angst)
 -----------------------------------------------------------------------------------
     -6.93514      1.67271     -4.11234         0.001769      0.000000      0.001149
    -11.22000      1.67271     -6.20043         0.000977      0.000000      0.003495
     -5.54181      1.67271     -4.94835        -0.000233     -0.000000     -0.000449
     -8.55724      1.67271     -4.04452         0.000116      0.000000     -0.000448
     -9.24599     -0.00000     -2.91494         0.003007      0.000000     -0.000191
    -12.49593     -0.00000     -1.22153         0.002393      0.000000     -0.003576
     -9.10226      1.67271     -6.08778        -0.001876     -0.000000      0.000654
     -0.83368     -0.00000     -0.31277         0.000174      0.000000      0.001566
    -12.26226      1.67271     -4.37784        -0.002778     -0.000000      0.000536
     -4.08203      1.67271     -3.41654         0.002055      0.000000      0.000498
     -0.88194      1.67271     -3.22391        -0.002138     -0.000000     -0.000458
     -6.11572     -0.00000     -0.08415        -0.000204     -0.000000      0.000393
     -2.82509     -0.00000     -0.16881        -0.000389     -0.000000     -0.000305
    -13.91072     -0.00000     -5.15083        -0.001571     -0.000000     -0.002632
     -2.39888     -0.00000     -3.87642        -0.001302     -0.000000     -0.000231
 -----------------------------------------------------------------------------------
    total drift:                                0.001161     -0.000112     -0.005864
```

Its bands cross the Fermi level, so it has no gap.

At a target of 2.00 GPa the points were:

```
point 1
DAV:  21    -0.146328928126E+03    0.62783E-06   -0.42620E-06 43576   0.246E-02
   1 F= -.14632893E+03 E0= -.14632893E+03  d E =0.000000E+00  mag=     8.3712
  in kB      18.82626    19.72918    19.87218    -0.00000    -0.00000    -0.46935
  largest force 60.2 meV/Å
point 2
DAV:  13    -0.146367877418E+03   -0.28904E-07   -0.60172E-07 22592   0.207E-02
   1 F= -.14636788E+03 E0= -.14636788E+03  d E =0.000000E+00  mag=     8.3674
  in kB      16.34398    17.79728    16.28462    -0.00000     0.00000     0.94807
  largest force 72.5 meV/Å
point 3
DAV:  11    -0.146359707753E+03    0.53406E-06   -0.29337E-06 35624   0.138E-02
   1 F= -.14635971E+03 E0= -.14635971E+03  d E =0.000000E+00  mag=     8.3718
  in kB      17.89424    17.52120    17.62753     0.00000     0.00000     0.02505
  largest force 16.6 meV/Å
point 4
DAV:  10    -0.146357102251E+03    0.35594E-07   -0.41839E-07 22192   0.166E-02
   1 F= -.14635710E+03 E0= -.14635710E+03  d E =0.000000E+00  mag=     8.3698
  in kB      17.89999    17.95565    17.84659    -0.00000     0.00000     0.14718
  largest force 9.4 meV/Å
```

The last point's cell, positions and forces are:

```
  volume of cell :      294.49
      direct lattice vectors                 reciprocal lattice vectors
    -0.000000006  3.329570059 -0.000000001    -0.034246606  0.300339077 -0.003722039
     0.658412032  0.000000000 -6.058070694     0.001903526 -0.000000000 -0.164862172
   -14.581689046 -1.664785054 -0.168362599    -0.068493210 -0.000000000 -0.007444079

 POSITION                                       TOTAL-FORCE (eV/Angst)
 -----------------------------------------------------------------------------------
     -6.88111      1.66479     -4.00154         0.002144      0.000000     -0.000030
    -11.13872      1.66479     -6.07688         0.000346      0.000000      0.001298
     -5.49704      1.66479     -4.85069         0.002176      0.000000      0.001717
     -8.50036      1.66479     -3.94254        -0.002167     -0.000000      0.001744
     -9.19543     -0.00000     -2.81923         0.002621      0.000000      0.002429
    -12.42709     -0.00000     -1.23645         0.000248      0.000000      0.002334
     -9.02615      1.66479     -5.98416         0.000847      0.000000      0.000870
     -0.81763     -0.00000     -0.30835        -0.004554     -0.000000      0.000663
    -12.15389      1.66479     -4.24414        -0.001378     -0.000000     -0.002902
     -4.06123      1.66479     -3.30320        -0.001703     -0.000000      0.000243
     -0.87245      1.66479     -3.10585         0.001284      0.000000      0.001160
     -6.06975     -0.00000     -0.14098        -0.002090     -0.000000     -0.000339
     -2.81071     -0.00000     -0.19078         0.004462      0.000000     -0.008278
    -13.79660     -0.00000     -5.01793        -0.003671     -0.000000     -0.005168
     -2.38483     -0.00000     -3.76234         0.001435      0.000000      0.004257
 -----------------------------------------------------------------------------------
    total drift:                               -0.002707     -0.000126     -0.008663
```

Its bands cross the Fermi level, so it has no gap.

At a target of 3.00 GPa the points were:

```
point 1
DAV:  20    -0.146185937414E+03    0.30095E-06   -0.57256E-06 42496   0.373E-02
   1 F= -.14618594E+03 E0= -.14618594E+03  d E =0.000000E+00  mag=     8.3433
  in kB      30.07256    31.02983    31.78862    -0.00000    -0.00000    -1.11923
  largest force 122.6 meV/Å
point 2
DAV:  14    -0.146270741581E+03   -0.69194E-06   -0.88741E-07 25152   0.177E-02
   1 F= -.14627074E+03 E0= -.14627074E+03  d E =0.000000E+00  mag=     8.3549
  in kB      23.94688    26.95448    23.86473    -0.00000     0.00000     2.64400
  largest force 217.2 meV/Å
point 3
DAV:  13    -0.146230925596E+03   -0.50479E-07   -0.10253E-06 29608   0.136E-02
   1 F= -.14623093E+03 E0= -.14623093E+03  d E =0.000000E+00  mag=     8.3491
  in kB      28.12878    27.66951    29.53363     0.00000    -0.00000    -0.20005
  largest force 32.9 meV/Å
point 4
DAV:  11    -0.146249121835E+03   -0.54668E-06   -0.12537E-06 25016   0.168E-02
   1 F= -.14624912E+03 E0= -.14624912E+03  d E =0.000000E+00  mag=     8.3489
  in kB      27.73578    28.26873    27.55250    -0.00000    -0.00000    -0.02149
  largest force 15.4 meV/Å
point 5
DAV:  10    -0.146252965852E+03   -0.27917E-06   -0.52104E-07 22304   0.170E-02
   1 F= -.14625297E+03 E0= -.14625297E+03  d E =0.000000E+00  mag=     8.3490
  in kB      27.67856    27.68651    27.51882     0.00000     0.00000     0.11319
  largest force 9.1 meV/Å
```

The last point's cell, positions and forces are:

```
  volume of cell :      287.85
      direct lattice vectors                 reciprocal lattice vectors
    -0.000000006  3.318549305 -0.000000001    -0.034445305  0.301336490 -0.003748827
     0.650333729  0.000000000 -5.975453845     0.002024743 -0.000000000 -0.167130944
   -14.496652770 -1.659274677 -0.175622772    -0.068890609 -0.000000000 -0.007497654

 POSITION                                       TOTAL-FORCE (eV/Angst)
 -----------------------------------------------------------------------------------
     -6.84112      1.65927     -3.93786        -0.004492     -0.000000      0.001692
    -11.07486      1.65927     -6.01288        -0.001065     -0.000000      0.000867
     -5.46483      1.65927     -4.79838        -0.000906     -0.000000      0.000009
     -8.45860      1.65927     -3.88770         0.003288      0.000000      0.000094
     -9.15998     -0.00000     -2.77036        -0.000404     -0.000000      0.000413
    -12.36850     -0.00000     -1.24743         0.000076     -0.000000     -0.002568
     -8.96632      1.65927     -5.92912         0.001756      0.000000     -0.003169
     -0.80909     -0.00000     -0.30855         0.002026      0.000000      0.005910
    -12.07578      1.65927     -4.17656        -0.003315     -0.000000     -0.000154
     -4.04398      1.65927     -3.24219         0.000698      0.000000      0.003060
     -0.86327      1.65927     -3.04279         0.005867      0.000000     -0.006923
     -6.03767     -0.00000     -0.17471         0.000831      0.000000     -0.001862
     -2.80251     -0.00000     -0.20414        -0.000275     -0.000000     -0.002093
    -13.71143     -0.00000     -4.95681        -0.003403     -0.000000      0.005376
     -2.37239     -0.00000     -3.70017        -0.000682     -0.000000     -0.000652
 -----------------------------------------------------------------------------------
    total drift:                                0.000208     -0.000127      0.000294
```

Its bands cross the Fermi level, so it has no gap.

At a target of 5.00 GPa the points were:

```
point 1
DAV:  24    -0.145319442591E+03    0.59458E-06   -0.36948E-07 22312   0.134E-02
   1 F= -.14531944E+03 E0= -.14531944E+03  d E =0.000000E+00  mag=     8.0000
  in kB      72.29524    78.76404    73.44551     0.00000    -0.00000    -6.39581
  largest force 1076.6 meV/Å
point 2
DAV:  14    -0.145812186689E+03    0.11968E-06   -0.13214E-06 34000   0.288E-02
   1 F= -.14581219E+03 E0= -.14581219E+03  d E =0.000000E+00  mag=     8.2463
  in kB      54.44733    36.93650    45.39835    -0.00000    -0.00000    -4.38904
  largest force 601.5 meV/Å
point 3
DAV:  13    -0.145934055936E+03   -0.55595E-06   -0.16699E-06 29248   0.167E-02
   1 F= -.14593406E+03 E0= -.14593406E+03  d E =0.000000E+00  mag=     8.2089
  in kB      42.44105    42.97348    47.62519     0.00000    -0.00000    -3.37047
  largest force 276.7 meV/Å
point 4
DAV:  12    -0.145964270135E+03   -0.17182E-06   -0.13233E-06 29384   0.118E-02
   1 F= -.14596427E+03 E0= -.14596427E+03  d E =0.000000E+00  mag=     8.2255
  in kB      45.00615    48.54090    48.90842     0.00000    -0.00000    -2.14300
  largest force 166.0 meV/Å
point 5
DAV:  12    -0.145966590073E+03   -0.12973E-06   -0.18240E-06 30888   0.145E-02
   1 F= -.14596659E+03 E0= -.14596659E+03  d E =0.000000E+00  mag=     8.2322
  in kB      47.33544    49.83429    47.76630    -0.00000    -0.00000    -0.19697
  largest force 119.6 meV/Å
point 6
DAV:  10    -0.145975811521E+03    0.61753E-07   -0.47367E-06 42432   0.251E-02
   1 F= -.14597581E+03 E0= -.14597581E+03  d E =0.000000E+00  mag=     8.2433
  in kB      47.69078    47.59203    47.37060    -0.00000    -0.00000     0.19161
  largest force 31.8 meV/Å
point 7
DAV:   9    -0.145975127964E+03    0.13973E-06   -0.13955E-06 26760   0.233E-02
   1 F= -.14597513E+03 E0= -.14597513E+03  d E =0.000000E+00  mag=     8.2464
  in kB      47.62141    47.62050    47.67466    -0.00000    -0.00000    -0.00171
  largest force 24.4 meV/Å
point 8
DAV:   9    -0.145974355954E+03    0.17377E-06   -0.16186E-06 27736   0.206E-02
   1 F= -.14597436E+03 E0= -.14597436E+03  d E =0.000000E+00  mag=     8.2471
  in kB      47.46836    47.70593    47.47152    -0.00000    -0.00000    -0.05882
  largest force 24.0 meV/Å
point 9
DAV:   8    -0.145975658818E+03   -0.89829E-07   -0.96336E-07 25160   0.155E-02
   1 F= -.14597566E+03 E0= -.14597566E+03  d E =0.000000E+00  mag=     8.2460
  in kB      47.42984    47.57582    47.52300    -0.00000    -0.00000    -0.00006
  largest force 13.2 meV/Å
```

The last point's cell, positions and forces are:

```
  volume of cell :      276.67
      direct lattice vectors                 reciprocal lattice vectors
     0.000000000  3.299727116 -0.000000000    -0.034853782  0.303055363 -0.003794138
     0.636244063  0.000000000 -5.844676534     0.002129458 -0.000000000 -0.170864057
   -14.326209330 -1.649863558 -0.178545766    -0.069707563 -0.000000000 -0.007588277

 POSITION                                       TOTAL-FORCE (eV/Angst)
 -----------------------------------------------------------------------------------
     -6.75979      1.64986     -3.82120        -0.002711     -0.000000      0.001675
    -10.94243      1.64986     -5.90981         0.003297      0.000000     -0.001655
     -5.39885      1.64986     -4.70443         0.002215     -0.000000      0.000764
     -8.37392      1.64986     -3.79892         0.003843      0.000000     -0.002534
     -9.09404      0.00000     -2.69878         0.004639     -0.000000      0.004045
    -12.24473      0.00000     -1.26087        -0.006788      0.000000      0.000165
     -8.84041      1.64986     -5.84114        -0.002352     -0.000000      0.001704
     -0.79740      0.00000     -0.30421        -0.002229     -0.000000      0.007363
    -11.92159      1.64986     -4.06931        -0.004047     -0.000000      0.001270
     -4.00280      1.64986     -3.13390         0.000566      0.000000     -0.003476
     -0.83798      1.64986     -2.94729        -0.007498     -0.000000      0.001605
     -5.97516      0.00000     -0.21726        -0.004074      0.000000     -0.002842
     -2.79147      0.00000     -0.21460         0.003142      0.000000     -0.002470
    -13.54191     -0.00000     -4.86094         0.009692      0.000000     -0.008974
     -2.34345     -0.00000     -3.59939         0.002304     -0.000000      0.003359
 -----------------------------------------------------------------------------------
    total drift:                                0.002989     -0.000058      0.000519
```

Its bands cross the Fermi level, so it has no gap.

Together, the points are:

| pressure (GPa) | volume (Å³/atom) | energy (meV/atom) | a, b, c (Å) | space group | cell's moment (μB) | largest atom's moment (μB) | Mn–S (Å) | Si–O (Å) | Si–S (Å) |
| --- | --- | --- | --- | --- | --- | --- | --- | --- | --- |
| -0.752 | 21.906 | 2.37 | 29.6387, 3.3666, 6.6212 | Cm | 8.41 | 4.12 | 2.4489 | 1.6277 | 2.1411 |
| 0.000 | 20.949 | 0.00 | 29.5228, 3.3554, 6.3751 | Cm | 8.41 | 4.11 | 2.4408 | 1.6257 | 2.1373 |
| 0.739 | 20.365 | 1.39 | 29.3855, 3.3454, 6.2432 | Cm | 8.40 | 4.09 | 2.4335 | 1.6242 | 2.1337 |
| 2.002 | 19.633 | 7.65 | 29.1653, 3.3296, 6.0937 | Cm | 8.37 | 4.05 | 2.4214 | 1.6221 | 2.1281 |
| 2.980 | 19.190 | 14.59 | 28.9954, 3.3185, 6.0107 | Cm | 8.35 | 4.03 | 2.4132 | 1.6207 | 2.1239 |
| 4.979 | 18.445 | 33.08 | 28.6546, 3.2997, 5.8792 | Cm | 8.25 | 3.98 | 2.3959 | 1.6184 | 2.1166 |

By 4.98 GPa the crystal's lengths have changed by -4.16% on average, and its mean bond lengths by -1.84% for Mn–S, -0.45% for Si–O and -0.97% for Si–S. The columns of bonds follow the same pairs of atoms at every pressure, those that at rest are within 1.2 times an atom's nearest distance and under 1 Å longer than the sum of the covalent radii, or else under 1.1 times that sum, counting only a cation's distances to anions. No kind of bond shortens nearly as much as the cell, so the volume is lost largely by bending or from the spaces between the polyhedra.

The Birch–Murnaghan equation of third order is P = (3K/2)(x⁷ − x⁵)[1 + (3/4)(K′ − 4)(x² − 1)], with x = (V₀/V)^(1/3). With V₀ held at 20.949 Å³/atom, a fit to 6 points gives K = 22.6 ± 0.8 GPa and K′ = 9.28 ± 0.77, where the error bars are the standard errors of the fit. It returns the pressures -0.817 0.000 0.728 1.962 2.927 5.017 GPa, and misses none by more than 0.065. The same equation fitted to the energies, with V₀ free, gives V₀ = 20.992 Å³/atom, K = 22.5 GPa and K′ = 9.18. A single crystal under pressure has the same stress everywhere, so K should equal Reuss's bound from the elastic tensor, which is 23.1 GPa.

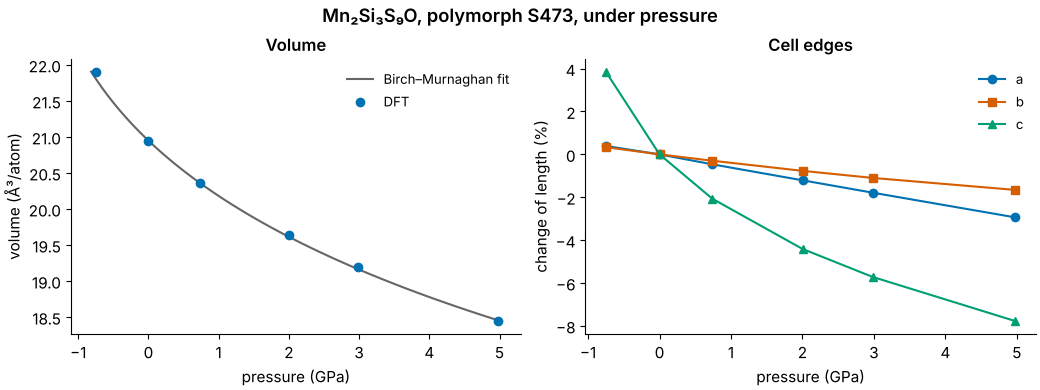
The volume of polymorph S473 against pressure (left), and the change in its cell's edges (right). That is the conventional Cm cell of these runs, whose a, b and c at rest are 29.52, 3.36 and 6.38 Å. At 4.98 GPa the volume is 12.0% smaller than at rest.

### As a strained film

The (1 0 0) planes are the lattice's most widely spaced, with the normal (0.99, 0.00, 0.11), and are the one orientation tried for a film. That plane is stretched or squeezed equally in all directions, as a substrate would hold it, with a positive misfit for a stretch, while the atoms, the thickness and the tilt of the cell's third axis relax. The cell is bulk crystal, with no surface or interface.

At a misfit of -3.0% the points were:

```
point 1
DAV:  19    -0.146296628478E+03    0.13415E-06   -0.67993E-06 50600   0.506E-02
   1 F= -.14629663E+03 E0= -.14629663E+03  d E =0.000000E+00  mag=     8.4908
  in kB      -3.98042    48.03949     8.54320    -0.00000    -0.00000    -0.55121
  largest force 66.4 meV/Å
point 2
DAV:  12    -0.146298576994E+03    0.58578E-06   -0.64019E-07 22616   0.139E-02
   1 F= -.14629858E+03 E0= -.14629858E+03  d E =0.000000E+00  mag=     8.4947
  in kB      -2.14069    48.03808    10.05305    -0.00000    -0.00000    -1.33318
  largest force 22.2 meV/Å
point 3
DAV:  11    -0.146298954439E+03    0.11087E-06   -0.38111E-07 22152   0.152E-02
   1 F= -.14629895E+03 E0= -.14629895E+03  d E =0.000000E+00  mag=     8.4976
  in kB      -1.80380    48.03301     9.82512    -0.00000    -0.00000    -1.10045
  largest force 9.6 meV/Å
```

The last point's cell, positions and forces are:

```
  volume of cell :      299.25
      direct lattice vectors                 reciprocal lattice vectors
    -0.000000005  3.254731900 -0.000000001    -0.033459280  0.307244968 -0.003379879
     0.621521024 -0.000000000 -6.152778176     0.003224728 -0.000000000 -0.162202461
   -14.913587196 -1.627365975 -0.296495287    -0.066918559 -0.000000000 -0.006759758

 POSITION                                       TOTAL-FORCE (eV/Angst)
 -----------------------------------------------------------------------------------
     -7.08127      1.62737     -4.22013        -0.003247     -0.000000      0.003870
    -11.44292      1.62737     -6.20078         0.003102      0.000000     -0.002318
     -5.66684      1.62737     -5.01823        -0.002114     -0.000000     -0.004180
     -8.70045      1.62737     -4.09322         0.002142      0.000000     -0.001984
     -9.36987     -0.00000     -2.92407        -0.002864     -0.000000      0.003454
    -12.67623     -0.00000     -1.30090        -0.002435     -0.000000     -0.003399
     -9.32294      1.62737     -6.10936        -0.001008     -0.000000     -0.000420
     -0.81216     -0.00000     -0.31778         0.005027      0.000000      0.002266
    -12.49060      1.62737     -4.38464        -0.003118     -0.000000      0.007326
     -4.24205      1.62737     -3.45111         0.003380      0.000000      0.002662
     -0.99509      1.62737     -3.18284        -0.001178     -0.000000     -0.002972
     -6.14911     -0.00000     -0.22912         0.001322      0.000000      0.000811
     -2.80327     -0.00000     -0.22248        -0.006307     -0.000000      0.005160
    -14.17297     -0.00000     -5.16784         0.001633      0.000000     -0.009474
     -2.52007     -0.00000     -3.88212         0.005666      0.000000     -0.000801
 -----------------------------------------------------------------------------------
    total drift:                               -0.000321      0.000064     -0.006867
```

Its bands cross the Fermi level, so it has no gap.

At a misfit of -1.5% the points were:

```
point 1
DAV:  19    -0.146429359822E+03    0.11347E-07   -0.72272E-06 49616   0.505E-02
   1 F= -.14642936E+03 E0= -.14642936E+03  d E =0.000000E+00  mag=     8.4524
  in kB      -3.05012    21.32469     2.15090    -0.00000     0.00000    -0.05519
  largest force 40.4 meV/Å
point 2
DAV:  11    -0.146430024880E+03    0.38371E-06   -0.36275E-07 22408   0.149E-02
   1 F= -.14643002E+03 E0= -.14643002E+03  d E =0.000000E+00  mag=     8.4562
  in kB      -2.00079    21.37956     3.02949    -0.00000     0.00000    -0.53335
  largest force 15.0 meV/Å
point 3
DAV:   9    -0.146430202160E+03    0.88477E-07   -0.21044E-06 29824   0.162E-02
   1 F= -.14643020E+03 E0= -.14643020E+03  d E =0.000000E+00  mag=     8.4564
  in kB      -1.87686    21.39067     2.94437    -0.00000     0.00000    -0.39886
  largest force 4.5 meV/Å
```

The last point's cell, positions and forces are:

```
  volume of cell :      306.75
      direct lattice vectors                 reciprocal lattice vectors
     0.000000000  3.305062800  0.000000000    -0.033649447  0.302566112 -0.003484571
     0.646824765 -0.000000000 -6.246190737     0.002464373  0.000000000 -0.159842378
   -14.835399521 -1.652531400 -0.228725066    -0.067298894  0.000000000 -0.006969142

 POSITION                                       TOTAL-FORCE (eV/Angst)
 -----------------------------------------------------------------------------------
     -7.02430      1.65253     -4.21624        -0.002830      0.000000      0.001393
    -11.35481      1.65253     -6.25809         0.000021      0.000000      0.000292
     -5.61699      1.65253     -5.02820         0.000611     -0.000000     -0.000845
     -8.64622      1.65253     -4.11781         0.000983     -0.000000     -0.000728
     -9.32418      0.00000     -2.96679        -0.000970      0.000000      0.001849
    -12.60532     -0.00000     -1.25642        -0.000936      0.000000      0.000779
     -9.23407      1.65253     -6.14911         0.000349      0.000000      0.001169
     -0.82841     -0.00000     -0.31005         0.001671     -0.000000     -0.000431
    -12.40624      1.65253     -4.43990        -0.000394      0.000000      0.004289
     -4.16803      1.65253     -3.48182         0.001912      0.000000      0.000276
     -0.94090      1.65253     -3.24900         0.001501     -0.000000     -0.001056
     -6.14500      0.00000     -0.13388        -0.002395     -0.000000     -0.000113
     -2.81944     -0.00000     -0.18095        -0.001403     -0.000000     -0.000669
    -14.07589     -0.00000     -5.21136         0.001713     -0.000000     -0.001668
     -2.46256      0.00000     -3.92557         0.000166     -0.000000     -0.004538
 -----------------------------------------------------------------------------------
    total drift:                                0.006236      0.000000     -0.007847
```

Its bands cross the Fermi level, so it has no gap.

At a misfit of +1.5% the points were:

```
point 1
DAV:  22    -0.146435707150E+03    0.55526E-06   -0.62861E-07 28088   0.154E-02
   1 F= -.14643571E+03 E0= -.14643571E+03  d E =0.000000E+00  mag=     8.3631
  in kB      -1.25614   -22.53992    -5.77485    -0.00000     0.00000     0.33175
  largest force 41.1 meV/Å
point 2
DAV:  11    -0.146436849460E+03   -0.69136E-06   -0.67231E-07 24504   0.223E-02
   1 F= -.14643685E+03 E0= -.14643685E+03  d E =0.000000E+00  mag=     8.3479
  in kB      -2.06126   -22.46419    -5.62769    -0.00000     0.00000     0.50153
  largest force 17.9 meV/Å
point 3
DAV:   9    -0.146437161856E+03   -0.62910E-06   -0.37459E-06 38544   0.318E-02
   1 F= -.14643716E+03 E0= -.14643716E+03  d E =0.000000E+00  mag=     8.3436
  in kB      -2.09599   -22.26245    -5.09366    -0.00000     0.00000     0.50780
  largest force 14.8 meV/Å
point 4
DAV:   8    -0.146437222330E+03    0.17180E-06   -0.90117E-07 26536   0.164E-02
   1 F= -.14643722E+03 E0= -.14643722E+03  d E =0.000000E+00  mag=     8.3446
  in kB      -1.86015   -22.30442    -5.24067    -0.00000     0.00000     0.43334
  largest force 4.8 meV/Å
```

The last point's cell, positions and forces are:

```
  volume of cell :      321.47
      direct lattice vectors                 reciprocal lattice vectors
     0.000000000  3.405724600 -0.000000000    -0.034054458  0.293623272 -0.003900844
     0.736415260  0.000000000 -6.428922975     0.000084495 -0.000000000 -0.155537371
   -14.681451801 -1.702862300 -0.007975667    -0.068108917 -0.000000000 -0.007801687

 POSITION                                       TOTAL-FORCE (eV/Angst)
 -----------------------------------------------------------------------------------
     -6.87427      1.70286     -4.13532         0.000400      0.000000     -0.000328
    -11.14831      1.70286     -6.28688        -0.000634     -0.000000      0.001225
     -5.49215      1.70286     -4.99340         0.002255      0.000000     -0.000035
     -8.50021      1.70286     -4.08694        -0.001139     -0.000000      0.000962
     -9.19223      0.00000     -2.97120        -0.001778      0.000000     -0.002870
    -12.46975     -0.00000     -1.08678        -0.001689     -0.000000      0.000347
     -9.02830      1.70286     -6.14234         0.000174     -0.000000      0.000135
     -0.88699      0.00000     -0.32024         0.001219      0.000000     -0.003191
    -12.21979      1.70286     -4.47714         0.001624      0.000000     -0.000639
     -3.97258      1.70286     -3.51620         0.000574     -0.000000      0.002239
     -0.78692      1.70286     -3.41532         0.000436      0.000000     -0.001109
     -5.43091      0.00000     -6.32175        -0.000117     -0.000000      0.002174
     -2.87291     -0.00000     -0.09563        -0.003749     -0.000000      0.002971
    -13.85370      0.00000     -5.24954         0.000246      0.000000     -0.000720
     -2.31147      0.00000     -4.01674         0.002178      0.000000     -0.001161
 -----------------------------------------------------------------------------------
    total drift:                               -0.003393     -0.000190     -0.000095
```

Its bands cross the Fermi level, so it has no gap.

At a misfit of +3.0% the points were:

```
point 1
DAV:  22    -0.146333427343E+03   -0.18799E-06   -0.15592E-06 31288   0.158E-02
   1 F= -.14633343E+03 E0= -.14633343E+03  d E =0.000000E+00  mag=     8.2590
  in kB      -0.91720   -39.98234    -7.77919     0.00000     0.00000     0.24971
  largest force 94.1 meV/Å
point 2
DAV:  11    -0.146339496983E+03   -0.91037E-07   -0.36202E-06 42952   0.212E-02
   1 F= -.14633950E+03 E0= -.14633950E+03  d E =0.000000E+00  mag=     8.1638
  in kB      -2.60202   -39.35151    -8.24645     0.00000     0.00000     0.73538
  largest force 42.4 meV/Å
point 3
DAV:  13    -0.146342301056E+03   -0.18331E-06   -0.80066E-07 24072   0.153E-02
   1 F= -.14634230E+03 E0= -.14634230E+03  d E =0.000000E+00  mag=     8.0925
  in kB      -2.99140   -38.29027    -7.08317     0.00000     0.00000     0.55473
  largest force 40.4 meV/Å
point 4
DAV:  14    -0.146343160084E+03    0.21937E-06   -0.45852E-07 23912   0.133E-02
   1 F= -.14634316E+03 E0= -.14634316E+03  d E =0.000000E+00  mag=     8.0063
  in kB      -2.93550   -36.67846    -5.32054     0.00000     0.00000     0.98905
  largest force 145.7 meV/Å
point 5
DAV:  11    -0.146345074268E+03   -0.17345E-06   -0.26492E-06 33168   0.168E-02
   1 F= -.14634507E+03 E0= -.14634507E+03  d E =0.000000E+00  mag=     8.0098
  in kB      -2.42128   -36.51167    -4.78545     0.00000     0.00000     0.47281
  largest force 97.4 meV/Å
point 6
DAV:  11    -0.146345934917E+03   -0.38029E-06   -0.51784E-07 26048   0.146E-02
   1 F= -.14634593E+03 E0= -.14634593E+03  d E =0.000000E+00  mag=     8.0368
  in kB      -1.33486   -36.97992    -5.09072     0.00000     0.00000     0.17091
  largest force 51.1 meV/Å
point 7
DAV:  11    -0.146346354861E+03   -0.37320E-06   -0.24318E-06 31008   0.164E-02
   1 F= -.14634635E+03 E0= -.14634635E+03  d E =0.000000E+00  mag=     8.0257
  in kB      -2.16288   -36.81592    -4.64592     0.00000     0.00000     0.81102
  largest force 49.1 meV/Å
point 8
DAV:   9    -0.146346469348E+03   -0.71706E-06   -0.45286E-06 44520   0.445E-02
   1 F= -.14634647E+03 E0= -.14634647E+03  d E =0.000000E+00  mag=     8.0201
  in kB      -2.46341   -36.59269    -4.85369     0.00000     0.00000     0.87404
  largest force 47.6 meV/Å
point 9
DAV:  10    -0.146346616994E+03    0.33518E-06   -0.63401E-07 23136   0.182E-02
   1 F= -.14634662E+03 E0= -.14634662E+03  d E =0.000000E+00  mag=     8.0209
  in kB      -1.92745   -36.53472    -4.75173     0.00000     0.00000     0.39400
  largest force 16.6 meV/Å
```

The last point's cell, positions and forces are:

```
  volume of cell :      322.95
      direct lattice vectors                 reciprocal lattice vectors
    -0.000000006  3.456055500 -0.000000001    -0.034773009  0.289347205 -0.005351251
     1.000085984  0.000000000 -6.498667514    -0.006462040 -0.000000000 -0.154872148
   -14.471894218 -1.728027775  0.603839741    -0.069546017 -0.000000000 -0.010702501

 POSITION                                       TOTAL-FORCE (eV/Angst)
 -----------------------------------------------------------------------------------
     -6.52045      1.72803     -3.66686         0.013964      0.000000     -0.008979
    -10.75134      1.72803     -5.90893         0.001096      0.000000      0.002284
     -5.19783      1.72803     -4.62079        -0.011285     -0.000000      0.004840
     -8.15196      1.72803     -3.65941        -0.004188     -0.000000      0.001527
     -8.86725     -0.00000     -2.57089        -0.001049     -0.000000     -0.000141
    -12.31570     -0.00000     -0.63729         0.001107      0.000000     -0.003768
     -8.63425      1.72803     -5.72989        -0.002673     -0.000000      0.001794
     -1.11182     -0.00000     -0.44939         0.001197     -0.000000     -0.010991
    -11.86691      1.72803     -4.13611        -0.000581     -0.000000     -0.000059
     -3.54859      1.72803     -3.28741        -0.002379     -0.000000      0.001649
     -0.41684      1.72803     -3.59557         0.006972      0.000000     -0.003678
     -5.24041     -0.00000     -5.93400        -0.002485     -0.000000      0.007163
     -3.05165     -0.00000      0.05825        -0.004739     -0.000000      0.004184
    -13.45855     -0.00000     -4.98083         0.000699      0.000000      0.006204
     -1.97432     -0.00000     -3.96560         0.004343      0.000000     -0.002028
 -----------------------------------------------------------------------------------
    total drift:                                0.004324     -0.000187      0.000303
```

Its bands cross the Fermi level, so it has no gap.

The stress that the unstrained cell keeps does work on any strain, which would favour one sign. So the strain energy is the energy less V₀ σ₀:ε, where ε is the whole strain of the relaxed cell. Together, the points are:

| misfit (%) | energy (meV/atom) | strain energy (meV/atom) | from the elastic tensor (meV/atom) | mean tension in the plane (GPa) | strain along the normal (%) | space group | cell's moment (μB) | largest atom's moment (μB) |
| --- | --- | --- | --- | --- | --- | --- | --- | --- |
| -3.0 | 11.53 | 11.34 | 10.21 | -3.109 | 1.21 | Cm | 8.50 | 4.08 |
| -1.5 | 2.78 | 2.69 | 2.55 | -1.424 | 0.61 | Cm | 8.46 | 4.09 |
| 0.0 | 0.00 | 0.00 | 0.00 | 0.000 | 0.00 | Cm | 8.41 | 4.11 |
| 1.5 | 2.31 | 2.39 | 2.55 | 1.186 | -0.70 | Cm | 8.35 | 4.11 |
| 3.0 | 8.35 | 8.30 | 10.21 | 1.874 | -3.13 | Cm | 8.02 | 4.11 |

The elastic tensor gives this plane a biaxial modulus M of 86.8 GPa, an energy of M e² per volume, and a strain along the normal of -0.46 e. The strain energies depart from that as the response stops being linear.

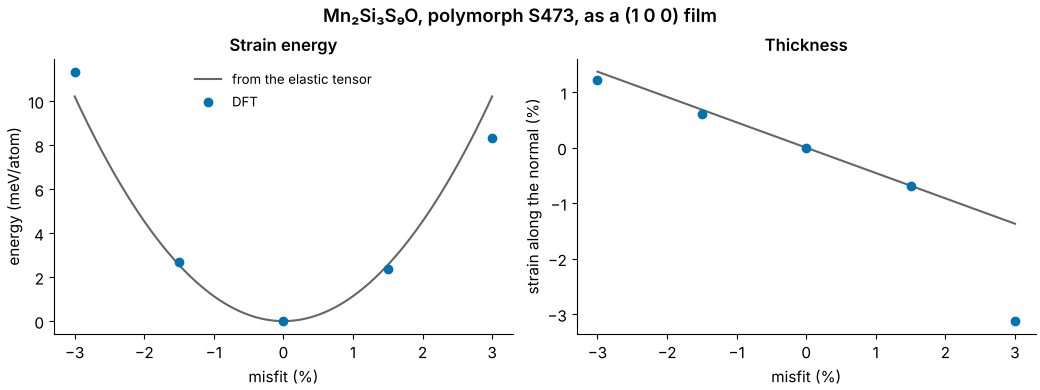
The strain energy of polymorph S473 when its (1 0 0) plane is stretched or squeezed equally in all directions (left), and its strain along the normal (right). The grey lines are what the elastic tensor predicts.

### How far to trust it

The error bars are those of the fits, and leave out the functional's error and the effect of temperature. These runs follow this polymorph alone, in its own cell and symmetry, so they would miss most transitions.

## Ideal strength of Mn2Si3S9O, polymorph S473

The ideal strength is the highest stress that a perfect crystal bears before it gives way. A real one fails at its flaws far sooner, but the ideal strength sets the limit, and shows which bonds go first and whether shear or tension is the easier way to fail.

The settings and the unstrained structure are those of the elastic constants: VASP with plane waves up to 600 eV and r²SCAN+rVV10 with a Hubbard U of 1.8 eV on Mn's d shell (fitted to HSE06's moment), in a cell of 15 atoms with a 12×7×3 k-mesh. There is no spin–orbit coupling. The spins are in the lowest collinear order that was found for this structure. A load is applied in steps, each to the last one's relaxed cell. One strain is imposed, and the other five and the atoms relax until those stresses match the unstrained cell's, to forces under 10 meV/Å, or 20 after eight points. A relaxation starts from a guess in the open learned potential PET-OMat, where that stays near the start. That guess could break a bond too soon, so where the stress falls by over 3% straight after its highest, the step is done again without it. A load ends once its stress has fallen by about 2% from its highest, or after twelve steps, or at a step that doesn't settle. So only the first peak is found, which may be a slip or a change of structure rather than a fracture. The first pull is across the most widely spaced planes. The shear slides the most widely spaced planes along their shortest repeat, in one sense only. The cell keeps whatever symmetry the load leaves it, so a weaker way of failing that breaks that symmetry, or needs a larger cell, would be missed. The numbers of k-points and of points in the Fourier grids stay as they were, so along a stretch the k-mesh gets finer and the grids coarser.

For each point the listings have VASP's last cycle, its energy in eV and its stress, and then the largest force. The stress is in kbar, in the order xx, yy, zz, xy, yz, zx, and is positive in compression. In the tables it is multiplied by −0.1 and resolved on the load. It is the true stress, and the strain is the engineering one. Normal stresses first have the finite basis's offset taken off, which is 0.236 GPa, with tension positive, times the unstrained volume over the cell's own. The unstrained cell keeps a stress of -0.044 -0.043 -0.032 0.000 -0.014 0.000 GPa, with tension positive and in the order xx, yy, zz, yz, xz, xy. Indices are the conventional cell's, and Cartesian directions refer to the frame that has y along b. The unstrained cell's last point was:

```
DAV:  14    -0.146471856658E+03    0.33651E-09   -0.36719E-09 18504   0.113E-03
   1 F= -.14647186E+03 E0= -.14647186E+03  d E =0.000000E+00  mag=     8.4072
  in kB      -1.91224    -1.92427    -2.04081     0.00000     0.00000     0.13982
```

### The pull across (1 0 0)

In Cartesian axes the pull is along (0.99, 0.00, 0.11). Each step adds a strain of 3% to the last cell. At step 7 the stress fell when the relaxation started from the guess, so that run is set aside, and from that step on the listings are of runs without one.

Step 1:

```
point 1
DAV:  22    -0.146415487597E+03    0.71308E-06   -0.95805E-07 28632   0.167E-02
   1 F= -.14641549E+03 E0= -.14641549E+03  d E =0.000000E+00  mag=     8.4692
  in kB     -19.87997    -1.67005    -1.39111    -0.00000    -0.00000    -2.12217
  largest force 88.2 meV/Å
point 2
DAV:  13    -0.146419129503E+03   -0.43434E-07   -0.11065E-06 25056   0.144E-02
   1 F= -.14641913E+03 E0= -.14641913E+03  d E =0.000000E+00  mag=     8.4885
  in kB     -21.71264    -2.23708    -2.92492    -0.00000    -0.00000    -2.04685
  largest force 114.3 meV/Å
point 3
DAV:  10    -0.146421796209E+03    0.40804E-06   -0.35436E-06 37152   0.150E-02
   1 F= -.14642180E+03 E0= -.14642180E+03  d E =0.000000E+00  mag=     8.4871
  in kB     -19.37025    -1.84772    -2.32703    -0.00000    -0.00000    -2.02827
  largest force 24.5 meV/Å
point 4
DAV:  10    -0.146422008964E+03   -0.11896E-07   -0.30913E-07 22176   0.114E-02
   1 F= -.14642201E+03 E0= -.14642201E+03  d E =0.000000E+00  mag=     8.4838
  in kB     -19.93740    -1.82766    -2.35603    -0.00000    -0.00000    -2.04161
  largest force 21.0 meV/Å
point 5
DAV:  10    -0.146422228785E+03   -0.19723E-06   -0.64285E-07 21792   0.183E-02
   1 F= -.14642223E+03 E0= -.14642223E+03  d E =0.000000E+00  mag=     8.4819
  in kB     -20.32962    -1.75690    -2.35094    -0.00000    -0.00000    -1.97547
  largest force 21.3 meV/Å
point 6
DAV:  11    -0.146422438375E+03    0.30100E-06   -0.60264E-07 22320   0.169E-02
   1 F= -.14642244E+03 E0= -.14642244E+03  d E =0.000000E+00  mag=     8.4807
  in kB     -20.31110    -1.80562    -2.34384    -0.00000    -0.00000    -1.82998
  largest force 31.3 meV/Å
point 7
DAV:  10    -0.146422607695E+03   -0.17899E-06   -0.29508E-07 21800   0.141E-02
   1 F= -.14642261E+03 E0= -.14642261E+03  d E =0.000000E+00  mag=     8.4816
  in kB     -19.84408    -1.92676    -2.30549    -0.00000    -0.00000    -1.72722
  largest force 13.8 meV/Å
point 8
DAV:   5    -0.146422627128E+03   -0.12838E-06   -0.30172E-06 42248   0.224E-02
   1 F= -.14642263E+03 E0= -.14642263E+03  d E =0.000000E+00  mag=     8.4816
  in kB     -19.77530    -1.85785    -2.14611    -0.00000    -0.00000    -1.60703
  largest force 4.5 meV/Å
```

The last point's cell, positions and forces are:

```
  volume of cell :      318.67
      direct lattice vectors                 reciprocal lattice vectors
    -0.000000006  3.350523753 -0.000000000    -0.032921902  0.298460800 -0.003011753
     0.572891349  0.000000000 -6.262358218     0.004633284 -0.000000000 -0.159260393
   -15.147144847 -1.675261901 -0.440668432    -0.065843804 -0.000000000 -0.006023505

 POSITION                                       TOTAL-FORCE (eV/Angst)
 -----------------------------------------------------------------------------------
     -7.23769      1.67526     -4.42489         0.001503      0.000000      0.002906
    -11.68243      1.67526     -6.36878         0.000932      0.000000     -0.000109
     -5.79459      1.67526     -5.17444         0.000038      0.000000      0.000027
     -8.85759      1.67526     -4.26771         0.000092      0.000000     -0.000013
     -9.49203     -0.00000     -3.10324         0.001960      0.000000      0.002008
    -12.82975     -0.00000     -1.35539         0.000284      0.000000     -0.001794
     -9.55153      1.67526     -6.26925        -0.001347     -0.000000      0.001072
     -0.80851     -0.00000     -0.31572        -0.001330     -0.000000      0.003009
    -12.80392      1.67526     -4.58993        -0.000888     -0.000000      0.000626
     -4.34749      1.67526     -3.61497         0.000230      0.000000     -0.001077
     -1.10987      1.67526     -3.30499         0.000889      0.000000     -0.000186
     -6.20481     -0.00000     -0.24572        -0.001596     -0.000000     -0.000464
     -2.80069     -0.00000     -0.22600         0.000218     -0.000000     -0.004506
    -14.46105     -0.00000     -5.41172        -0.000936     -0.000000      0.001465
     -2.62181     -0.00000     -3.99048        -0.000051     -0.000000     -0.002965
 -----------------------------------------------------------------------------------
    total drift:                                0.006106     -0.002764     -0.002551
```

Step 2:

```
point 1
DAV:  22    -0.146259896767E+03    0.63963E-06   -0.78671E-07 27824   0.154E-02
   1 F= -.14625990E+03 E0= -.14625990E+03  d E =0.000000E+00  mag=     8.5223
  in kB     -35.14680    -1.54496    -1.70192     0.00000     0.00000    -3.52889
  largest force 103.2 meV/Å
point 2
DAV:  11    -0.146263560934E+03    0.23569E-06   -0.49805E-06 49744   0.227E-02
   1 F= -.14626356E+03 E0= -.14626356E+03  d E =0.000000E+00  mag=     8.5317
  in kB     -39.29633    -2.33165    -3.31203     0.00000     0.00000    -3.74748
  largest force 135.8 meV/Å
point 3
DAV:  11    -0.146265711439E+03    0.65103E-06   -0.13900E-06 31552   0.221E-02
   1 F= -.14626571E+03 E0= -.14626571E+03  d E =0.000000E+00  mag=     8.5316
  in kB     -36.63805    -1.94627    -2.20010     0.00000     0.00000    -3.78962
  largest force 29.1 meV/Å
point 4
DAV:   8    -0.146265936216E+03    0.21228E-06   -0.20212E-06 29304   0.151E-02
   1 F= -.14626594E+03 E0= -.14626594E+03  d E =0.000000E+00  mag=     8.5297
  in kB     -37.01942    -1.83559    -2.34509     0.00000     0.00000    -3.58845
  largest force 10.7 meV/Å
point 5
DAV:   9    -0.146265956169E+03   -0.18874E-06   -0.56634E-07 22184   0.164E-02
   1 F= -.14626596E+03 E0= -.14626596E+03  d E =0.000000E+00  mag=     8.5309
  in kB     -37.12914    -1.71899    -2.30177     0.00000     0.00000    -3.65775
  largest force 6.9 meV/Å
```

The last point's cell, positions and forces are:

```
  volume of cell :      324.09
      direct lattice vectors                 reciprocal lattice vectors
     0.000000005  3.346649977  0.000000000    -0.032018509  0.298806271 -0.002516458
     0.487382914 -0.000000000 -6.201285821     0.007092390  0.000000000 -0.160699461
   -15.561987313 -1.673324964 -0.686820481    -0.064037020  0.000000000 -0.005032916

 POSITION                                       TOTAL-FORCE (eV/Angst)
 -----------------------------------------------------------------------------------
     -7.50190      1.67333     -4.62121        -0.000911      0.000000     -0.006794
    -12.11040      1.67333     -6.39290        -0.001236      0.000000      0.000199
     -6.02520      1.67332     -5.30658        -0.002191      0.000000      0.002759
     -9.10916      1.67333     -4.34654         0.003353     -0.000000     -0.000550
     -9.66086      0.00000     -3.13828         0.003164     -0.000000     -0.000828
    -13.12466      0.00000     -1.46431        -0.000672      0.000000      0.000671
     -9.96941      1.67333     -6.28658         0.000072     -0.000000      0.002789
     -0.79578      0.00000     -0.35943        -0.000314      0.000000     -0.000096
    -13.33566      1.67333     -4.68171         0.001565     -0.000000      0.001419
     -4.58451      1.67332     -3.72986        -0.000537      0.000000     -0.002725
     -1.32188      1.67332     -3.34119        -0.001431      0.000000     -0.000827
     -6.29848      0.00000     -0.43124        -0.000809      0.000000      0.002004
     -2.78811      0.00000     -0.32031         0.000076     -0.000000      0.002960
    -14.97425      0.00000     -5.58618        -0.001290      0.000000      0.001267
     -2.82960      0.00000     -4.04670         0.001160     -0.000000     -0.002248
 -----------------------------------------------------------------------------------
    total drift:                                0.005410      0.000013     -0.011033
```

Step 3:

```
point 1
DAV:  22    -0.145989127489E+03    0.41607E-06   -0.54849E-07 27824   0.123E-02
   1 F= -.14598913E+03 E0= -.14598913E+03  d E =0.000000E+00  mag=     8.5465
  in kB     -52.34387    -1.00902    -2.06459    -0.00000    -0.00000    -4.82882
  largest force 95.3 meV/Å
point 2
DAV:  15    -0.145993808605E+03   -0.70091E-07   -0.50144E-07 22640   0.117E-02
   1 F= -.14599381E+03 E0= -.14599381E+03  d E =0.000000E+00  mag=     8.5513
  in kB     -59.07653    -2.66645    -3.21846    -0.00000    -0.00000    -5.38349
  largest force 137.2 meV/Å
point 3
DAV:  12    -0.145998472919E+03    0.37532E-06   -0.12299E-06 28824   0.209E-02
   1 F= -.14599847E+03 E0= -.14599847E+03  d E =0.000000E+00  mag=     8.5515
  in kB     -54.63278    -1.96150    -2.02187    -0.00000    -0.00000    -5.61062
  largest force 22.8 meV/Å
point 4
DAV:  10    -0.145998892568E+03    0.42110E-06   -0.55762E-07 21992   0.159E-02
   1 F= -.14599889E+03 E0= -.14599889E+03  d E =0.000000E+00  mag=     8.5538
  in kB     -54.85189    -1.87514    -2.31619    -0.00000    -0.00000    -5.52650
  largest force 9.2 meV/Å
point 5
DAV:  10    -0.145999269737E+03    0.38086E-06   -0.12653E-06 24672   0.148E-02
   1 F= -.14599927E+03 E0= -.14599927E+03  d E =0.000000E+00  mag=     8.5587
  in kB     -55.08477    -1.83083    -2.52481    -0.00000    -0.00000    -5.65543
  largest force 7.2 meV/Å
```

The last point's cell, positions and forces are:

```
  volume of cell :      329.40
      direct lattice vectors                 reciprocal lattice vectors
     0.000000000  3.344649648  0.000000000    -0.031131148  0.298984978 -0.002122999
     0.418172175 -0.000000000 -6.131975285     0.009072071  0.000000000 -0.162460914
   -16.000153852 -1.672324824 -0.893473596    -0.062262296  0.000000000 -0.004245999

 POSITION                                       TOTAL-FORCE (eV/Angst)
 -----------------------------------------------------------------------------------
     -7.76638      1.67232     -4.77493         0.001077     -0.000000     -0.000332
    -12.53855      1.67232     -6.38851         0.000286     -0.000000     -0.000457
     -6.26157      1.67232     -5.40446        -0.006612      0.000000      0.002355
     -9.35323      1.67232     -4.38093         0.007145      0.000000      0.000999
     -9.80876     -0.00000     -3.13173         0.001669     -0.000000     -0.004771
    -13.41769      0.00000     -1.55560         0.000248      0.000000      0.003388
    -10.38467      1.67232     -6.24496        -0.002531     -0.000000     -0.000082
     -0.80409     -0.00000     -0.40843         0.003463      0.000000      0.000867
    -13.88782      1.67232     -4.76456         0.000924     -0.000000     -0.005652
     -4.80866      1.67232     -3.82509         0.002730     -0.000000     -0.001673
     -1.51554      1.67232     -3.38043        -0.003230     -0.000000     -0.001525
     -6.42663      0.00000     -0.59041         0.000154      0.000000      0.003032
     -2.79595     -0.00000     -0.40439         0.000429      0.000000      0.000054
    -15.50935      0.00000     -5.73088         0.001227      0.000000      0.003109
     -3.02595     -0.00000     -4.09243        -0.006979      0.000000      0.000687
 -----------------------------------------------------------------------------------
    total drift:                                0.003876     -0.000150     -0.002616
```

Step 4:

```
point 1
DAV:  21    -0.145610107392E+03   -0.56337E-06   -0.49727E-06 46424   0.166E-02
   1 F= -.14561011E+03 E0= -.14561011E+03  d E =0.000000E+00  mag=     8.5526
  in kB     -70.97670    -0.82340    -2.97683    -0.00000    -0.00000    -7.72644
  largest force 68.4 meV/Å
point 2
DAV:  13    -0.145614143209E+03   -0.69241E-06   -0.62205E-07 26784   0.131E-02
   1 F= -.14561414E+03 E0= -.14561414E+03  d E =0.000000E+00  mag=     8.5422
  in kB     -75.46653    -1.21611    -3.24273    -0.00000    -0.00000    -7.32342
  largest force 51.2 meV/Å
point 3
DAV:  13    -0.145615779924E+03    0.19566E-06   -0.52562E-07 23368   0.141E-02
   1 F= -.14561578E+03 E0= -.14561578E+03  d E =0.000000E+00  mag=     8.5387
  in kB     -73.58864    -1.61648    -2.66549    -0.00000    -0.00000    -7.38024
  largest force 10.6 meV/Å
point 4
DAV:   8    -0.145615828994E+03   -0.56428E-06   -0.27693E-06 32288   0.146E-02
   1 F= -.14561583E+03 E0= -.14561583E+03  d E =0.000000E+00  mag=     8.5376
  in kB     -73.29378    -1.70181    -2.55584    -0.00000    -0.00000    -7.39368
  largest force 6.2 meV/Å
```

The last point's cell, positions and forces are:

```
  volume of cell :      333.43
      direct lattice vectors                 reciprocal lattice vectors
    -0.000000000  3.346970650  0.000000000    -0.030235730  0.298777642 -0.001977730
     0.394051257 -0.000000000 -6.024295549     0.009751433  0.000000000 -0.165356667
   -16.473183378 -1.673485325 -0.971458556    -0.060471459  0.000000000 -0.003955459

 POSITION                                       TOTAL-FORCE (eV/Angst)
 -----------------------------------------------------------------------------------
     -8.01809      1.67349     -4.78492        -0.000888      0.000000      0.001635
    -12.93104      1.67349     -6.30028         0.000589     -0.000000     -0.000640
     -6.49649      1.67349     -5.38322        -0.003699      0.000000      0.000842
     -9.58829      1.67349     -4.30795         0.002775      0.000000      0.000771
     -9.96607      0.00000     -3.03438        -0.000878     -0.000000     -0.004010
    -13.70814     -0.00000     -1.59467        -0.006176     -0.000000      0.000004
    -10.76277      1.67349     -6.09769         0.002920      0.000000      0.001261
     -0.85030     -0.00000     -0.44027        -0.002648      0.000000      0.002423
    -14.40333      1.67349     -4.76920         0.000700      0.000000      0.003256
     -5.00215      1.67349     -3.82697         0.002134     -0.000000     -0.002604
     -1.66164      1.67349     -3.37673        -0.000675      0.000000      0.000420
     -6.61871     -0.00000     -0.67063        -0.001479      0.000000      0.001117
     -2.84021     -0.00000     -0.45485         0.003129     -0.000000     -0.003235
    -16.04693      0.00000     -5.71569         0.001659     -0.000000     -0.002461
     -3.19555      0.00000     -4.06499         0.002536      0.000000      0.001221
 -----------------------------------------------------------------------------------
    total drift:                               -0.007817      0.000160     -0.006735
```

Step 5:

```
point 1
DAV:  23    -0.145105448674E+03   -0.24163E-07   -0.36749E-07 23336   0.177E-02
   1 F= -.14510545E+03 E0= -.14510545E+03  d E =0.000000E+00  mag=     8.5505
  in kB     -89.21834    -0.93508    -2.58379     0.00000     0.00000    -9.85705
  largest force 93.7 meV/Å
point 2
DAV:  14    -0.145109449825E+03    0.28277E-06   -0.75721E-07 25632   0.153E-02
   1 F= -.14510945E+03 E0= -.14510945E+03  d E =0.000000E+00  mag=     8.5401
  in kB     -92.96040    -1.24457    -3.47215     0.00000     0.00000    -9.10222
  largest force 70.3 meV/Å
point 3
DAV:   9    -0.145111193541E+03   -0.32541E-06   -0.35205E-06 40096   0.430E-02
   1 F= -.14511119E+03 E0= -.14511119E+03  d E =0.000000E+00  mag=     8.5419
  in kB     -92.02608    -1.70334    -2.76091     0.00000     0.00000    -9.17499
  largest force 14.2 meV/Å
point 4
DAV:   8    -0.145111246896E+03   -0.42159E-06   -0.25201E-06 39104   0.248E-02
   1 F= -.14511125E+03 E0= -.14511125E+03  d E =0.000000E+00  mag=     8.5407
  in kB     -91.78848    -1.78126    -2.92015     0.00000     0.00000    -9.18257
  largest force 7.0 meV/Å
```

The last point's cell, positions and forces are:

```
  volume of cell :      338.46
      direct lattice vectors                 reciprocal lattice vectors
     0.000000000  3.348210239 -0.000000000    -0.029359820  0.298667028 -0.001884524
     0.380998414  0.000000000 -5.935740912     0.010115907 -0.000000000 -0.167821654
   -16.964440729 -1.674105119 -1.022577796    -0.058719640 -0.000000000 -0.003769048

 POSITION                                       TOTAL-FORCE (eV/Angst)
 -----------------------------------------------------------------------------------
     -8.27578      1.67411     -4.74904         0.002129     -0.000000      0.000856
    -13.30552      1.67411     -6.23670         0.002927      0.000000     -0.001843
     -6.74644      1.67411     -5.34074        -0.001744      0.000000     -0.000801
     -9.84142      1.67411     -4.23363         0.000450     -0.000000      0.000180
    -10.17292     -0.00000     -2.94857         0.001143      0.000000     -0.003013
    -13.98726      0.00000     -1.63410        -0.003227      0.000000     -0.002977
    -11.12089      1.67411     -5.96485         0.002191      0.000000     -0.001673
     -0.90985      0.00000     -0.45993        -0.001452     -0.000000      0.001553
    -14.89622      1.67411     -4.80205         0.001601     -0.000000      0.000156
     -5.18330      1.67411     -3.83081         0.001321      0.000000     -0.000084
     -1.79038      1.67411     -3.37591        -0.004909      0.000000      0.000088
     -6.86032      0.00000     -0.71516         0.002429      0.000000     -0.000663
     -2.89755      0.00000     -0.49520         0.002593     -0.000000      0.000346
    -16.58948      0.00000     -5.68609        -0.000209     -0.000000      0.003253
     -3.34860     -0.00000     -4.04082        -0.005245     -0.000000      0.004623
 -----------------------------------------------------------------------------------
    total drift:                                0.003349      0.000151      0.010754
```

Step 6:

```
point 1
DAV:  24    -0.144488151747E+03   -0.61449E-06   -0.40124E-07 22552   0.146E-02
   1 F= -.14448815E+03 E0= -.14448815E+03  d E =0.000000E+00  mag=     8.5436
  in kB    -104.93697    -0.75228    -3.80667    -0.00000    -0.00000   -10.84544
  largest force 98.7 meV/Å
point 2
DAV:  12    -0.144491348310E+03   -0.18469E-06   -0.17034E-06 30488   0.129E-02
   1 F= -.14449135E+03 E0= -.14449135E+03  d E =0.000000E+00  mag=     8.5381
  in kB    -106.02262    -1.77202    -3.53380    -0.00000    -0.00000   -10.91568
  largest force 54.0 meV/Å
point 3
DAV:  10    -0.144491811839E+03   -0.67583E-06   -0.15817E-06 24984   0.226E-02
   1 F= -.14449181E+03 E0= -.14449181E+03  d E =0.000000E+00  mag=     8.5329
  in kB    -105.51699    -1.82166    -2.97760    -0.00000    -0.00000   -10.83443
  largest force 6.4 meV/Å
```

The last point's cell, positions and forces are:

```
  volume of cell :      343.67
      direct lattice vectors                 reciprocal lattice vectors
    -0.000000000  3.349194435  0.000000000    -0.028540135  0.298579261 -0.001595865
     0.327513872 -0.000000000 -5.857193234     0.011643690  0.000000000 -0.170079164
   -17.452379477 -1.674597217 -1.194797092    -0.057080270  0.000000000 -0.003191730

 POSITION                                       TOTAL-FORCE (eV/Angst)
 -----------------------------------------------------------------------------------
     -8.56662      1.67460     -4.79356        -0.003608      0.000000      0.000795
    -13.71211      1.67460     -6.26766        -0.003938      0.000000      0.005091
     -7.03053      1.67460     -5.38078         0.001247      0.000000      0.002298
    -10.12770      1.67460     -4.25182         0.003939      0.000000      0.000456
    -10.42606     -0.00000     -2.96047        -0.000390      0.000000      0.000124
    -14.24452     -0.00000     -1.75440         0.002021      0.000000      0.000202
    -11.49558      1.67460     -5.93417        -0.003832     -0.000000     -0.001581
     -0.92535      0.00000     -0.44499        -0.002228     -0.000000     -0.000798
    -15.39262      1.67460     -4.92591         0.002677     -0.000000     -0.005822
     -5.41603      1.67460     -3.91071        -0.000965     -0.000000     -0.001078
     -1.98894      1.67460     -3.39090        -0.001318     -0.000000     -0.001437
     -7.10045     -0.00000     -0.83337         0.003543      0.000000      0.000991
     -2.91365     -0.00000     -0.53943         0.005059     -0.000000     -0.003755
    -17.16163     -0.00000     -5.74088        -0.003102     -0.000000     -0.000893
     -3.55354      0.00000     -4.07485         0.000893      0.000000      0.005407
 -----------------------------------------------------------------------------------
    total drift:                               -0.006612      0.000211     -0.003449
```

Step 7:

```
point 1
DAV:  42    -0.143683315174E+03   -0.22133E-06   -0.13750E-07 22656   0.711E-03
   1 F= -.14368332E+03 E0= -.14368332E+03  d E =0.000000E+00  mag=     8.5339
  in kB    -145.69200    -5.40332   -14.38298    -0.00000    -0.00000   -10.78026
  largest force 933.5 meV/Å
point 2
DAV:  14    -0.143789880467E+03    0.67797E-07   -0.13544E-06 30456   0.143E-02
   1 F= -.14378988E+03 E0= -.14378988E+03  d E =0.000000E+00  mag=     8.4783
  in kB    -114.56520    -0.09228    -4.62284    -0.00000    -0.00000   -11.32994
  largest force 195.2 meV/Å
point 3
DAV:  14    -0.143826294789E+03   -0.16686E-06   -0.54926E-07 26320   0.136E-02
   1 F= -.14382629E+03 E0= -.14382629E+03  d E =0.000000E+00  mag=     8.4244
  in kB    -111.13406    -0.87252    -1.19772    -0.00000    -0.00000   -11.64137
  largest force 192.9 meV/Å
point 4
DAV:  14    -0.143870977809E+03    0.38063E-06   -0.11380E-06 28080   0.128E-02
   1 F= -.14387098E+03 E0= -.14387098E+03  d E =0.000000E+00  mag=     8.4032
  in kB    -110.23292    -2.44099     0.05367    -0.00000    -0.00000   -11.59570
  largest force 347.1 meV/Å
point 5
DAV:  13    -0.143913921237E+03    0.45642E-06   -0.19456E-06 32152   0.170E-02
   1 F= -.14391392E+03 E0= -.14391392E+03  d E =0.000000E+00  mag=     8.4133
  in kB    -110.86430    -3.95160    -0.58736    -0.00000    -0.00000   -12.54013
  largest force 402.8 meV/Å
point 6
DAV:  14    -0.143959377850E+03   -0.24085E-06   -0.71320E-07 22896   0.190E-02
   1 F= -.14395938E+03 E0= -.14395938E+03  d E =0.000000E+00  mag=     8.4420
  in kB    -110.98298    -4.68137    -2.71275    -0.00000    -0.00000   -13.41341
  largest force 229.7 meV/Å
point 7
DAV:  13    -0.143982650287E+03    0.89365E-07   -0.25057E-06 32792   0.147E-02
   1 F= -.14398265E+03 E0= -.14398265E+03  d E =0.000000E+00  mag=     8.4347
  in kB    -103.85102    -2.85447    -1.72909    -0.00000    -0.00000   -16.02089
  largest force 256.4 meV/Å
point 8
DAV:  13    -0.143966017508E+03   -0.47987E-06   -0.97442E-07 26616   0.141E-02
   1 F= -.14396602E+03 E0= -.14396602E+03  d E =0.000000E+00  mag=     8.4629
  in kB    -111.71751     1.58286   -11.67526     0.00000    -0.00000   -10.90115
  largest force 291.1 meV/Å
point 9
DAV:  13    -0.143998835924E+03    0.18350E-06   -0.47971E-07 24504   0.143E-02
   1 F= -.14399884E+03 E0= -.14399884E+03  d E =0.000000E+00  mag=     8.4407
  in kB    -104.07036    -1.65607    -4.17212    -0.00000    -0.00000   -14.52777
  largest force 71.5 meV/Å
point 10
DAV:  11    -0.144007893333E+03   -0.41498E-06   -0.96328E-07 25616   0.135E-02
   1 F= -.14400789E+03 E0= -.14400789E+03  d E =0.000000E+00  mag=     8.4202
  in kB    -103.70196    -1.61834    -5.29430    -0.00000    -0.00000   -14.05678
  largest force 100.1 meV/Å
point 11
DAV:  13    -0.144021401913E+03    0.73888E-06   -0.14203E-06 32704   0.165E-02
   1 F= -.14402140E+03 E0= -.14402140E+03  d E =0.000000E+00  mag=     8.4033
  in kB     -98.16789    -1.06604    -5.30304     0.00000    -0.00000   -12.21363
  largest force 110.5 meV/Å
point 12
DAV:  14    -0.144045399792E+03    0.39984E-06   -0.21295E-06 33144   0.207E-02
   1 F= -.14404540E+03 E0= -.14404540E+03  d E =0.000000E+00  mag=     8.3847
  in kB     -89.44893    -0.22837    -4.50224     0.00000    -0.00000   -10.11387
  largest force 273.2 meV/Å
point 13
DAV:  13    -0.144081554158E+03    0.41686E-06   -0.52302E-06 47808   0.283E-02
   1 F= -.14408155E+03 E0= -.14408155E+03  d E =0.000000E+00  mag=     8.3591
  in kB     -80.15130     0.36367    -3.79500     0.00000    -0.00000    -8.43359
  largest force 373.1 meV/Å
point 14
DAV:  15    -0.144122573973E+03   -0.36384E-06   -0.29675E-07 22480   0.106E-02
   1 F= -.14412257E+03 E0= -.14412257E+03  d E =0.000000E+00  mag=     8.2081
  in kB     -75.11431    -0.01480    -2.68580    -0.00000    -0.00000   -11.57673
  largest force 232.6 meV/Å
point 15
DAV:  13    -0.144158104990E+03    0.59677E-06   -0.40885E-06 45528   0.179E-02
   1 F= -.14415810E+03 E0= -.14415810E+03  d E =0.000000E+00  mag=     8.1524
  in kB     -68.72008    -0.59136    -1.27088    -0.00000    -0.00000   -10.64918
  largest force 109.6 meV/Å
point 16
DAV:  12    -0.144182631576E+03   -0.63985E-06   -0.70317E-06 55112   0.291E-02
   1 F= -.14418263E+03 E0= -.14418263E+03  d E =0.000000E+00  mag=     8.0672
  in kB     -62.37841    -1.30138    -2.04622    -0.00000    -0.00000    -9.55376
  largest force 275.1 meV/Å
point 17
DAV:  24    -0.144182630424E+03   -0.11782E-06   -0.22927E-07 28185   0.669E-03
   1 F= -.14418263E+03 E0= -.14418263E+03  d E =0.000000E+00  mag=     8.0663
  in kB     -62.48531    -1.43119    -2.15708    -0.00000    -0.00000    -9.56519
  largest force 275.6 meV/Å
point 18
DAV:  14    -0.144228436843E+03   -0.72927E-06   -0.75572E-07 30045   0.987E-03
   1 F= -.14422844E+03 E0= -.14422844E+03  d E =0.000000E+00  mag=     8.0000
  in kB     -62.24578    -0.13584    -1.90955    -0.00000    -0.00000    -6.02963
  largest force 210.4 meV/Å
point 19
DAV:  15    -0.144255268593E+03    0.16722E-06   -0.46117E-07 29235   0.102E-02
   1 F= -.14425527E+03 E0= -.14425527E+03  d E =0.000000E+00  mag=     8.0000
  in kB     -62.39886    -3.52124    -1.59246    -0.00000    -0.00000    -6.90144
  largest force 115.8 meV/Å
```

The last point's cell, positions and forces are:

```
  volume of cell :      349.02
      direct lattice vectors                 reciprocal lattice vectors
    -0.000000005  3.398561995  0.000000000    -0.027990882  0.294242095 -0.000305995
     0.062848759  0.000000000 -5.749080869     0.019527583  0.000000000 -0.173727373
   -17.841036816 -1.699281022 -2.005396874    -0.055981764 -0.000000000 -0.000611991

 POSITION                                       TOTAL-FORCE (eV/Angst)
 -----------------------------------------------------------------------------------
     -9.06524      1.69928     -5.49802        -0.004204     -0.000000     -0.005146
    -14.01822      1.69928     -6.66095         0.022836      0.000000     -0.050283
     -7.55606      1.69928     -6.16115         0.012851      0.000000     -0.011797
    -10.57504      1.69928     -4.91174        -0.036012     -0.000000     -0.019865
    -10.91762     -0.00000     -3.65081         0.003688      0.000000     -0.024029
    -14.59598     -0.00000     -2.20244        -0.025696     -0.000000      0.036433
    -11.87457      1.69928     -6.63123        -0.027309     -0.000000      0.032181
     -0.51686     -0.00000     -5.24140        -0.008067     -0.000000      0.102948
    -15.45272      1.69928     -5.12108        -0.023372     -0.000000     -0.064126
     -6.05220      1.69928     -4.65258         0.039862      0.000000      0.014257
     -3.32142      1.69928     -3.01439         0.003822      0.000000      0.050482
     -7.45055     -0.00000     -1.71846         0.012251      0.000000      0.009346
     -2.39334     -0.00000     -5.94727         0.081470      0.000000     -0.039948
    -16.86355     -0.00000     -6.37855         0.061491      0.000000     -0.052852
     -4.31417     -0.00000     -4.22100        -0.113611     -0.000000      0.022398
 -----------------------------------------------------------------------------------
    total drift:                                0.020710     -0.000041     -0.000871
```

The table follows the longest of each kind of bond that the unstrained crystal has, which are the contacts within 1.2 times an atom's nearest distance and under 1 Å longer than the sum of the covalent radii, or else under 1.1 times that sum, counting only a cation's distances to anions. Together, the steps are:

| strain (%) | stress (GPa) | energy (meV/atom) | volume (Å³/atom) | space group | cell's moment (μB) | largest atom's moment (μB) | longest Mn–S (Å) | longest Si–O (Å) | longest Si–S (Å) |
| --- | --- | --- | --- | --- | --- | --- | --- | --- | --- |
| 0.00 | -0.047 | 0.00 | 20.949 | Cm | 8.41 | 4.11 | 2.518 | 1.626 | 2.167 |
| 3.00 | 1.759 | 3.28 | 21.244 | Cm | 8.48 | 4.14 | 2.529 | 1.628 | 2.167 |
| 6.11 | 3.522 | 13.73 | 21.606 | Cm | 8.53 | 4.17 | 2.531 | 1.631 | 2.167 |
| 9.32 | 5.344 | 31.51 | 21.960 | Cm | 8.56 | 4.20 | 2.543 | 1.635 | 2.167 |
| 12.60 | 7.184 | 57.07 | 22.229 | Cm | 8.54 | 4.22 | 2.557 | 1.641 | 2.178 |
| 15.96 | 9.054 | 90.71 | 22.564 | Cm | 8.54 | 4.24 | 2.573 | 1.648 | 2.201 |
| 19.46 | 10.449 | 132.00 | 22.911 | Cm | 8.53 | 4.28 | 2.584 | 1.652 | 2.241 |
| 23.07 | 6.105 | 147.77 | 23.268 | Cm | 8.00 | 4.19 | 4.509 | 1.648 | 2.195 |

At step 7 the atoms were still moving when the relaxation stopped, with a force of 116 meV/Å, so that row is no relaxed state. In the relaxed steps the other five stresses stay within 0.039 GPa of the unstrained cell's. The first step's rise in stress over its strain is 60.3 GPa, where the elastic tensor, calculated separately, gives 54.7 for a very small one. The work of a step is the mean of stress times volume at its two ends, times its logarithmic strain, summed over the components. Up to step 6 that comes to 131.6 meV per atom, against a rise in energy of 132.0.

The stress was at its highest in the last relaxed step, and the next step did not settle, so that stress, 10.45 GPa at a strain of 19.5%, is only a lower bound on this path's strength.

### The pull along [0 0 1]

In Cartesian axes the pull is along (-0.11, 0.00, 0.99). Each step adds a strain of 3% to the last cell. At step 5 the stress fell when the relaxation started from the guess, so that run is set aside, and from that step on the listings are of runs without one.

Step 1:

```
point 1
DAV:  21    -0.146455102984E+03   -0.33197E-06   -0.52001E-06 47376   0.258E-02
   1 F= -.14645510E+03 E0= -.14645510E+03  d E =0.000000E+00  mag=     8.4087
  in kB      -1.61005    -1.64364    -7.83068     0.00000     0.00000     1.06057
  largest force 54.5 meV/Å
point 2
DAV:  11    -0.146457338937E+03   -0.27564E-06   -0.11902E-06 28640   0.185E-02
   1 F= -.14645734E+03 E0= -.14645734E+03  d E =0.000000E+00  mag=     8.3972
  in kB      -2.18232    -1.96668    -6.43475    -0.00000    -0.00000     0.33333
  largest force 25.0 meV/Å
point 3
DAV:  10    -0.146457722676E+03   -0.64568E-06   -0.58959E-07 22336   0.170E-02
   1 F= -.14645772E+03 E0= -.14645772E+03  d E =0.000000E+00  mag=     8.3933
  in kB      -2.11305    -1.76457    -6.49166    -0.00000    -0.00000     0.46496
  largest force 9.2 meV/Å
point 4
DAV:  10    -0.146457735423E+03   -0.53801E-06   -0.45476E-07 22440   0.195E-02
   1 F= -.14645774E+03 E0= -.14645774E+03  d E =0.000000E+00  mag=     8.3917
  in kB      -1.87632    -1.76356    -6.48102    -0.00000     0.00000     0.64467
  largest force 8.1 meV/Å
```

The last point's cell, positions and forces are:

```
  volume of cell :      320.55
      direct lattice vectors                 reciprocal lattice vectors
    -0.000000006  3.351983654 -0.000000001    -0.034091373  0.298330810 -0.004089426
     0.782143293  0.000000000 -6.520313357    -0.000970957 -0.000000000 -0.153483333
   -14.677605462 -1.675991852  0.092852616    -0.068182745 -0.000000000 -0.008178852

 POSITION                                       TOTAL-FORCE (eV/Angst)
 -----------------------------------------------------------------------------------
     -6.83483      1.67599     -4.12640         0.005181      0.000000     -0.006175
    -11.09999      1.67599     -6.29624         0.003869      0.000000      0.000204
     -5.46217      1.67599     -5.00025        -0.002903     -0.000000      0.002180
     -8.46203      1.67599     -4.07894        -0.002779     -0.000000      0.004614
     -9.16441     -0.00000     -2.95108         0.000395      0.000000      0.000415
    -12.46420     -0.00000     -1.02123        -0.003543     -0.000000      0.002135
     -8.98119      1.67599     -6.13660        -0.001177     -0.000000     -0.001092
     -0.92113     -0.00000     -0.33257         0.004652      0.000000     -0.005182
    -12.16456      1.67599     -4.48220        -0.000518     -0.000000     -0.001928
     -3.93163      1.67599     -3.53428         0.002367      0.000000      0.001322
     -0.72419      1.67599     -3.48054         0.000639      0.000000     -0.002904
     -5.40862     -0.00000     -6.34333         0.002580      0.000000      0.000933
     -2.90168     -0.00000     -0.06404        -0.004664     -0.000000      0.006419
    -13.81844     -0.00000     -5.23953        -0.003787     -0.000000      0.000120
     -2.26636     -0.00000     -4.07298        -0.000313     -0.000000     -0.001062
 -----------------------------------------------------------------------------------
    total drift:                               -0.004396     -0.000257      0.009952
```

Step 2:

```
point 1
DAV:  22    -0.146426858518E+03   -0.16931E-06   -0.71856E-07 28608   0.141E-02
   1 F= -.14642686E+03 E0= -.14642686E+03  d E =0.000000E+00  mag=     8.3839
  in kB      -1.50342    -1.43508    -8.53687     0.00000    -0.00000     1.19069
  largest force 51.4 meV/Å
point 2
DAV:  11    -0.146430097467E+03    0.10274E-06   -0.10966E-06 29448   0.191E-02
   1 F= -.14643010E+03 E0= -.14643010E+03  d E =0.000000E+00  mag=     8.3863
  in kB      -1.87871    -1.90069    -8.03972     0.00000    -0.00000     0.59395
  largest force 21.9 meV/Å
point 3
DAV:  11    -0.146432185695E+03   -0.11275E-06   -0.17475E-06 29312   0.178E-02
   1 F= -.14643219E+03 E0= -.14643219E+03  d E =0.000000E+00  mag=     8.3940
  in kB      -2.49139    -2.10509    -7.74494     0.00000    -0.00000     0.50011
  largest force 29.2 meV/Å
point 4
DAV:  14    -0.146434484009E+03   -0.22919E-09   -0.64492E-07 26760   0.155E-02
   1 F= -.14643448E+03 E0= -.14643448E+03  d E =0.000000E+00  mag=     8.4222
  in kB      -3.60380    -2.32526    -6.71300     0.00000    -0.00000     1.33807
  largest force 120.1 meV/Å
point 5
DAV:  11    -0.146436122023E+03    0.50096E-06   -0.73739E-07 23008   0.136E-02
   1 F= -.14643612E+03 E0= -.14643612E+03  d E =0.000000E+00  mag=     8.4246
  in kB      -2.34918    -1.94180    -7.41156     0.00000    -0.00000     0.65976
  largest force 22.9 meV/Å
point 6
DAV:  12    -0.146435970006E+03   -0.11698E-07   -0.48520E-07 22224   0.130E-02
   1 F= -.14643597E+03 E0= -.14643597E+03  d E =0.000000E+00  mag=     8.4288
  in kB      -2.22803    -1.92030    -7.12130     0.00000    -0.00000     0.91112
  largest force 26.6 meV/Å
point 7
DAV:  10    -0.146436219191E+03    0.51293E-06   -0.29998E-06 29328   0.161E-02
   1 F= -.14643622E+03 E0= -.14643622E+03  d E =0.000000E+00  mag=     8.4265
  in kB      -1.78491    -1.85137    -7.01597     0.00000    -0.00000     0.70139
  largest force 9.2 meV/Å
point 8
DAV:  10    -0.146436038429E+03   -0.63165E-06   -0.91011E-07 23920   0.173E-02
   1 F= -.14643604E+03 E0= -.14643604E+03  d E =0.000000E+00  mag=     8.4290
  in kB      -1.88494    -1.84599    -7.12805     0.00000    -0.00000     0.73818
  largest force 9.7 meV/Å
point 9
DAV:   7    -0.146436121311E+03   -0.25975E-06   -0.58807E-06 44240   0.325E-02
   1 F= -.14643612E+03 E0= -.14643612E+03  d E =0.000000E+00  mag=     8.4280
  in kB      -1.65124    -1.80352    -7.15697     0.00000    -0.00000     0.69838
  largest force 20.4 meV/Å
point 10
DAV:   8    -0.146436143802E+03   -0.23640E-06   -0.33721E-07 23104   0.124E-02
   1 F= -.14643614E+03 E0= -.14643614E+03  d E =0.000000E+00  mag=     8.4280
  in kB      -1.87533    -1.84075    -7.11985     0.00000    -0.00000     0.80334
  largest force 4.3 meV/Å
```

The last point's cell, positions and forces are:

```
  volume of cell :      321.54
      direct lattice vectors                 reciprocal lattice vectors
    -0.000000000  3.350468323  0.000000000    -0.034855624  0.298465738 -0.005800254
     1.113268790 -0.000000000 -6.689996165    -0.008780558  0.000000000 -0.150938072
   -14.485110450 -1.675234161  0.842645937    -0.069711248  0.000000000 -0.011600508

 POSITION                                       TOTAL-FORCE (eV/Angst)
 -----------------------------------------------------------------------------------
     -6.42227      1.67523     -3.64015         0.000350      0.000000      0.002908
    -10.65636      1.67523     -5.88267        -0.000601     -0.000000     -0.000377
     -5.12234      1.67523     -4.62311        -0.001994     -0.000000     -0.002191
     -8.05656      1.67523     -3.61239        -0.000135     -0.000000     -0.001491
     -8.77862     -0.00000     -2.49290        -0.000436      0.000000      0.000087
    -12.32702     -0.00000     -0.45189         0.000917      0.000000      0.000020
     -8.54186      1.67523     -5.68074        -0.000924      0.000000      0.000181
     -1.22052      0.00000     -0.51581        -0.002419      0.000000      0.003504
    -11.76579      1.67523     -4.10806        -0.000841      0.000000      0.000588
     -3.44868      1.67523     -3.31990         0.001128      0.000000      0.000999
     -0.28283      1.67523     -3.75894         0.002084      0.000000      0.000254
     -5.17866     -0.00000     -5.96378        -0.000559     -0.000000     -0.000642
     -3.12821     -0.00000      0.10022         0.000456     -0.000000     -0.002664
    -13.39709      0.00000     -4.94258         0.003129     -0.000000     -0.001184
     -1.87705     -0.00000     -4.07515        -0.000155      0.000000      0.000008
 -----------------------------------------------------------------------------------
    total drift:                                0.007073     -0.000253     -0.001482
```

Step 3:

```
point 1
DAV:  21    -0.146392217179E+03   -0.62267E-06   -0.47338E-06 44080   0.192E-02
   1 F= -.14639222E+03 E0= -.14639222E+03  d E =0.000000E+00  mag=     8.4446
  in kB      -1.72595    -1.37977   -10.97227     0.00000    -0.00000     1.97060
  largest force 57.2 meV/Å
point 2
DAV:  10    -0.146394304940E+03   -0.17261E-06   -0.24164E-06 38200   0.335E-02
   1 F= -.14639430E+03 E0= -.14639430E+03  d E =0.000000E+00  mag=     8.4432
  in kB      -1.89204    -2.02082   -10.24143     0.00000    -0.00000     0.89040
  largest force 18.2 meV/Å
point 3
DAV:  10    -0.146394394968E+03   -0.23624E-06   -0.39662E-07 22152   0.134E-02
   1 F= -.14639439E+03 E0= -.14639439E+03  d E =0.000000E+00  mag=     8.4407
  in kB      -2.00767    -1.83734   -10.43253     0.00000    -0.00000     1.01774
  largest force 7.8 meV/Å
```

The last point's cell, positions and forces are:

```
  volume of cell :      329.58
      direct lattice vectors                 reciprocal lattice vectors
     0.000000000  3.347642181  0.000000000    -0.034995524  0.298717708 -0.005885974
     1.158953060 -0.000000000 -6.890647343    -0.009863483  0.000000000 -0.146783207
   -14.450866729 -1.673821090  0.971063946    -0.069991048  0.000000000 -0.011771948

 POSITION                                       TOTAL-FORCE (eV/Angst)
 -----------------------------------------------------------------------------------
     -6.36118      1.67382     -3.71805        -0.005028     -0.000000     -0.002353
    -10.60202      1.67382     -5.95229        -0.003699      0.000000      0.001196
     -5.07132      1.67382     -4.71369         0.004085      0.000000      0.000083
     -7.99596      1.67382     -3.68158        -0.000084     -0.000000     -0.001800
     -8.71151     -0.00000     -2.55612        -0.000186     -0.000000     -0.000615
    -12.32035     -0.00000     -0.32132        -0.000252      0.000000      0.000451
     -8.48765      1.67382     -5.74946         0.001349      0.000000      0.001005
     -1.23776     -0.00000     -0.48277        -0.001421      0.000000      0.001206
    -11.69861      1.67382     -4.16864         0.005909      0.000000      0.005017
     -3.38170      1.67382     -3.42976        -0.003789     -0.000000     -0.000039
     -0.22820      1.67382     -3.89792         0.000271     -0.000000     -0.003449
     -5.13696      0.00000     -6.05452        -0.000168     -0.000000     -0.001236
     -3.14174      0.00000      0.15007         0.002184      0.000000      0.002191
    -13.33909     -0.00000     -4.98019         0.004382      0.000000      0.003934
     -1.82411     -0.00000     -4.21635        -0.003552     -0.000000     -0.005592
 -----------------------------------------------------------------------------------
    total drift:                                0.002047      0.000145      0.001566
```

Step 4:

```
point 1
DAV:  21    -0.146334526684E+03    0.14153E-06   -0.56082E-06 47368   0.260E-02
   1 F= -.14633453E+03 E0= -.14633453E+03  d E =0.000000E+00  mag=     8.4592
  in kB      -1.40004    -1.79244   -11.92767    -0.00000     0.00000     1.55847
  largest force 44.7 meV/Å
point 2
DAV:  10    -0.146336240423E+03    0.51164E-06   -0.53457E-07 25480   0.248E-02
   1 F= -.14633624E+03 E0= -.14633624E+03  d E =0.000000E+00  mag=     8.4541
  in kB      -2.10207    -1.60574   -10.93077    -0.00000     0.00000     1.29527
  largest force 17.0 meV/Å
point 3
DAV:  10    -0.146336631389E+03    0.27006E-06   -0.40524E-07 21896   0.133E-02
   1 F= -.14633663E+03 E0= -.14633663E+03  d E =0.000000E+00  mag=     8.4538
  in kB      -2.15761    -1.63538   -11.21439    -0.00000     0.00000     1.22016
  largest force 12.5 meV/Å
point 4
DAV:   8    -0.146337165911E+03   -0.44526E-06   -0.71496E-06 50832   0.273E-02
   1 F= -.14633717E+03 E0= -.14633717E+03  d E =0.000000E+00  mag=     8.4515
  in kB      -1.81372    -1.58856   -11.45452    -0.00000     0.00000     1.17673
  largest force 14.7 meV/Å
point 5
DAV:  10    -0.146337479085E+03   -0.22486E-06   -0.49258E-07 24200   0.141E-02
   1 F= -.14633748E+03 E0= -.14633748E+03  d E =0.000000E+00  mag=     8.4499
  in kB      -1.78353    -1.68909   -11.70403    -0.00000     0.00000     1.15595
  largest force 8.8 meV/Å
```

The last point's cell, positions and forces are:

```
  volume of cell :      337.92
      direct lattice vectors                 reciprocal lattice vectors
    -0.000000000  3.345770853 -0.000000000    -0.035124886  0.298884784 -0.006100033
     1.232211001  0.000000000 -7.095251464    -0.011417451 -0.000000000 -0.142922166
   -14.435188545 -1.672885426  1.153166531    -0.070249772 -0.000000000 -0.012200067

 POSITION                                       TOTAL-FORCE (eV/Angst)
 -----------------------------------------------------------------------------------
     -6.28023      1.67289     -3.79396         0.004823      0.000000     -0.000447
    -10.55377      1.67289     -5.96138         0.002644     -0.000000      0.000057
     -5.00422      1.67289     -4.80673        -0.003108     -0.000000      0.000772
     -7.91395      1.67289     -3.72997        -0.000360      0.000000     -0.000534
     -8.61020     -0.00000     -2.59190        -0.003711     -0.000000      0.001216
    -12.36417      0.00000     -0.11878         0.003183      0.000000     -0.000094
     -8.43660      1.67289     -5.79013        -0.002684      0.000000     -0.000847
     -1.26030      0.00000     -0.42993         0.000562      0.000000     -0.002161
    -11.61986      1.67289     -4.15941         0.000421      0.000000     -0.000297
     -3.29845      1.67289     -3.54431         0.000109      0.000000     -0.001187
     -0.15658      1.67289     -4.03507        -0.000520      0.000000     -0.001803
     -5.08398      0.00000     -6.14720        -0.000181      0.000000     -0.000080
     -3.16192     -0.00000      0.21206        -0.003104     -0.000000      0.008195
    -13.27091      0.00000     -4.95155        -0.001077     -0.000000      0.000392
     -1.75374     -0.00000     -4.35619         0.003001      0.000000     -0.003183
 -----------------------------------------------------------------------------------
    total drift:                               -0.002250     -0.000025      0.005150
```

Step 5:

```
point 1
DAV:  22    -0.146162379913E+03   -0.53670E-06   -0.11131E-06 31464   0.141E-02
   1 F= -.14616238E+03 E0= -.14616238E+03  d E =0.000000E+00  mag=     8.4980
  in kB     -14.53724   -10.53724   -45.41465     0.00000    -0.00000     6.00794
  largest force 807.0 meV/Å
point 2
DAV:  16    -0.146262462051E+03   -0.64904E-06   -0.33961E-07 22504   0.144E-02
   1 F= -.14626246E+03 E0= -.14626246E+03  d E =0.000000E+00  mag=     8.4186
  in kB      -1.13399    -1.55898    -4.40053    -0.00000     0.00000    -0.00252
  largest force 273.9 meV/Å
point 3
DAV:  14    -0.146267517256E+03    0.40629E-06   -0.42713E-07 22752   0.142E-02
   1 F= -.14626752E+03 E0= -.14626752E+03  d E =0.000000E+00  mag=     8.4657
  in kB       0.31486    -0.31272   -10.32028    -0.00000     0.00000     0.45563
  largest force 206.5 meV/Å
point 4
DAV:  11    -0.146274062532E+03   -0.66859E-07   -0.44561E-07 24256   0.167E-02
   1 F= -.14627406E+03 E0= -.14627406E+03  d E =0.000000E+00  mag=     8.4553
  in kB      -2.17931    -1.83540   -13.06531     0.00000     0.00000     1.62508
  largest force 48.9 meV/Å
point 5
DAV:   8    -0.146274531286E+03   -0.45077E-06   -0.18735E-06 33976   0.300E-02
   1 F= -.14627453E+03 E0= -.14627453E+03  d E =0.000000E+00  mag=     8.4504
  in kB      -1.89750    -1.77079   -11.22861    -0.00000     0.00000     1.03220
  largest force 25.2 meV/Å
point 6
DAV:   9    -0.146274525063E+03   -0.71728E-06   -0.27926E-06 34912   0.221E-02
   1 F= -.14627453E+03 E0= -.14627453E+03  d E =0.000000E+00  mag=     8.4516
  in kB      -1.64806    -1.55774   -11.12934    -0.00000     0.00000     1.22957
  largest force 8.0 meV/Å
```

The last point's cell, positions and forces are:

```
  volume of cell :      346.24
      direct lattice vectors                 reciprocal lattice vectors
     0.000000006  3.345131180  0.000000001    -0.035294656  0.298941939 -0.006422136
     1.329457409 -0.000000000 -7.306407429    -0.013369964  0.000000000 -0.139298938
   -14.418256254 -1.672565565  1.383869640    -0.070589313  0.000000000 -0.012844272

 POSITION                                       TOTAL-FORCE (eV/Angst)
 -----------------------------------------------------------------------------------
     -6.17616      1.67257     -3.85385        -0.002708      0.000000      0.003764
    -10.48751      1.67257     -5.94041         0.001997     -0.000000     -0.003639
     -4.91511      1.67257     -4.88418         0.001603     -0.000000     -0.001358
     -7.80816      1.67257     -3.75936         0.002057     -0.000000      0.004608
     -8.48467      0.00000     -2.60962        -0.000324     -0.000000      0.003665
    -12.41811      0.00000      0.12401         0.000428     -0.000000     -0.000951
     -8.36788      1.67257     -5.80895        -0.002057      0.000000     -0.007588
     -1.30245      0.00000     -0.36414         0.000273     -0.000000      0.000778
    -11.52064      1.67257     -4.11951        -0.002051      0.000000      0.007680
     -3.19083      1.67257     -3.64727         0.000420     -0.000000      0.001559
     -0.05556      1.67257     -4.17518        -0.002421      0.000000     -0.003704
     -5.01306      0.00000     -6.22319        -0.001006      0.000000     -0.002780
     -3.19630      0.00000      0.30161        -0.000799      0.000000     -0.001406
    -13.18383      0.00000     -4.88357         0.004359     -0.000000      0.000778
     -1.65688      0.00000     -4.48151         0.000229      0.000000     -0.001407
 -----------------------------------------------------------------------------------
    total drift:                                0.001413     -0.000006     -0.008998
```

The table follows the longest of each kind of bond that the unstrained crystal has, which are the contacts within 1.2 times an atom's nearest distance and under 1 Å longer than the sum of the covalent radii, or else under 1.1 times that sum, counting only a cation's distances to anions. Together, the steps are:

| strain (%) | stress (GPa) | energy (meV/atom) | volume (Å³/atom) | space group | cell's moment (μB) | largest atom's moment (μB) | longest Mn–S (Å) | longest Si–O (Å) | longest Si–S (Å) |
| --- | --- | --- | --- | --- | --- | --- | --- | --- | --- |
| 0.00 | -0.029 | 0.00 | 20.949 | Cm | 8.41 | 4.11 | 2.518 | 1.626 | 2.167 |
| 3.00 | 0.426 | 0.94 | 21.370 | Cm | 8.39 | 4.10 | 2.516 | 1.628 | 2.168 |
| 6.21 | 0.493 | 2.38 | 21.436 | Cm | 8.43 | 4.13 | 2.518 | 1.635 | 2.169 |
| 9.41 | 0.831 | 5.16 | 21.972 | Cm | 8.44 | 4.13 | 2.529 | 1.635 | 2.168 |
| 12.73 | 0.965 | 8.96 | 22.528 | Cm | 8.45 | 4.13 | 2.533 | 1.635 | 2.168 |
| 16.18 | 0.914 | 13.16 | 23.083 | Cm | 8.45 | 4.13 | 2.532 | 1.635 | 2.168 |

In the relaxed steps the other five stresses stay within 0.015 GPa of the unstrained cell's. The first step's rise in stress over its strain is 15.1 GPa, where the elastic tensor, calculated separately, gives 21.4 for a very small one. The work of a step is the mean of stress times volume at its two ends, times its logarithmic strain, summed over the components. Up to step 4 that comes to 9.5 meV per atom, against a rise in energy of 9.0.

The highest stress is 0.96 GPa, at step 4, so the peak lies at a strain between 9.4 and 16.2%. The curve doesn't bend steadily downwards before it, so the steps set no upper limit, and the strength is at least that. At step 5 the bond that has stretched most in proportion, which need not be the longest, is Mn–S, from 2.43 Å at rest to 2.46.

### The pull along [0 1 0]

In Cartesian axes the pull is along (0.00, 1.00, 0.00). Each step adds a strain of 3% to the last cell.

Step 1:

```
point 1
DAV:  22    -0.146356941215E+03    0.42695E-06   -0.23587E-06 35176   0.204E-02
   1 F= -.14635694E+03 E0= -.14635694E+03  d E =0.000000E+00  mag=     8.2886
  in kB      -0.81597   -38.62664    -0.36962     0.00000     0.00000    -1.27547
  largest force 71.1 meV/Å
point 2
DAV:  14    -0.146359492822E+03   -0.77202E-07   -0.41846E-07 22168   0.133E-02
   1 F= -.14635949E+03 E0= -.14635949E+03  d E =0.000000E+00  mag=     8.2251
  in kB      -2.77235   -39.09450    -3.37689     0.00000     0.00000     0.51713
  largest force 47.3 meV/Å
point 3
DAV:  11    -0.146361096455E+03    0.59242E-06   -0.59502E-07 23984   0.137E-02
   1 F= -.14636110E+03 E0= -.14636110E+03  d E =0.000000E+00  mag=     8.2083
  in kB      -2.28551   -38.66684    -2.52320     0.00000     0.00000     0.02982
  largest force 14.2 meV/Å
point 4
DAV:  10    -0.146361397534E+03   -0.29772E-06   -0.23952E-06 29960   0.127E-02
   1 F= -.14636140E+03 E0= -.14636140E+03  d E =0.000000E+00  mag=     8.1736
  in kB      -1.94188   -38.09430    -1.94139     0.00000     0.00000    -0.08083
  largest force 9.3 meV/Å
point 5
DAV:  10    -0.146361585148E+03   -0.45011E-06   -0.54881E-07 22824   0.152E-02
   1 F= -.14636159E+03 E0= -.14636159E+03  d E =0.000000E+00  mag=     8.1467
  in kB      -1.73337   -37.70709    -1.69641     0.00000     0.00000    -0.04227
  largest force 8.0 meV/Å
point 6
DAV:  11    -0.146361607041E+03   -0.46733E-06   -0.35138E-07 22376   0.197E-02
   1 F= -.14636161E+03 E0= -.14636161E+03  d E =0.000000E+00  mag=     8.1128
  in kB      -1.74371   -37.32944    -1.66961     0.00000     0.00000     0.11536
  largest force 9.1 meV/Å
```

The last point's cell, positions and forces are:

```
  volume of cell :      318.65
      direct lattice vectors                 reciprocal lattice vectors
    -0.000000006  3.456055500 -0.000000001    -0.034054489  0.289347205 -0.003856109
     0.711065455  0.000000000 -6.279638543     0.000657064 -0.000000000 -0.159170433
   -14.675492635 -1.728027775 -0.060581218    -0.068108977 -0.000000000 -0.007712218

 POSITION                                       TOTAL-FORCE (eV/Angst)
 -----------------------------------------------------------------------------------
     -6.88621      1.72803     -4.08073         0.002061      0.000000     -0.001157
    -11.17866      1.72803     -6.19216         0.003941      0.000000     -0.003449
     -5.49600      1.72803     -4.92550        -0.003185     -0.000000      0.007617
     -8.51099      1.72803     -4.02904         0.004512      0.000000     -0.001750
     -9.19193     -0.00000     -2.92513        -0.001062     -0.000000     -0.000095
    -12.48531     -0.00000     -1.12088         0.000034     -0.000000     -0.000669
     -9.05654      1.72803     -6.07820        -0.000403     -0.000000     -0.000416
     -0.86267     -0.00000     -0.29001         0.001995      0.000000     -0.008853
    -12.24599      1.72803     -4.38247        -0.002035     -0.000000      0.002121
     -3.98835      1.72803     -3.43396        -0.001232     -0.000000     -0.007941
     -0.83330      1.72803     -3.30507         0.001019      0.000000      0.004925
     -5.43031     -0.00000     -6.23949        -0.000834     -0.000000      0.000329
     -2.85406     -0.00000     -0.11196        -0.003928     -0.000000     -0.004882
    -13.86233     -0.00000     -5.16788         0.003973      0.000000      0.007383
     -2.33751     -0.00000     -3.90790        -0.004855     -0.000000      0.006836
 -----------------------------------------------------------------------------------
    total drift:                                0.001864      0.000145      0.005569
```

Step 2:

```
point 1
DAV:  22    -0.146047518219E+03    0.30993E-06   -0.80566E-07 28576   0.140E-02
   1 F= -.14604752E+03 E0= -.14604752E+03  d E =0.000000E+00  mag=     7.9999
  in kB       0.34336   -66.90568     0.83515    -0.00000    -0.00000    -1.46842
  largest force 139.8 meV/Å
point 2
DAV:  16    -0.146038142715E+03   -0.30292E-06   -0.41304E-07 23312   0.136E-02
   1 F= -.14603814E+03 E0= -.14603814E+03  d E =0.000000E+00  mag=     8.0000
  in kB      -4.31542   -71.19612    -5.52641     0.00000    -0.00000     2.94380
  largest force 255.7 meV/Å
point 3
DAV:  11    -0.146057051420E+03   -0.50122E-06   -0.70364E-06 51120   0.289E-02
   1 F= -.14605705E+03 E0= -.14605705E+03  d E =0.000000E+00  mag=     8.0000
  in kB      -1.72330   -68.82430    -1.66554    -0.00000    -0.00000    -0.16644
  largest force 25.8 meV/Å
point 4
DAV:  12    -0.146058429551E+03   -0.74538E-06   -0.63063E-07 23448   0.145E-02
   1 F= -.14605843E+03 E0= -.14605843E+03  d E =0.000000E+00  mag=     8.0000
  in kB      -1.62902   -69.15142    -1.75717     0.00000    -0.00000     0.18414
  largest force 20.1 meV/Å
point 5
DAV:  10    -0.146058616589E+03   -0.26095E-07   -0.59195E-07 21904   0.170E-02
   1 F= -.14605862E+03 E0= -.14605862E+03  d E =0.000000E+00  mag=     8.0000
  in kB      -1.78939   -69.17691    -1.96058     0.00000    -0.00000     0.12502
  largest force 9.6 meV/Å
```

The last point's cell, positions and forces are:

```
  volume of cell :      323.54
      direct lattice vectors                 reciprocal lattice vectors
    -0.000000000  3.559737200  0.000000000    -0.034156281  0.280919614 -0.003863146
     0.702240303 -0.000000000 -6.208907068     0.000824486  0.000000000 -0.160965690
   -14.630120370 -1.779868600 -0.074937282    -0.068312563  0.000000000 -0.007726293

 POSITION                                       TOTAL-FORCE (eV/Angst)
 -----------------------------------------------------------------------------------
     -6.86968      1.77987     -4.02453         0.006005     -0.000000     -0.007447
    -11.15534      1.77987     -6.13912         0.000305      0.000000      0.001076
     -5.47787      1.77987     -4.86708         0.000227      0.000000      0.002403
     -8.49401      1.77987     -3.99635        -0.003434      0.000000      0.002852
     -9.17075     -0.00000     -2.92225         0.001175      0.000000      0.000649
    -12.46104      0.00000     -1.10795        -0.001259      0.000000      0.000568
     -9.03171      1.77987     -6.04914        -0.002538     -0.000000     -0.001236
     -0.85369      0.00000     -0.28460         0.004027     -0.000000     -0.000998
    -12.23257      1.77987     -4.33908         0.003170      0.000000      0.003172
     -3.95366      1.77987     -3.39450         0.002089      0.000000      0.000499
     -0.83870      1.77987     -3.27466         0.001379      0.000000      0.000785
     -5.42726     -0.00000     -6.15429        -0.000523     -0.000000     -0.003705
     -2.84579     -0.00000     -0.12126        -0.006977     -0.000000     -0.000461
    -13.81339      0.00000     -5.14740        -0.003372     -0.000000     -0.000428
     -2.32820     -0.00000     -3.84953        -0.000273      0.000000      0.002273
 -----------------------------------------------------------------------------------
    total drift:                               -0.003850     -0.000054      0.000840
```

Step 3:

```
point 1
DAV:  22    -0.145536112563E+03   -0.29563E-06   -0.19696E-06 32352   0.197E-02
   1 F= -.14553611E+03 E0= -.14553611E+03  d E =0.000000E+00  mag=     7.9999
  in kB       4.84482   -86.66886     0.37607     0.00000     0.00000    -2.92418
  largest force 288.0 meV/Å
point 2
DAV:  15    -0.145565548185E+03   -0.25067E-06   -0.67274E-07 25048   0.182E-02
   1 F= -.14556555E+03 E0= -.14556555E+03  d E =0.000000E+00  mag=     8.0000
  in kB      -5.17050   -94.59252    -2.46420     0.00000     0.00000     0.57191
  largest force 142.5 meV/Å
point 3
DAV:  11    -0.145573365574E+03    0.27306E-06   -0.73643E-07 23896   0.211E-02
   1 F= -.14557337E+03 E0= -.14557337E+03  d E =0.000000E+00  mag=     8.0000
  in kB      -2.72690   -94.09950    -1.96190     0.00000     0.00000    -0.03330
  largest force 49.3 meV/Å
point 4
DAV:  11    -0.145574700187E+03   -0.34599E-06   -0.53867E-07 22976   0.151E-02
   1 F= -.14557470E+03 E0= -.14557470E+03  d E =0.000000E+00  mag=     8.0000
  in kB      -1.66603   -94.42076    -1.84330     0.00000     0.00000     0.05279
  largest force 26.8 meV/Å
point 5
DAV:  10    -0.145574923249E+03    0.47989E-06   -0.12066E-06 27472   0.144E-02
   1 F= -.14557492E+03 E0= -.14557492E+03  d E =0.000000E+00  mag=     8.0000
  in kB      -1.67931   -94.62306    -1.95454     0.00000     0.00000     0.11245
  largest force 8.8 meV/Å
```

The last point's cell, positions and forces are:

```
  volume of cell :      326.86
      direct lattice vectors                 reciprocal lattice vectors
    -0.000000006  3.666529300 -0.000000001    -0.034082265  0.272737490 -0.003534528
     0.630185542  0.000000000 -6.076666508     0.002719406 -0.000000000 -0.164281892
   -14.645245535 -1.833264675 -0.242427013    -0.068164529 -0.000000000 -0.007069057

 POSITION                                       TOTAL-FORCE (eV/Angst)
 -----------------------------------------------------------------------------------
     -6.94664      1.83326     -4.02889        -0.002574     -0.000000     -0.000342
    -11.23179      1.83326     -6.11281         0.000373      0.000000      0.002274
     -5.53132      1.83326     -4.83348         0.000553      0.000000      0.002564
     -8.56706      1.83326     -4.02227         0.000478      0.000000      0.001060
     -9.24411     -0.00000     -2.98262         0.006106      0.000000      0.001638
    -12.49266     -0.00000     -1.17632         0.000949      0.000000     -0.003898
     -9.10951      1.83326     -6.07528        -0.000633     -0.000000     -0.001575
     -0.80640     -0.00000     -0.31132        -0.000485     -0.000000     -0.001422
    -12.32899      1.83326     -4.33425        -0.001186     -0.000000     -0.002202
     -4.01870      1.83326     -3.35978        -0.001929     -0.000000     -0.002537
     -0.91270      1.83326     -3.24191         0.008428      0.000000     -0.000192
     -5.47435     -0.00000     -6.09578        -0.001378     -0.000000     -0.003557
     -2.79563     -0.00000     -0.19250        -0.006808     -0.000000      0.002449
    -13.85184     -0.00000     -5.22330        -0.000829      0.000000      0.008716
     -2.39640     -0.00000     -3.78053        -0.001064     -0.000000     -0.002977
 -----------------------------------------------------------------------------------
    total drift:                                0.007831      0.000438     -0.002010
```

Step 4:

```
point 1
DAV:  24    -0.144962453410E+03   -0.56252E-06   -0.68324E-07 24240   0.153E-02
   1 F= -.14496245E+03 E0= -.14496245E+03  d E =0.000000E+00  mag=     8.0000
  in kB       3.51710  -106.96152    -2.83904     0.00000     0.00000    -0.55099
  largest force 214.1 meV/Å
point 2
DAV:  12    -0.144976863203E+03    0.48823E-06   -0.13245E-06 31160   0.157E-02
   1 F= -.14497686E+03 E0= -.14497686E+03  d E =0.000000E+00  mag=     8.0000
  in kB      -3.24039  -109.03090    -2.37961     0.00000     0.00000     0.57327
  largest force 60.3 meV/Å
point 3
DAV:  10    -0.144978408187E+03   -0.68538E-07   -0.21969E-06 31008   0.207E-02
   1 F= -.14497841E+03 E0= -.14497841E+03  d E =0.000000E+00  mag=     8.0000
  in kB      -1.92103  -108.31875    -2.04512     0.00000     0.00000     0.18865
  largest force 9.5 meV/Å
```

The last point's cell, positions and forces are:

```
  volume of cell :      326.17
      direct lattice vectors                 reciprocal lattice vectors
     0.000000000  3.776525200  0.000000000    -0.033891565  0.264793679 -0.003003411
     0.518801969 -0.000000000 -5.854347435     0.005846633  0.000000000 -0.170295113
   -14.708184178 -1.888262600 -0.504966679    -0.067783130  0.000000000 -0.006006822

 POSITION                                       TOTAL-FORCE (eV/Angst)
 -----------------------------------------------------------------------------------
     -7.08115      1.88826     -4.04505         0.005139      0.000000      0.007925
    -11.38986      1.88826     -6.00595         0.004450      0.000000     -0.003091
     -5.63381      1.88826     -4.80000         0.002527     -0.000000     -0.006010
     -8.69189      1.88826     -4.03716        -0.004408      0.000000     -0.000850
     -9.36668      0.00000     -3.03276        -0.001929      0.000000      0.002579
    -12.60153     -0.00000     -1.24193        -0.005094      0.000000      0.004966
     -9.27794      1.88826     -6.08141        -0.005427     -0.000000     -0.003465
     -0.74998     -0.00000     -0.34500        -0.003328     -0.000000     -0.000618
    -12.51246      1.88826     -4.26843        -0.005719      0.000000     -0.000414
     -4.13215      1.88826     -3.34085        -0.000023      0.000000      0.000189
     -0.96420      1.88826     -3.18682        -0.002994      0.000000     -0.003326
     -5.58060      0.00000     -6.04125         0.000769      0.000000     -0.001076
     -2.73863      0.00000     -0.35745         0.002906     -0.000000     -0.005732
    -13.96409      0.00000     -5.31147         0.009267     -0.000000      0.002092
     -2.48993     -0.00000     -3.69774         0.003863      0.000000      0.006829
 -----------------------------------------------------------------------------------
    total drift:                                0.008598      0.000079      0.000152
```

Step 5:

```
point 1
DAV:  25    -0.144286968614E+03   -0.60273E-06   -0.34591E-07 23736   0.104E-02
   1 F= -.14428697E+03 E0= -.14428697E+03  d E =0.000000E+00  mag=     7.9892
  in kB      -2.46631  -124.24628    -1.88415     0.00000    -0.00000     0.14842
  largest force 107.2 meV/Å
point 2
DAV:  11    -0.144289551663E+03    0.47483E-06   -0.74798E-07 25960   0.132E-02
   1 F= -.14428955E+03 E0= -.14428955E+03  d E =0.000000E+00  mag=     7.9877
  in kB      -1.93859  -123.87247    -2.04374     0.00000    -0.00000     0.44931
  largest force 24.7 meV/Å
point 3
DAV:  10    -0.144289838930E+03    0.37335E-06   -0.42442E-07 23072   0.110E-02
   1 F= -.14428984E+03 E0= -.14428984E+03  d E =0.000000E+00  mag=     7.9871
  in kB      -1.53376  -123.78719    -1.85882     0.00000    -0.00000     0.27376
  largest force 14.1 meV/Å
point 4
DAV:   8    -0.144289865475E+03   -0.17177E-06   -0.13646E-06 25632   0.160E-02
   1 F= -.14428987E+03 E0= -.14428987E+03  d E =0.000000E+00  mag=     7.9869
  in kB      -1.64021  -123.71955    -1.82188     0.00000    -0.00000     0.19655
  largest force 11.5 meV/Å
point 5
DAV:   7    -0.144289941955E+03    0.14822E-06   -0.53586E-07 23472   0.164E-02
   1 F= -.14428994E+03 E0= -.14428994E+03  d E =0.000000E+00  mag=     7.9870
  in kB      -1.76419  -123.73266    -1.82589     0.00000    -0.00000     0.17283
  largest force 9.8 meV/Å
```

The last point's cell, positions and forces are:

```
  volume of cell :      327.83
      direct lattice vectors                 reciprocal lattice vectors
     0.000000000  3.889821000  0.000000000    -0.033941663  0.257081238 -0.002850001
     0.480393997 -0.000000000 -5.721180986     0.006978803  0.000000000 -0.174203093
   -14.681770597 -1.944910500 -0.588170856    -0.067883326  0.000000000 -0.005700002

 POSITION                                       TOTAL-FORCE (eV/Angst)
 -----------------------------------------------------------------------------------
     -7.10872      1.94491     -4.00112        -0.001602     -0.000000     -0.006181
    -11.40321      1.94491     -5.96097         0.004366      0.000000      0.001865
     -5.65225      1.94491     -4.73697        -0.000584      0.000000      0.002694
     -8.71863      1.94491     -4.01418         0.001946      0.000000      0.001074
     -9.39110     -0.00000     -3.05136        -0.007625     -0.000000     -0.006089
    -12.59139      0.00000     -1.27386        -0.000434     -0.000000     -0.000384
     -9.29791      1.94491     -6.06408        -0.000167      0.000000      0.000147
     -0.71665     -0.00000     -0.31157        -0.000757     -0.000000     -0.000777
    -12.54269      1.94491     -4.23469         0.000015     -0.000000     -0.000123
     -4.14323      1.94491     -3.29357         0.000191      0.000000      0.000856
     -0.97909      1.94491     -3.10960        -0.002986      0.000000      0.004374
     -5.59953     -0.00000     -5.95358         0.004096      0.000000      0.004025
     -2.70087     -0.00000     -0.39655         0.001583     -0.000000     -0.001849
    -13.95419     -0.00000     -5.27193         0.001894     -0.000000     -0.001891
     -2.51556     -0.00000     -3.56976         0.000066      0.000000      0.002260
 -----------------------------------------------------------------------------------
    total drift:                                0.007810     -0.000735     -0.007439
```

Step 6:

```
point 1
DAV:  26    -0.143474986425E+03    0.47034E-06   -0.21496E-07 22120   0.103E-02
   1 F= -.14347499E+03 E0= -.14347499E+03  d E =0.000000E+00  mag=     7.9707
  in kB      -7.71571  -144.73918   -10.65476     0.00000    -0.00000     1.02494
  largest force 269.2 meV/Å
point 2
DAV:  13    -0.143504005338E+03    0.52898E-06   -0.10038E-06 24640   0.153E-02
   1 F= -.14350401E+03 E0= -.14350401E+03  d E =0.000000E+00  mag=     7.9451
  in kB      -1.30808  -138.42883    -2.88741     0.00000    -0.00000     0.57703
  largest force 56.8 meV/Å
point 3
DAV:  13    -0.143506641144E+03   -0.34565E-06   -0.52161E-07 23224   0.145E-02
   1 F= -.14350664E+03 E0= -.14350664E+03  d E =0.000000E+00  mag=     7.9470
  in kB      -1.73681  -138.04813    -1.15448     0.00000    -0.00000     0.23769
  largest force 28.3 meV/Å
point 4
DAV:  14    -0.143507385518E+03   -0.12729E-06   -0.18470E-07 21856   0.895E-03
   1 F= -.14350739E+03 E0= -.14350739E+03  d E =0.000000E+00  mag=     7.9458
  in kB      -1.96360  -137.88847    -1.66482     0.00000    -0.00000     0.22203
  largest force 13.2 meV/Å
point 5
DAV:  12    -0.143507594006E+03   -0.22572E-06   -0.30960E-07 22280   0.129E-02
   1 F= -.14350759E+03 E0= -.14350759E+03  d E =0.000000E+00  mag=     7.9458
  in kB      -2.24947  -137.94347    -2.05559     0.00000    -0.00000     0.13745
  largest force 11.9 meV/Å
point 6
DAV:   9    -0.143507741261E+03   -0.30057E-06   -0.58839E-07 23056   0.166E-02
   1 F= -.14350774E+03 E0= -.14350774E+03  d E =0.000000E+00  mag=     7.9445
  in kB      -1.78085  -137.83812    -1.99158     0.00000    -0.00000     0.13701
  largest force 6.0 meV/Å
```

The last point's cell, positions and forces are:

```
  volume of cell :      329.47
      direct lattice vectors                 reciprocal lattice vectors
    -0.000000000  4.006515600  0.000000000    -0.034081331  0.249593437 -0.002675764
     0.440080316 -0.000000000 -5.605324590     0.008200278  0.000000000 -0.177757988
   -14.617844809 -2.003257800 -0.674345997    -0.068162662  0.000000000 -0.005351527

 POSITION                                       TOTAL-FORCE (eV/Angst)
 -----------------------------------------------------------------------------------
     -7.12094      2.00326     -3.98536        -0.005707     -0.000000     -0.001915
    -11.38499      2.00326     -5.96906        -0.000668      0.000000      0.000525
     -5.64662      2.00326     -4.67836         0.002913      0.000000      0.000875
     -8.73062      2.00326     -4.03723         0.004531      0.000000      0.003094
     -9.40908     -0.00000     -3.12498         0.000819     -0.000000     -0.000556
    -12.54142     -0.00000     -1.33036         0.001916     -0.000000     -0.002101
     -9.72341      2.00326     -0.49155         0.000411     -0.000000     -0.001229
     -0.69406     -0.00000     -0.26605         0.003948     -0.000000      0.000016
    -12.52797      2.00326     -4.24095         0.001667     -0.000000     -0.000481
     -4.14436      2.00326     -3.23067        -0.004847      0.000000      0.002752
     -0.99893      2.00326     -3.00358        -0.003274      0.000000      0.003958
     -5.57487      0.00000     -5.86765        -0.002179     -0.000000     -0.000227
     -2.67594      0.00000     -0.39373        -0.000293     -0.000000     -0.001562
    -13.91499     -0.00000     -5.23754        -0.001447     -0.000000     -0.003419
     -2.53887     -0.00000     -3.40811         0.002208      0.000000      0.000271
 -----------------------------------------------------------------------------------
    total drift:                               -0.006137     -0.000381      0.001260
```

Step 7:

```
point 1
DAV:  25    -0.142610512797E+03    0.55886E-06   -0.40058E-07 22176   0.156E-02
   1 F= -.14261051E+03 E0= -.14261051E+03  d E =0.000000E+00  mag=     7.9299
  in kB      -7.36284  -155.92911   -10.20906    -0.00000    -0.00000     0.84852
  largest force 241.4 meV/Å
point 2
DAV:  15    -0.142636491658E+03   -0.17756E-06   -0.40483E-07 22384   0.152E-02
   1 F= -.14263649E+03 E0= -.14263649E+03  d E =0.000000E+00  mag=     7.9237
  in kB      -1.26878  -150.15907    -2.97383    -0.00000    -0.00000     0.44532
  largest force 113.5 meV/Å
point 3
DAV:  12    -0.142623455692E+03   -0.18180E-06   -0.37608E-06 40432   0.204E-02
   1 F= -.14262346E+03 E0= -.14262346E+03  d E =0.000000E+00  mag=     7.9032
  in kB       0.78620  -148.34132     2.42369    -0.00000    -0.00000    -0.34007
  largest force 294.3 meV/Å
point 4
DAV:  11    -0.142640650232E+03    0.25911E-06   -0.50560E-06 42576   0.241E-02
   1 F= -.14264065E+03 E0= -.14264065E+03  d E =0.000000E+00  mag=     7.9199
  in kB      -1.80597  -150.02822    -2.09047    -0.00000    -0.00000     0.31183
  largest force 42.6 meV/Å
point 5
DAV:  10    -0.142641770203E+03   -0.71386E-06   -0.26708E-06 29728   0.168E-02
   1 F= -.14264177E+03 E0= -.14264177E+03  d E =0.000000E+00  mag=     7.9147
  in kB      -2.09587  -149.76097    -1.98949    -0.00000    -0.00000     0.15380
  largest force 23.8 meV/Å
point 6
DAV:  10    -0.142641844942E+03   -0.37218E-06   -0.76004E-07 23056   0.166E-02
   1 F= -.14264184E+03 E0= -.14264184E+03  d E =0.000000E+00  mag=     7.9167
  in kB      -1.83079  -149.88127    -1.83571    -0.00000    -0.00000     0.13293
  largest force 7.1 meV/Å
```

The last point's cell, positions and forces are:

```
  volume of cell :      330.66
      direct lattice vectors                 reciprocal lattice vectors
     0.000000007  4.126711100  0.000000001    -0.034246240  0.242323724 -0.002536846
     0.406539388  0.000000000 -5.488092721     0.009260393  0.000000000 -0.181526686
   -14.545177480 -2.063355525 -0.742006942    -0.068492481  0.000000000 -0.005073692

 POSITION                                       TOTAL-FORCE (eV/Angst)
 -----------------------------------------------------------------------------------
     -7.12492      2.06336     -3.93745        -0.005221      0.000000     -0.004826
    -11.34798      2.06336     -5.96562         0.000393     -0.000000     -0.001515
     -5.64021      2.06336     -4.60037        -0.000691      0.000000      0.001235
     -8.73470      2.06336     -4.03018         0.004400     -0.000000      0.003741
     -9.41379      0.00000     -3.17370         0.002157     -0.000000     -0.003646
    -12.46712      0.00000     -1.37746         0.004364     -0.000000      0.000852
     -9.65574      2.06336     -0.61674         0.000670     -0.000000      0.001224
     -0.67502      0.00000     -0.24013         0.001115     -0.000000      0.001468
    -12.49721      2.06336     -4.23740        -0.002350      0.000000     -0.000953
     -4.13485      2.06336     -3.15675         0.000804     -0.000000      0.002055
     -1.01930      2.06336     -2.90907        -0.003651      0.000000      0.000800
     -5.55335      0.00000     -5.76238        -0.000663      0.000000      0.000856
     -2.65792      0.00000     -0.39065         0.000377     -0.000000      0.000731
    -13.85844      0.00000     -5.19536         0.000295     -0.000000      0.002212
     -2.55839      0.00000     -3.26297        -0.002002      0.000000     -0.004234
 -----------------------------------------------------------------------------------
    total drift:                               -0.004455      0.000811     -0.004142
```

Step 8:

```
point 1
DAV:  28    -0.141677066838E+03   -0.61882E-06   -0.23974E-07 22128   0.951E-03
   1 F= -.14167707E+03 E0= -.14167707E+03  d E =0.000000E+00  mag=     7.8858
  in kB      -7.03255  -164.35807    -9.95408    -0.00000     0.00000     0.80049
  largest force 212.8 meV/Å
point 2
DAV:  13    -0.141703526478E+03    0.67580E-06   -0.11067E-06 26328   0.150E-02
   1 F= -.14170353E+03 E0= -.14170353E+03  d E =0.000000E+00  mag=     7.8757
  in kB      -1.32941  -159.51577    -2.63777    -0.00000     0.00000     0.37777
  largest force 88.6 meV/Å
point 3
DAV:  14    -0.141665361090E+03    0.65271E-06   -0.58704E-07 23416   0.139E-02
   1 F= -.14166536E+03 E0= -.14166536E+03  d E =0.000000E+00  mag=     7.8583
  in kB       0.19375  -157.25129     5.05683     0.00000     0.00000    -0.60353
  largest force 556.9 meV/Å
point 4
DAV:  11    -0.141706428366E+03    0.47477E-06   -0.72320E-06 44344   0.236E-02
   1 F= -.14170643E+03 E0= -.14170643E+03  d E =0.000000E+00  mag=     7.8681
  in kB      -1.68149  -158.86653    -2.00975    -0.00000     0.00000     0.30679
  largest force 41.1 meV/Å
point 5
DAV:  10    -0.141706940355E+03    0.37066E-06   -0.91649E-07 24104   0.144E-02
   1 F= -.14170694E+03 E0= -.14170694E+03  d E =0.000000E+00  mag=     7.8659
  in kB      -1.95716  -158.66787    -2.00766    -0.00000     0.00000     0.06150
  largest force 19.3 meV/Å
point 6
DAV:   7    -0.141706948506E+03   -0.20001E-06   -0.28622E-06 35144   0.172E-02
   1 F= -.14170695E+03 E0= -.14170695E+03  d E =0.000000E+00  mag=     7.8663
  in kB      -1.70993  -158.66700    -1.80449    -0.00000     0.00000     0.14497
  largest force 4.4 meV/Å
```

The last point's cell, positions and forces are:

```
  volume of cell :      331.33
      direct lattice vectors                 reciprocal lattice vectors
    -0.000000000  4.250512400 -0.000000000    -0.034410311  0.235265753 -0.002394069
     0.373239161  0.000000000 -5.364622907     0.010369597 -0.000000000 -0.185684936
   -14.474290131 -2.125256200 -0.808318452    -0.068820623 -0.000000000 -0.004788137

 POSITION                                       TOTAL-FORCE (eV/Angst)
 -----------------------------------------------------------------------------------
     -7.12441      2.12526     -3.89960         0.004297      0.000000     -0.000478
    -11.32144      2.12526     -5.95464        -0.000776     -0.000000      0.000668
     -5.62624      2.12526     -4.52528        -0.002131      0.000000     -0.000359
     -8.73267      2.12526     -4.02279        -0.001772      0.000000     -0.000279
     -9.40040      0.00000     -3.21193        -0.000838      0.000000     -0.001854
    -12.39095      0.00000     -1.41981         0.002037      0.000000     -0.001540
     -9.59583      2.12526     -0.74353         0.000140      0.000000     -0.001590
     -0.66493     -0.00000     -0.21460         0.000751     -0.000000      0.001336
    -12.46304      2.12526     -4.21840         0.000425      0.000000     -0.000463
     -4.13020      2.12526     -3.07339        -0.000815     -0.000000      0.000033
     -1.04380      2.12526     -2.80075         0.001714      0.000000     -0.000864
     -5.52372      0.00000     -5.66174        -0.001179     -0.000000      0.000884
     -2.65256      0.00000     -0.37189         0.000020      0.000000     -0.000565
    -13.80782      0.00000     -5.14022        -0.000572     -0.000000      0.004367
     -2.58444     -0.00000     -3.12934        -0.001299     -0.000000      0.000704
 -----------------------------------------------------------------------------------
    total drift:                                0.002192     -0.001015      0.001665
```

Step 9:

```
point 1
DAV:  27    -0.140700228328E+03    0.28460E-06   -0.44856E-07 22252   0.132E-02
   1 F= -.14070023E+03 E0= -.14070023E+03  d E =0.000000E+00  mag=     7.8564
  in kB      -6.59791  -169.19303   -10.45261    -0.00000     0.00000     0.99149
  largest force 232.2 meV/Å
point 2
DAV:  15    -0.140732607577E+03    0.62690E-06   -0.35073E-07 22312   0.118E-02
   1 F= -.14073261E+03 E0= -.14073261E+03  d E =0.000000E+00  mag=     7.8703
  in kB      -1.56154  -164.26930    -4.38404    -0.00000     0.00000     0.36442
  largest force 128.3 meV/Å
point 3
DAV:  15    -0.140625286621E+03    0.71538E-06   -0.51690E-07 22296   0.152E-02
   1 F= -.14062529E+03 E0= -.14062529E+03  d E =0.000000E+00  mag=     7.7942
  in kB       2.83271  -159.39627     9.71841     0.00000     0.00000    -2.07028
  largest force 1099.8 meV/Å
point 4
DAV:  16    -0.140738513266E+03   -0.17840E-06   -0.19305E-07 22296   0.103E-02
   1 F= -.14073851E+03 E0= -.14073851E+03  d E =0.000000E+00  mag=     7.8705
  in kB      -1.53829  -163.41002    -3.45823    -0.00000     0.00000     0.36292
  largest force 70.2 meV/Å
point 5
DAV:  13    -0.140742834199E+03    0.30421E-06   -0.10249E-06 25248   0.151E-02
   1 F= -.14074283E+03 E0= -.14074283E+03  d E =0.000000E+00  mag=     7.8603
  in kB      -1.81646  -161.99943    -1.55147    -0.00000     0.00000     0.18563
  largest force 27.5 meV/Å
point 6
DAV:  10    -0.140743307746E+03    0.54054E-06   -0.15032E-06 28424   0.115E-02
   1 F= -.14074331E+03 E0= -.14074331E+03  d E =0.000000E+00  mag=     7.8539
  in kB      -1.83399  -161.66771    -1.68574    -0.00000     0.00000     0.12593
  largest force 17.9 meV/Å
point 7
DAV:   7    -0.140743450463E+03   -0.58571E-06   -0.74121E-06 48544   0.234E-02
   1 F= -.14074345E+03 E0= -.14074345E+03  d E =0.000000E+00  mag=     7.8544
  in kB      -1.85383  -161.69914    -1.78058    -0.00000     0.00000     0.12603
  largest force 9.0 meV/Å
point 8
DAV:  12    -0.140743137929E+03    0.23547E-06   -0.37634E-07 21944   0.157E-02
   1 F= -.14074314E+03 E0= -.14074314E+03  d E =0.000000E+00  mag=     7.8528
  in kB      -1.86726  -161.70818    -2.20841    -0.00000     0.00000     0.12555
  largest force 38.0 meV/Å
point 9
DAV:  10    -0.140743507423E+03    0.11056E-06   -0.94056E-07 28008   0.120E-02
   1 F= -.14074351E+03 E0= -.14074351E+03  d E =0.000000E+00  mag=     7.8531
  in kB      -1.77560  -161.71800    -1.97145    -0.00000     0.00000     0.16971
  largest force 5.8 meV/Å
```

The last point's cell, positions and forces are:

```
  volume of cell :      328.49
      direct lattice vectors                 reciprocal lattice vectors
    -0.000000000  4.378027800 -0.000000000    -0.034621170  0.228413351 -0.002256888
     0.338673491  0.000000000 -5.195327780     0.011593620 -0.000000000 -0.191724871
   -14.385324802 -2.189013900 -0.869881893    -0.069242340 -0.000000000 -0.004513776

 POSITION                                       TOTAL-FORCE (eV/Angst)
 -----------------------------------------------------------------------------------
     -7.11947      2.18901     -3.82158         0.002295     -0.000000      0.002784
    -11.62630      2.18901     -0.73267         0.000106     -0.000000      0.002465
     -5.60577      2.18901     -4.40795         0.004425      0.000000     -0.001015
     -8.72210      2.18901     -3.99605        -0.004685      0.000000     -0.003360
     -9.40323      0.00000     -3.29071        -0.003667      0.000000     -0.001735
    -12.29611      0.00000     -1.47021        -0.001133      0.000000     -0.001244
     -9.51679      2.18901     -0.90401         0.001233      0.000000     -0.001757
     -0.64834      0.00000     -0.16088        -0.000798     -0.000000      0.001407
    -12.37077      2.18901     -4.14994         0.001963      0.000000     -0.001459
     -4.13390      2.18901     -2.93305        -0.001534     -0.000000      0.001869
     -1.06772      2.18901     -2.64480         0.002243     -0.000000      0.000284
     -5.48820     -0.00000     -5.51729        -0.000042      0.000000     -0.000833
     -2.64555     -0.00000     -0.31562        -0.000393     -0.000000      0.001110
    -13.73177      0.00000     -5.02732         0.000247     -0.000000      0.002360
     -2.62116      0.00000     -2.95522        -0.000261      0.000000     -0.000876
 -----------------------------------------------------------------------------------
    total drift:                               -0.003791     -0.001252      0.004813
```

Step 10:

```
point 1
DAV:  29    -0.139728001576E+03    0.24918E-07   -0.26939E-07 22304   0.110E-02
   1 F= -.13972800E+03 E0= -.13972800E+03  d E =0.000000E+00  mag=     7.7769
  in kB      -6.11940  -171.44073    -9.87784     0.00000     0.00000     0.75447
  largest force 209.4 meV/Å
point 2
DAV:  15    -0.139763926295E+03    0.47366E-06   -0.36374E-07 22264   0.109E-02
   1 F= -.13976393E+03 E0= -.13976393E+03  d E =0.000000E+00  mag=     7.7234
  in kB      -2.58082  -166.20070    -4.86493     0.00000     0.00000     0.26761
  largest force 71.9 meV/Å
point 3
DAV:  13    -0.139773718056E+03    0.37416E-06   -0.94670E-07 23936   0.128E-02
   1 F= -.13977372E+03 E0= -.13977372E+03  d E =0.000000E+00  mag=     7.6938
  in kB      -0.83519  -162.28018    -0.56110     0.00000     0.00000    -0.67436
  largest force 160.8 meV/Å
point 4
DAV:  12    -0.139773885876E+03   -0.29360E-06   -0.53474E-06 45504   0.319E-02
   1 F= -.13977389E+03 E0= -.13977389E+03  d E =0.000000E+00  mag=     7.7074
  in kB       0.42960  -158.36337     1.50815     0.00000     0.00000     1.25466
  largest force 294.2 meV/Å
point 5
DAV:  15    -0.139779839975E+03   -0.51579E-06   -0.44801E-07 22232   0.127E-02
   1 F= -.13977984E+03 E0= -.13977984E+03  d E =0.000000E+00  mag=     7.6808
  in kB      -1.53859  -160.83537    -2.68347     0.00000     0.00000     0.07594
  largest force 35.9 meV/Å
point 6
DAV:  12    -0.139782970424E+03    0.64977E-06   -0.79816E-07 22728   0.151E-02
   1 F= -.13978297E+03 E0= -.13978297E+03  d E =0.000000E+00  mag=     7.6867
  in kB      -1.72058  -159.82393    -2.11224     0.00000     0.00000     0.45597
  largest force 19.0 meV/Å
point 7
DAV:  11    -0.139784048485E+03   -0.22699E-06   -0.35500E-06 34704   0.221E-02
   1 F= -.13978405E+03 E0= -.13978405E+03  d E =0.000000E+00  mag=     7.6819
  in kB      -2.00237  -157.25340    -1.91777     0.00000     0.00000    -0.01435
  largest force 78.0 meV/Å
point 8
DAV:  11    -0.139784723553E+03    0.70679E-06   -0.52286E-07 22960   0.122E-02
   1 F= -.13978472E+03 E0= -.13978472E+03  d E =0.000000E+00  mag=     7.6793
  in kB      -1.48427  -156.28786    -1.27040     0.00000     0.00000     0.34013
  largest force 47.2 meV/Å
point 9
DAV:   8    -0.139785619733E+03    0.52023E-09   -0.74920E-06 52264   0.252E-02
   1 F= -.13978562E+03 E0= -.13978562E+03  d E =0.000000E+00  mag=     7.6691
  in kB      -1.50279  -156.23735    -1.90003     0.00000     0.00000     0.15839
  largest force 45.8 meV/Å
point 10
DAV:  13    -0.139786216411E+03    0.18658E-06   -0.35423E-07 22344   0.129E-02
   1 F= -.13978622E+03 E0= -.13978622E+03  d E =0.000000E+00  mag=     7.6556
  in kB      -1.56192  -154.68155    -2.12321     0.00000     0.00000     0.07962
  largest force 17.7 meV/Å
point 11
DAV:  13    -0.139786901001E+03   -0.28334E-07   -0.64912E-07 23480   0.143E-02
   1 F= -.13978690E+03 E0= -.13978690E+03  d E =0.000000E+00  mag=     7.6390
  in kB      -2.45069  -150.69003    -1.50490     0.00000     0.00000     0.10590
  largest force 46.1 meV/Å
point 12
DAV:  13    -0.139789241097E+03   -0.14110E-06   -0.66361E-07 23680   0.147E-02
   1 F= -.13978924E+03 E0= -.13978924E+03  d E =0.000000E+00  mag=     7.6247
  in kB      -2.59116  -144.01864    -0.35680     0.00000     0.00000     0.37550
  largest force 106.9 meV/Å
point 13
DAV:  13    -0.139791591589E+03    0.15421E-07   -0.80331E-07 23744   0.132E-02
   1 F= -.13979159E+03 E0= -.13979159E+03  d E =0.000000E+00  mag=     7.6006
  in kB      -2.08223  -136.86177     1.64602     0.00000     0.00000     0.87261
  largest force 214.9 meV/Å
point 14
DAV:  13    -0.139796347068E+03    0.48094E-06   -0.99390E-07 24304   0.173E-02
   1 F= -.13979635E+03 E0= -.13979635E+03  d E =0.000000E+00  mag=     7.5735
  in kB      -0.76816  -131.77552     2.62698     0.00000     0.00000     1.65244
  largest force 236.3 meV/Å
point 15
DAV:  15    -0.139820237117E+03    0.52754E-07   -0.36349E-07 22336   0.117E-02
   1 F= -.13982024E+03 E0= -.13982024E+03  d E =0.000000E+00  mag=     7.4972
  in kB       3.43917  -118.24351     3.99705     0.00000     0.00000     2.50462
  largest force 391.8 meV/Å
point 16
DAV:  19    -0.139859749765E+03   -0.40294E-06   -0.23840E-06 32240   0.703E-03
   1 F= -.13985975E+03 E0= -.13985975E+03  d E =0.000000E+00  mag=     7.4364
  in kB       2.43342  -105.99680     2.55522     0.00000     0.00000     2.46812
  largest force 330.6 meV/Å
point 17
DAV:  18    -0.139870093626E+03   -0.26657E-06   -0.12463E-06 27200   0.114E-02
   1 F= -.13987009E+03 E0= -.13987009E+03  d E =0.000000E+00  mag=     7.3798
  in kB      -1.46456   -99.78112   -16.61911     0.00000     0.00000     0.42665
  largest force 394.4 meV/Å
point 18
DAV:  14    -0.139901642421E+03   -0.48082E-06   -0.72889E-07 23520   0.114E-02
   1 F= -.13990164E+03 E0= -.13990164E+03  d E =0.000000E+00  mag=     7.3714
  in kB       0.33050   -88.92796     5.62867     0.00000     0.00000    -2.23808
  largest force 661.4 meV/Å
```

The last point's cell, positions and forces are:

```
  volume of cell :      296.82
      direct lattice vectors                 reciprocal lattice vectors
    -0.000000000  4.509368600 -0.000000000    -0.034003115  0.221760536 -0.002983731
     0.392790117  0.000000000 -4.476303819     0.009372681  0.000000000 -0.222576157
   -14.650400267 -2.254684300 -0.616928271    -0.068006231 -0.000000000 -0.005967463

 POSITION                                       TOTAL-FORCE (eV/Angst)
 -----------------------------------------------------------------------------------
     -7.31250      2.25468     -2.96632         0.249363     -0.000000      0.059157
    -11.80890      2.25468     -1.32504         0.219236      0.000000      0.021703
     -5.79340      2.25468     -3.53154         0.105807      0.000000      0.155957
     -8.92136      2.25468     -3.07884         0.153916     -0.000000     -0.532285
     -9.47661      0.00000     -3.53140        -0.046163      0.000000     -0.054264
    -12.59590     -0.00000     -1.44845         0.139870      0.000000      0.294986
     -9.65768      2.25468     -1.04481        -0.448901      0.000000      0.485796
     -0.55880     -0.00000     -0.16897        -0.127373      0.000000     -0.098269
    -12.19369      2.25468     -3.59941        -0.090209      0.000000     -0.046208
     -4.34999      2.25468     -1.99759        -0.247721     -0.000000     -0.030204
     -1.03057      2.25468     -2.20127         0.093787      0.000000      0.025632
     -5.39836     -0.00000     -4.35640        -0.049844     -0.000000      0.101338
     -2.15835     -0.00000     -4.51759        -0.027206     -0.000000     -0.014986
    -13.61959     -0.00000     -3.78495         0.006721     -0.000000     -0.299351
     -3.37117      0.00000     -2.38553         0.068716     -0.000000     -0.069002
 -----------------------------------------------------------------------------------
    total drift:                               -0.003571     -0.000238      0.003872
```

The table follows the longest of each kind of bond that the unstrained crystal has, which are the contacts within 1.2 times an atom's nearest distance and under 1 Å longer than the sum of the covalent radii, or else under 1.1 times that sum, counting only a cation's distances to anions. Together, the steps are:

| strain (%) | stress (GPa) | energy (meV/atom) | volume (Å³/atom) | space group | cell's moment (μB) | largest atom's moment (μB) | longest Mn–S (Å) | longest Si–O (Å) | longest Si–S (Å) |
| --- | --- | --- | --- | --- | --- | --- | --- | --- | --- |
| 0.00 | -0.043 | 0.00 | 20.949 | Cm | 8.41 | 4.11 | 2.518 | 1.626 | 2.167 |
| 3.00 | 3.501 | 7.35 | 21.243 | Cm | 8.11 | 4.10 | 2.493 | 1.627 | 2.191 |
| 6.09 | 6.689 | 27.55 | 21.570 | Cm | 8.00 | 4.13 | 2.514 | 1.627 | 2.218 |
| 9.27 | 9.236 | 59.80 | 21.791 | Cm | 8.00 | 4.17 | 2.544 | 1.628 | 2.249 |
| 12.55 | 10.605 | 99.56 | 21.745 | Cm | 8.00 | 4.15 | 2.600 | 1.632 | 2.288 |
| 15.93 | 12.147 | 145.46 | 21.856 | Cm | 7.99 | 4.18 | 2.617 | 1.632 | 2.314 |
| 19.41 | 13.559 | 197.61 | 21.965 | Cm | 7.95 | 4.21 | 2.633 | 1.629 | 2.337 |
| 22.99 | 14.764 | 255.33 | 22.044 | Cm | 7.92 | 4.22 | 2.651 | 1.626 | 2.370 |
| 26.68 | 15.643 | 317.66 | 22.089 | Cm | 7.87 | 4.23 | 2.679 | 1.624 | 2.412 |
| 30.48 | 15.946 | 381.89 | 21.899 | Cm | 7.85 | 4.24 | 2.723 | 1.623 | 2.457 |
| 34.39 | 8.643 | 438.01 | 19.788 | Cm | 7.37 | 4.17 | 3.255 | 1.621 | 2.466 |

At step 10 the atoms were still moving when the relaxation stopped, with a force of 661 meV/Å, so that row is no relaxed state. In the relaxed steps the other five stresses stay within 0.034 GPa of the unstrained cell's. The first step's rise in stress over its strain is 118.1 GPa, where the elastic tensor, calculated separately, gives 138.0 for a very small one. The work of a step is the mean of stress times volume at its two ends, times its logarithmic strain, summed over the components. Up to step 9 that comes to 380.7 meV per atom, against a rise in energy of 381.9.

The stress was at its highest in the last relaxed step, and the next step did not settle, so that stress, 15.95 GPa at a strain of 30.5%, is only a lower bound on this path's strength. By the last relaxed step a new bond has formed, Mn–S, from 3.12 Å at rest to 2.41, so the structure is rearranging and not only stretching. A contact that was no bond at rest counts as a new one once it comes from beyond 1.25 to within 1.15 times its atom's nearest distance at rest, or from beyond 1.5 to within 1.2, if it is then under 1 Å longer than the sum of the covalent radii.

### The shear on (1 0 0) along [0 1 0]

In Cartesian axes the plane's normal is (0.99, 0.00, 0.11), and the side that it faces slides along (0.00, 1.00, 0.00). Each step adds a strain of 4% to the last cell.

Step 1:

```
point 1
DAV:  21    -0.146442480007E+03   -0.26794E-06   -0.54235E-06 53512   0.268E-02
   1 F= -.14644248E+03 E0= -.14644248E+03  d E =0.000000E+00  mag=     8.4083
  in kB      -1.72648    -1.95972    -2.13475    -7.72532    -0.93015     0.22172
  largest force 33.2 meV/Å
point 2
DAV:  10    -0.146443235918E+03   -0.62132E-06   -0.12611E-06 29432   0.137E-02
   1 F= -.14644324E+03 E0= -.14644324E+03  d E =0.000000E+00  mag=     8.4081
  in kB      -1.93269    -1.94039    -2.03617    -7.18004    -0.83046     0.14329
  largest force 9.8 meV/Å
point 3
DAV:   8    -0.146443304863E+03   -0.21079E-06   -0.25972E-06 32128   0.236E-02
   1 F= -.14644330E+03 E0= -.14644330E+03  d E =0.000000E+00  mag=     8.4085
  in kB      -1.89112    -1.94415    -2.00406    -7.24583    -0.83277     0.12768
  largest force 3.3 meV/Å
```

The last point's cell, positions and forces are:

```
  volume of cell :      314.15
      direct lattice vectors                 reciprocal lattice vectors
    -0.000294147  3.354198964  0.002726639    -0.045670278  0.298133983 -0.005182030
     0.685281478 -0.005213791 -6.339485494     0.001407739  0.000128228 -0.157589440
   -14.759570587 -2.263299391 -0.133688132    -0.067686378  0.000000012 -0.007316717

 POSITION                                       TOTAL-FORCE (eV/Angst)
 -----------------------------------------------------------------------------------
     -6.95620      1.39434     -4.19213        -0.000781      0.000027     -0.001877
    -11.25747      1.15622     -6.28406        -0.000478      0.001555     -0.000130
     -5.56056      1.45396     -5.02405         0.000668      0.001029      0.001246
     -8.57883      1.32549     -4.11315         0.000910     -0.000705      0.001317
     -9.26066     -0.35149     -2.97797         0.002075      0.000116      0.001186
    -12.53631     -0.51443     -1.18353         0.001158     -0.000056     -0.001500
     -9.13756      1.23772     -6.15537        -0.000422     -0.000116      0.000865
     -0.85318     -0.01941     -0.31016         0.000629      0.001114      0.000424
    -12.31687      1.10673     -4.46867        -0.001231     -0.002994      0.000616
     -4.08279      1.53652     -3.50607        -0.001040      0.000628      0.000776
     -0.87384      1.57053     -3.32609        -0.000712     -0.001251      0.000993
     -5.46558     -0.22328     -6.36621        -0.000360      0.000201     -0.002184
     -2.84249     -0.04631     -0.13984         0.000308      0.002649      0.000224
    -13.97216     -0.59082     -5.23560         0.001068     -0.001092     -0.001081
     -2.39576     -0.12024     -3.97292        -0.001792     -0.001105     -0.000875
 -----------------------------------------------------------------------------------
    total drift:                                0.006502     -0.008244      0.006090
```

Step 2:

```
point 1
DAV:  21    -0.146357534577E+03   -0.42903E-06   -0.52246E-06 52544   0.288E-02
   1 F= -.14635753E+03 E0= -.14635753E+03  d E =0.000000E+00  mag=     8.4155
  in kB      -1.96384    -1.73046    -2.15920   -14.50726    -1.88811     0.17675
  largest force 24.8 meV/Å
point 2
DAV:  10    -0.146358565948E+03   -0.32373E-06   -0.30713E-06 39776   0.165E-02
   1 F= -.14635857E+03 E0= -.14635857E+03  d E =0.000000E+00  mag=     8.4146
  in kB      -1.94929    -1.91389    -2.06649   -14.24377    -1.58791     0.09165
  largest force 17.7 meV/Å
point 3
DAV:  10    -0.146358712103E+03    0.29850E-07   -0.41912E-07 23536   0.180E-02
   1 F= -.14635871E+03 E0= -.14635871E+03  d E =0.000000E+00  mag=     8.4139
  in kB      -1.92226    -1.93272    -2.00366   -14.17893    -1.53965     0.14157
  largest force 7.0 meV/Å
point 4
DAV:   8    -0.146358753843E+03   -0.18005E-06   -0.10385E-06 28840   0.189E-02
   1 F= -.14635875E+03 E0= -.14635875E+03  d E =0.000000E+00  mag=     8.4130
  in kB      -1.93747    -1.93095    -1.99789   -14.18248    -1.54254     0.12134
  largest force 5.0 meV/Å
```

The last point's cell, positions and forces are:

```
  volume of cell :      313.96
      direct lattice vectors                 reciprocal lattice vectors
    -0.000374631  3.350262662  0.003457319    -0.057510989  0.298484316 -0.006480588
     0.680678384 -0.006547077 -6.342123433     0.001518167  0.000162716 -0.157513125
   -14.760445855 -2.847147504 -0.145207530    -0.067677161 -0.000000072 -0.007263558

 POSITION                                       TOTAL-FORCE (eV/Angst)
 -----------------------------------------------------------------------------------
     -6.95981      1.11423     -4.21570         0.002934     -0.000007      0.001764
    -11.26078      0.63676     -6.28787         0.001196     -0.000136     -0.000915
     -5.56510      1.23184     -5.04325        -0.000909      0.000397     -0.000526
     -8.57716      0.97739     -4.11084        -0.000913      0.000311     -0.001775
     -9.24506     -0.69643     -2.96419        -0.000732     -0.000410      0.000262
    -12.52722     -1.03025     -1.19120         0.000390      0.000183     -0.000568
     -9.14414      0.80128     -6.14623        -0.000712     -0.000226     -0.000964
     -0.85356     -0.03978     -0.31468        -0.001984      0.002394      0.002506
    -12.32540      0.53548     -4.47787        -0.000822      0.000137     -0.000844
     -4.10028      1.39567     -3.51700         0.000883     -0.000453     -0.000989
     -0.88489      1.46279     -3.33189         0.000626     -0.000767     -0.000978
     -5.46083     -0.44419     -6.38763        -0.000488     -0.000172     -0.000754
     -2.84210     -0.09110     -0.14448         0.000591      0.000549     -0.000752
    -13.98365     -1.17826     -5.24670        -0.000277     -0.002262      0.004390
     -2.40841     -0.23956     -3.98155         0.000216      0.000463      0.000144
 -----------------------------------------------------------------------------------
    total drift:                                0.004337     -0.002070      0.007051
```

Step 3:

```
point 1
DAV:  21    -0.146219547082E+03   -0.45225E-06   -0.48970E-06 51064   0.276E-02
   1 F= -.14621955E+03 E0= -.14621955E+03  d E =0.000000E+00  mag=     8.4215
  in kB      -2.05293    -1.57676    -2.25526   -21.06166    -2.58028     0.14719
  largest force 25.4 meV/Å
point 2
DAV:  10    -0.146220418815E+03   -0.47824E-06   -0.12407E-06 30568   0.148E-02
   1 F= -.14622042E+03 E0= -.14622042E+03  d E =0.000000E+00  mag=     8.4190
  in kB      -1.95562    -1.83366    -2.13303   -20.78239    -2.23552     0.21155
  largest force 14.0 meV/Å
point 3
DAV:   8    -0.146220519427E+03    0.33921E-06   -0.17381E-06 32808   0.171E-02
   1 F= -.14622052E+03 E0= -.14622052E+03  d E =0.000000E+00  mag=     8.4192
  in kB      -1.93667    -1.96679    -2.01851   -20.74062    -2.26954     0.15772
  largest force 3.5 meV/Å
```

The last point's cell, positions and forces are:

```
  volume of cell :      313.68
      direct lattice vectors                 reciprocal lattice vectors
    -0.000879309  3.344027796  0.008159342    -0.069373716  0.299042407 -0.008226450
     0.685731983 -0.015648266 -6.351618246     0.001379549  0.000384152 -0.157292200
   -14.753463310 -3.426389941 -0.137765093    -0.067712440  0.000000032 -0.007310355

 POSITION                                       TOTAL-FORCE (eV/Angst)
 -----------------------------------------------------------------------------------
     -6.95213      0.83012     -4.23726        -0.001595      0.000456      0.001821
    -11.24804      0.11619     -6.28241         0.000710      0.000805      0.000475
     -5.56157      1.00445     -5.06211         0.000581      0.000248      0.000262
     -8.56109      0.62747     -4.09644         0.000465      0.000490     -0.001621
     -9.20962     -1.04341     -2.93512        -0.002319      0.000048      0.000511
    -12.50967     -1.53670     -1.18630         0.001191      0.000502     -0.000775
     -9.13701      0.36663     -6.12238        -0.000375     -0.003372      0.000848
     -0.85885     -0.06084     -0.31199        -0.000306     -0.000348      0.000631
    -12.31400     -0.04349     -4.47674        -0.001045     -0.000070      0.001612
     -4.11354      1.24409     -3.52617         0.001549      0.000669     -0.000004
     -0.88863      1.34367     -3.33636         0.000128      0.000742     -0.000254
     -6.13130     -0.65143     -0.06015        -0.002451     -0.000061     -0.000086
     -2.84586     -0.13650     -0.14215        -0.000212      0.000115     -0.000514
    -13.98333     -1.77234     -5.23338         0.001900     -0.000365     -0.002759
     -2.41549     -0.36789     -3.99151         0.001780      0.000142     -0.000148
 -----------------------------------------------------------------------------------
    total drift:                               -0.002318      0.005307     -0.010600
```

Step 4:

```
point 1
DAV:  21    -0.146031375800E+03   -0.55839E-06   -0.41823E-06 48176   0.251E-02
   1 F= -.14603138E+03 E0= -.14603138E+03  d E =0.000000E+00  mag=     8.4294
  in kB      -1.96755    -1.54390    -2.05233   -27.16317    -3.15830     0.20691
  largest force 18.9 meV/Å
point 2
DAV:   9    -0.146032039784E+03   -0.39461E-06   -0.35057E-06 44688   0.335E-02
   1 F= -.14603204E+03 E0= -.14603204E+03  d E =0.000000E+00  mag=     8.4283
  in kB      -1.78468    -1.88509    -1.95867   -27.01035    -2.99650     0.13285
  largest force 11.4 meV/Å
point 3
DAV:   9    -0.146032231944E+03    0.42265E-06   -0.11602E-06 27400   0.242E-02
   1 F= -.14603223E+03 E0= -.14603223E+03  d E =0.000000E+00  mag=     8.4286
  in kB      -1.96728    -1.94513    -2.04300   -26.87622    -2.90977     0.17495
  largest force 10.5 meV/Å
point 4
DAV:   8    -0.146032222792E+03    0.29965E-06   -0.10915E-06 28584   0.214E-02
   1 F= -.14603222E+03 E0= -.14603222E+03  d E =0.000000E+00  mag=     8.4291
  in kB      -1.95596    -1.94153    -2.03643   -26.92681    -2.93004     0.15837
  largest force 4.3 meV/Å
```

The last point's cell, positions and forces are:

```
  volume of cell :      313.31
      direct lattice vectors                 reciprocal lattice vectors
    -0.001544324  3.335682501  0.014292237    -0.081321984  0.299794630 -0.010165553
     0.695375146 -0.027335393 -6.368988846     0.001106517  0.000672744 -0.156892871
   -14.734731746 -4.001033705 -0.121075571    -0.067806119  0.000000328 -0.007403169

 POSITION                                       TOTAL-FORCE (eV/Angst)
 -----------------------------------------------------------------------------------
     -6.93751      0.54207     -4.24974         0.001031      0.002872     -0.002007
    -11.21673     -0.39524     -6.27789         0.001236      0.000754      0.000266
     -5.55617      0.77164     -5.07840        -0.000764      0.000863      0.000036
     -8.53630      0.27969     -4.07484        -0.000492      0.000492     -0.000447
     -9.16781     -1.38782     -2.89968         0.000507      0.001564     -0.000162
    -12.47637     -2.02978     -1.17742        -0.001295      0.000501      0.000735
     -9.11366     -0.06240     -6.09167         0.000075      0.001070     -0.000287
     -0.86567     -0.08380     -0.31259        -0.000466      0.000165      0.002175
    -12.28151     -0.62015     -4.47719        -0.000812     -0.001223     -0.000468
     -4.12164      1.08283     -3.53805         0.000696      0.000367      0.000727
     -0.88414      1.21486     -3.35082        -0.000786     -0.001788      0.000784
     -6.12708     -0.86573     -0.06679         0.000852      0.001678      0.000158
     -2.85031     -0.18081     -0.13926         0.001739     -0.000542     -0.000990
    -13.96547     -2.36497     -5.21690         0.000029     -0.003827     -0.001949
     -2.41667     -0.50468     -4.01135        -0.001552     -0.002949      0.001427
 -----------------------------------------------------------------------------------
    total drift:                               -0.005231     -0.009668     -0.003671
```

Step 5:

```
point 1
DAV:  19    -0.145760170672E+03   -0.41363E-06   -0.72897E-06 54984   0.501E-02
   1 F= -.14576017E+03 E0= -.14576017E+03  d E =0.000000E+00  mag=     8.4228
  in kB      -5.48897    -2.40042    -2.32047   -42.18239    -5.03033     0.59068
  largest force 329.3 meV/Å
point 2
DAV:  13    -0.145794222532E+03   -0.16569E-06   -0.59797E-07 27256   0.111E-02
   1 F= -.14579422E+03 E0= -.14579422E+03  d E =0.000000E+00  mag=     8.4419
  in kB      -1.84891    -0.57578    -2.80197   -31.49640    -3.09422     0.59879
  largest force 76.8 meV/Å
point 3
DAV:  11    -0.145796997861E+03    0.33486E-06   -0.12680E-06 30056   0.201E-02
   1 F= -.14579700E+03 E0= -.14579700E+03  d E =0.000000E+00  mag=     8.4493
  in kB      -1.75373    -2.23877    -1.40522   -32.45320    -3.79135    -0.31257
  largest force 39.2 meV/Å
point 4
DAV:   8    -0.145797539724E+03    0.36121E-07   -0.21765E-06 36608   0.162E-02
   1 F= -.14579754E+03 E0= -.14579754E+03  d E =0.000000E+00  mag=     8.4431
  in kB      -1.99017    -2.07031    -2.30494   -32.72288    -3.44312     0.16569
  largest force 10.8 meV/Å
point 5
DAV:   8    -0.145797549997E+03   -0.43653E-06   -0.92254E-07 26192   0.137E-02
   1 F= -.14579755E+03 E0= -.14579755E+03  d E =0.000000E+00  mag=     8.4439
  in kB      -1.85899    -1.83583    -1.93965   -32.61296    -3.53748     0.09847
  largest force 6.8 meV/Å
```

The last point's cell, positions and forces are:

```
  volume of cell :      312.68
      direct lattice vectors                 reciprocal lattice vectors
    -0.002600413  3.325701982  0.023896689    -0.093305107  0.300704908 -0.012451087
     0.705726788 -0.045427316 -6.385637841     0.000802951  0.001125301 -0.156520692
   -14.712315486 -4.569539497 -0.108326768    -0.067915258  0.000000829 -0.007505852

 POSITION                                       TOTAL-FORCE (eV/Angst)
 -----------------------------------------------------------------------------------
     -6.92298      0.25238     -4.27211        -0.002942     -0.001770      0.002502
    -11.18227     -0.89665     -6.27394        -0.000002     -0.001188     -0.000197
     -5.54911      0.53192     -5.09883        -0.000579     -0.000407      0.000892
     -8.50905     -0.06467     -4.05719         0.003953      0.000027     -0.002294
     -9.11974     -1.72955     -2.86736        -0.000598      0.000684     -0.001776
    -12.44439     -2.50450     -1.17073         0.001468      0.001346     -0.001402
     -9.08953     -0.48032     -6.06352         0.001657     -0.000557     -0.000442
     -0.87150     -0.10760     -0.30628        -0.002322      0.001702      0.001193
    -12.23699     -1.19390     -4.47589         0.003485      0.000559     -0.000523
     -4.13459      0.90285     -3.54770        -0.003078     -0.000658     -0.000608
     -0.88068      1.06447     -3.36069         0.001846      0.001866      0.000564
     -6.11627     -1.07767     -0.07995        -0.000022     -0.000683     -0.000993
     -2.85287     -0.22528     -0.13173         0.002958     -0.000573      0.000602
    -13.94251     -2.95608     -5.18841        -0.006539      0.001067      0.001268
     -2.42089     -0.66054     -4.02756         0.000715     -0.001414      0.001213
 -----------------------------------------------------------------------------------
    total drift:                               -0.003190     -0.001019      0.000171
```

Step 6:

```
point 1
DAV:  21    -0.145480701846E+03   -0.15798E-06   -0.22799E-06 40112   0.244E-02
   1 F= -.14548070E+03 E0= -.14548070E+03  d E =0.000000E+00  mag=     8.4379
  in kB      -6.00947    -2.69446    -2.45453   -48.03038    -5.69191     0.73694
  largest force 350.9 meV/Å
point 2
DAV:  13    -0.145518322255E+03    0.36358E-06   -0.11265E-06 29728   0.127E-02
   1 F= -.14551832E+03 E0= -.14551832E+03  d E =0.000000E+00  mag=     8.4691
  in kB      -1.67965    -0.54522    -2.73811   -36.53435    -3.82442     0.35292
  largest force 72.7 meV/Å
point 3
DAV:  11    -0.145521512150E+03    0.58519E-07   -0.49039E-07 27320   0.195E-02
   1 F= -.14552151E+03 E0= -.14552151E+03  d E =0.000000E+00  mag=     8.4684
  in kB      -1.61701    -2.10797    -1.28637   -37.20036    -4.23598    -0.32475
  largest force 35.2 meV/Å
point 4
DAV:   8    -0.145522279592E+03    0.61286E-06   -0.41702E-06 47464   0.280E-02
   1 F= -.14552228E+03 E0= -.14552228E+03  d E =0.000000E+00  mag=     8.4640
  in kB      -1.84158    -2.12625    -2.26341   -37.40204    -3.86489     0.03548
  largest force 20.9 meV/Å
point 5
DAV:  10    -0.145522471671E+03   -0.31070E-06   -0.84702E-07 24824   0.178E-02
   1 F= -.14552247E+03 E0= -.14552247E+03  d E =0.000000E+00  mag=     8.4640
  in kB      -1.83012    -1.84127    -2.00665   -37.15590    -3.83866    -0.03814
  largest force 11.5 meV/Å
point 6
DAV:  10    -0.145522615544E+03   -0.66213E-06   -0.88290E-07 25360   0.189E-02
   1 F= -.14552262E+03 E0= -.14552262E+03  d E =0.000000E+00  mag=     8.4617
  in kB      -1.97758    -1.82693    -1.93277   -36.93227    -3.77843    -0.05075
  largest force 12.4 meV/Å
point 7
DAV:  13    -0.145523151196E+03   -0.33105E-06   -0.67723E-07 25552   0.149E-02
   1 F= -.14552315E+03 E0= -.14552315E+03  d E =0.000000E+00  mag=     8.4518
  in kB      -2.41711    -1.85002    -1.33900   -35.95501    -3.38173    -0.29978
  largest force 61.7 meV/Å
point 8
DAV:  13    -0.145525673973E+03   -0.41401E-06   -0.66753E-07 24968   0.134E-02
   1 F= -.14552567E+03 E0= -.14552567E+03  d E =0.000000E+00  mag=     8.4368
  in kB      -2.80779    -1.98163     0.02883   -34.87608    -2.70875    -0.76717
  largest force 100.6 meV/Å
point 9
DAV:  13    -0.145533252257E+03   -0.48870E-06   -0.57307E-07 25072   0.142E-02
   1 F= -.14553325E+03 E0= -.14553325E+03  d E =0.000000E+00  mag=     8.4253
  in kB      -3.12028    -1.94205     0.69173   -34.23478    -2.12080    -1.16965
  largest force 122.7 meV/Å
point 10
DAV:  13    -0.145546693096E+03   -0.21451E-06   -0.55167E-07 24792   0.136E-02
   1 F= -.14554669E+03 E0= -.14554669E+03  d E =0.000000E+00  mag=     8.4189
  in kB      -3.15940    -2.14255     0.88128   -33.81624    -1.74369    -1.43279
  largest force 121.6 meV/Å
point 11
DAV:  11    -0.145564859371E+03   -0.28143E-06   -0.42452E-06 49936   0.410E-02
   1 F= -.14556486E+03 E0= -.14556486E+03  d E =0.000000E+00  mag=     8.4106
  in kB      -3.29276    -2.05466     0.75656   -33.98590    -1.38107    -1.48669
  largest force 126.0 meV/Å
point 12
DAV:  14    -0.145584980200E+03   -0.26154E-06   -0.63435E-07 24336   0.178E-02
   1 F= -.14558498E+03 E0= -.14558498E+03  d E =0.000000E+00  mag=     8.4081
  in kB      -1.67373    -2.06865    -1.98751   -35.13942    -1.45035    -1.88531
  largest force 77.1 meV/Å
point 13
DAV:  11    -0.145602637341E+03   -0.51585E-06   -0.47150E-06 49680   0.323E-02
   1 F= -.14560264E+03 E0= -.14560264E+03  d E =0.000000E+00  mag=     8.4205
  in kB      -1.72615    -2.23461    -0.46687   -35.42922    -1.17795    -1.49757
  largest force 54.6 meV/Å
point 14
DAV:  21    -0.145602639904E+03    0.63903E-07   -0.12671E-06 37590   0.133E-02
   1 F= -.14560264E+03 E0= -.14560264E+03  d E =0.000000E+00  mag=     8.4203
  in kB      -1.76599    -2.27234    -0.49662   -35.43176    -1.14958    -1.48420
  largest force 54.6 meV/Å
point 15
DAV:  14    -0.145630393912E+03   -0.17767E-06   -0.40318E-07 30405   0.769E-03
   1 F= -.14563039E+03 E0= -.14563039E+03  d E =0.000000E+00  mag=     8.4337
  in kB      -1.64021    -2.46226    -0.76242   -34.71443    -1.44514    -0.73301
  largest force 41.1 meV/Å
point 16
DAV:  14    -0.145654673866E+03   -0.75002E-07   -0.42144E-07 30390   0.650E-03
   1 F= -.14565467E+03 E0= -.14565467E+03  d E =0.000000E+00  mag=     8.4418
  in kB      -1.43781    -2.35370     0.14241   -34.34429    -2.19229    -0.55052
  largest force 42.2 meV/Å
point 17
DAV:  14    -0.145681032243E+03   -0.12253E-06   -0.39972E-07 30495   0.739E-03
   1 F= -.14568103E+03 E0= -.14568103E+03  d E =0.000000E+00  mag=     8.4513
  in kB      -1.22696    -2.00888     0.57201   -33.52239    -2.06781    -0.44867
  largest force 59.7 meV/Å
point 18
DAV:  13    -0.145709131778E+03   -0.55335E-06   -0.30560E-07 30420   0.951E-03
   1 F= -.14570913E+03 E0= -.14570913E+03  d E =0.000000E+00  mag=     8.4654
  in kB      -1.39056    -1.77632     0.04042   -32.58237    -1.60835    -0.62023
  largest force 67.0 meV/Å
point 19
DAV:  12    -0.145742197003E+03   -0.38702E-06   -0.70040E-07 32400   0.118E-02
   1 F= -.14574220E+03 E0= -.14574220E+03  d E =0.000000E+00  mag=     8.4738
  in kB      -1.36179    -1.88144    -0.06449   -31.34652    -0.87438    -0.72601
  largest force 81.4 meV/Å
```

The last point's cell, positions and forces are:

```
  volume of cell :      325.76
      direct lattice vectors                 reciprocal lattice vectors
    -0.062664312  3.282006268  0.523168975    -0.106906693  0.313257521 -0.066541374
     1.452879690 -1.016786374 -7.120961181    -0.016567795  0.023134423 -0.147114098
   -14.511187324 -4.764299132  0.885021034    -0.070109479  0.000963496 -0.014441914

 POSITION                                       TOTAL-FORCE (eV/Angst)
 -----------------------------------------------------------------------------------
     -6.15766     -0.78945     -3.75423        -0.054739     -0.035168      0.044960
    -10.53527     -1.72247     -5.59280         0.027169      0.018588     -0.016214
     -4.90920     -0.39339     -4.71918         0.031479     -0.018345     -0.006545
     -7.73630     -1.15039     -3.52046         0.014034     -0.003214      0.006858
     -8.26998     -2.98411     -2.57181        -0.022202     -0.069733      0.020208
    -12.61111     -2.16951      0.05652        -0.002330      0.079642     -0.016407
     -8.43145     -1.31607     -5.52644         0.011221      0.024077     -0.027192
     -1.33820      0.39172     -0.30991        -0.022185      0.013506     -0.023525
    -11.51846     -2.22458     -3.81653        -0.023559     -0.031602      0.027620
     -3.24755     -0.21785     -3.39921        -0.008191     -0.020622      0.003383
     -0.08666      0.07989     -3.87016         0.041471     -0.054429      0.011331
     -4.93580     -1.83196     -6.31704         0.006818      0.051819     -0.013834
     -3.24432      0.15829      0.25090         0.039161      0.024172     -0.017491
    -13.19580     -3.86198     -4.83732        -0.012082      0.047208     -0.011522
     -1.72176      1.68181     -3.93896        -0.026065     -0.025899      0.018370
 -----------------------------------------------------------------------------------
    total drift:                               -0.003056      0.005518      0.005742
```

The table follows the longest of each kind of bond that the unstrained crystal has, which are the contacts within 1.2 times an atom's nearest distance and under 1 Å longer than the sum of the covalent radii, or else under 1.1 times that sum, counting only a cation's distances to anions. Together, the steps are:

| strain (%) | stress (GPa) | energy (meV/atom) | volume (Å³/atom) | space group | cell's moment (μB) | largest atom's moment (μB) | longest Mn–S (Å) | longest Si–O (Å) | longest Si–S (Å) |
| --- | --- | --- | --- | --- | --- | --- | --- | --- | --- |
| 0.00 | 0.000 | 0.00 | 20.949 | Cm | 8.41 | 4.11 | 2.518 | 1.626 | 2.167 |
| 4.00 | 0.729 | 1.90 | 20.944 | P1 | 8.41 | 4.10 | 2.519 | 1.626 | 2.167 |
| 7.99 | 1.427 | 7.54 | 20.931 | P1 | 8.41 | 4.09 | 2.521 | 1.627 | 2.167 |
| 11.97 | 2.086 | 16.76 | 20.912 | P1 | 8.42 | 4.09 | 2.524 | 1.628 | 2.167 |
| 15.93 | 2.709 | 29.31 | 20.888 | P1 | 8.43 | 4.09 | 2.540 | 1.630 | 2.167 |
| 19.86 | 3.280 | 44.95 | 20.845 | P1 | 8.44 | 4.09 | 2.568 | 1.632 | 2.166 |
| 22.84 | 3.126 | 48.64 | 21.718 | P1 | 8.47 | 4.12 | 2.587 | 1.636 | 2.167 |

At step 6 the atoms were still moving when the relaxation stopped, with a force of 81 meV/Å, so that row is no relaxed state. In the relaxed steps the other five stresses stay within 0.011 GPa of the unstrained cell's. The first step's rise in stress over its strain is 18.2 GPa, where the elastic tensor, calculated separately, gives 18.2 for a very small one. The work of a step is the mean of stress times volume at its two ends, times its logarithmic strain, summed over the components. Up to step 5 that comes to 44.9 meV per atom, against a rise in energy of 45.0.

The stress was at its highest in the last relaxed step, and the next step did not settle, so that stress, 3.28 GPa at a strain of 19.9%, is only a lower bound on this path's strength.

### All the loads

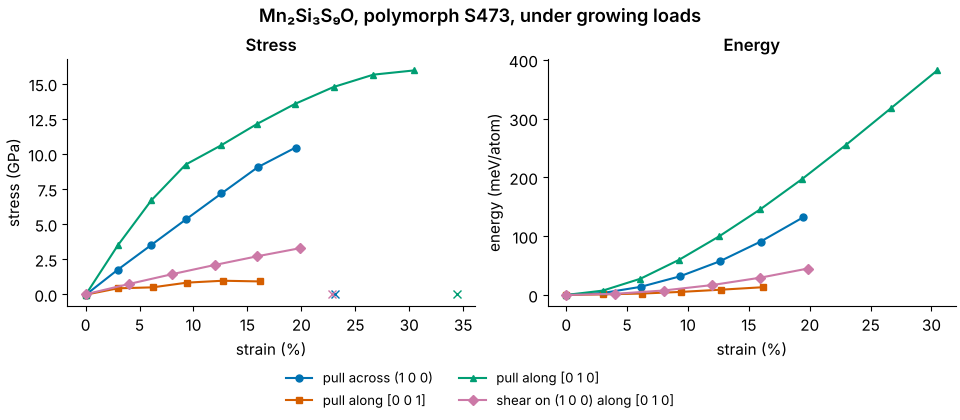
The stress (left) and the energy (right) of polymorph S473 along each load, with the other strains and the atoms relaxed at every step. A curve's peak, which lies near its highest point, is its ideal strength. A curve that ends without a peak gives only a lower bound on its strength. A cross at zero stress marks the strain of a further step, which isn't drawn since its atoms didn't settle.

In the pull across (1 0 0), the atoms were still moving when the last step stopped, with a force of 116 meV/Å. By then one Mn–S contact had come from 3.12 Å at rest to a bond's 2.81, so the structure may have been changing into another. In the pull along [0 1 0], the atoms were still moving when the last step stopped, with a force of 661 meV/Å. By then the volume had changed by -9.6% in that step and one Mn–S contact had come from 4.30 Å at rest to a bond's 2.55, so the structure may have been changing into another. In the shear on (1 0 0) along [0 1 0], the atoms were still moving when the last step stopped, with a force of 81 meV/Å. By then the volume had changed by +4.2% in that step, so the structure may have been changing into another. These strengths are for a perfect crystal at 0 K, with its symmetry kept, and along these loads alone. The weakest direction may be another, and vibrations and flaws would lower them all. Their ranges come from the steps' size alone, and leave out the k-mesh and the functional's error.

## Vibrations at the zone centre, in DFT: polymorph S473 of Mn2Si3S9O

### The relaxed cell

A calculation with spin can converge on a state that isn't the lowest. With a U, here 5.66 eV on Mn, several fillings of a partly filled shell can each be self-consistent too. So a single point in r²SCAN+rVV10+U came before the relaxation, on a coarse k-mesh and with scf.lower_state_search set to standard. At that setting our DFT code can try other magnetic orders of the same cell and keep a lower one. It doesn't always try any, and no setting proves that a state is the lowest.

That run ended at an energy of -18445.7064 eV, with a net moment of 8.40 μB in its cell. The magnetic atoms kept the relative signs that they started with. The relaxed cell has a net moment of 8.60 μB, with opposed moments (2 Mn up, 1 S down). The table has each atom that was given a starting moment or ended either run with at least 0.3 μB. These moments needn't add up to the cell's.

| Atom | Start (μB) | After the single point (μB) | Relaxed (μB) |
|---|---:|---:|---:|
| S1 | -0.04 | 0.00 | 0.00 |
| S2 | -0.04 | 0.01 | 0.01 |
| S3 | -0.04 | 0.00 | 0.00 |
| S4 | -0.04 | -0.19 | -0.15 |
| S5 | -0.04 | -0.02 | -0.03 |
| S6 | -0.04 | -0.07 | -0.07 |
| S7 | -0.04 | -0.32 | -0.31 |
| S8 | -0.04 | 0.00 | 0.00 |
| S9 | -0.04 | -0.12 | -0.07 |
| Mn1 | 4.39 | 4.42 | 4.43 |
| Mn2 | 4.39 | 4.36 | 4.35 |

Frequencies are curvatures of the energy at its minimum, and a low one moves a lot with a small error in the structure. So the cell and the atoms were relaxed again with the settings that give the forces: r²SCAN+rVV10 with a Hubbard U of 5.66 eV on Mn in our DFT code, with projector-augmented waves up to 500 eV and a mesh of 10×6×3 k-points through Γ. All the runs here are without spin–orbit coupling. Our DFT code's steps follow, between which the energy can also shift slightly as the basis follows the cell. The aim was forces under 0.004 eV/Å and stresses under 0.01 GPa.

| Step | Energy above the lowest (meV/atom) | Largest force component (eV/Å) | Pressure (GPa) |
| --- | --- | --- | --- |
| 1 | 0.976 | 0.0954 | 0.021 |
| 2 | 0.330 | 0.1625 | 0.222 |
| 3 | 0.076 | 0.0378 | 0.051 |
| 4 | 0.015 | 0.0158 | -0.010 |
| 5 | 0.002 | 0.0084 | -0.004 |
| 6 | 0.000 | 0.0052 | -0.001 |
| 7 | 0.000 | 0.0022 | 0.000 |

The volume went from 21.364 to 21.493 Å³ per atom. The total energy at rest is -1229.7186 eV per atom, which compares only with runs of the same build and settings and the same U. The space group is Cm and the point group m. The primitive cell that it returned, averaged over that symmetry, has these vectors, as rows in Å. They fix the Cartesian axes x, y and z of every tensor below:

```
 0.0000   3.3773   0.0000
-0.5746   0.0000   6.3481
15.0305  -1.6886   0.0746
```

The conventional cell, to whose axes a, b and c the modes' labels refer, is:

```
30.0611   0.0000   0.1492
 0.0000   3.3773   0.0000
-0.5746   0.0000   6.3481
```

| Atom | Fractional coordinates in the primitive cell | Moment (μB) |
| --- | --- | --- |
| O1 | 0.75384 0.66478 0.50769 | 0.00 |
| Si1 | 0.90442 0.97160 0.80884 | 0.01 |
| Si2 | 0.70831 0.78458 0.41662 | 0.00 |
| Si3 | 0.80726 0.64513 0.61452 | 0.00 |
| S1 | 0.32551 0.46381 0.65102 | 0.00 |
| S2 | 0.42933 0.16253 0.85866 | 0.01 |
| S3 | 0.83360 0.96498 0.66721 | 0.00 |
| S4 | 0.03118 0.05635 0.06236 | -0.15 |
| S5 | 0.93131 0.67867 0.86262 | -0.03 |
| S6 | 0.65652 0.53935 0.31305 | -0.07 |
| S7 | 0.54325 0.51041 0.08649 | -0.31 |
| S8 | 0.20745 0.99511 0.41490 | 0.00 |
| S9 | 0.09611 0.02818 0.19221 | -0.07 |
| Mn1 | 0.49116 0.78612 0.98231 | 4.43 |
| Mn2 | 0.09939 0.61807 0.19878 | 4.35 |

The spins are collinear and parallel, with 8.6 μB in the cell: opposed moments (2 Mn up, 1 S down); started from the lowest order of the magnetic calculations.

The U is the same as in the magnetic calculations, where it is calculated by linear response. A U belongs to its program's projectors, so this one is our DFT code's alone.

On the 10×6×3 k-mesh, r²SCAN+rVV10+U gives this structure no gap. The levels are filled as a metal's, with a Gaussian smearing of 0.05 eV, and the frequencies can depend on both that width and the mesh. The response to an electric field wasn't calculated, as that is done here only for gaps above 0.3 eV.

### Displaced cells and force constants

Each atom that symmetry doesn't relate to an earlier one was moved by 0.015 Å, in as many directions as its site's symmetry needs, and in both senses unless symmetry turns one into the other. That takes 60 cells, where there would be 90 without symmetry. Our DFT code returned these energies in eV (at zero smearing) and forces along x, y and z in eV/Å, with the shifts in Å:

```
at rest; energy -18445.778304
O1 -0.00218 0.00000 -0.00038
Si1 -0.00122 0.00000 -0.00068
Si2 0.00101 0.00000 0.00003
Si3 0.00102 0.00000 0.00059
S1 0.00026 0.00000 0.00015
S2 0.00002 0.00000 0.00028
S3 -0.00046 0.00000 0.00043
S4 0.00033 -0.00001 0.00061
S5 0.00107 0.00000 0.00004
S6 0.00012 0.00000 -0.00015
S7 0.00063 -0.00001 0.00033
S8 0.00043 0.00000 0.00039
S9 -0.00124 0.00000 -0.00019
Mn1 0.00023 0.00001 -0.00047
Mn2 -0.00002 0.00001 -0.00096

O1 moved by 0.01491 -0.00167 0.00007; energy -18445.772166
O1 -0.81239 0.00483 0.19701
Si1 -0.03652 0.00020 0.02174
Si2 0.28202 -0.00175 -0.16032
Si3 0.40817 -0.00127 -0.05022
S1 0.03287 -0.00141 -0.00693
S2 0.01305 0.00013 -0.00406
S3 0.04286 0.00025 0.01666
S4 -0.00007 0.00001 0.00392
S5 0.01105 -0.00003 -0.01302
S6 0.05433 0.00065 0.00898
S7 -0.00190 -0.00005 -0.00363
S8 0.02017 -0.00149 -0.01642
S9 -0.00038 -0.00001 -0.00119
Mn1 -0.00358 0.00001 0.00074
Mn2 -0.00970 -0.00008 0.00675

O1 moved by -0.01491 0.00167 -0.00007; energy -18445.772473
O1 0.79676 -0.00495 -0.21031
Si1 0.03529 -0.00020 -0.02229
Si2 -0.30809 0.00111 0.17590
Si3 -0.36858 0.00203 0.04604
S1 -0.03160 0.00134 0.00722
S2 -0.01334 -0.00013 0.00435
S3 -0.04387 -0.00022 -0.01467
S4 0.00027 -0.00002 -0.00224
S5 -0.01068 0.00003 0.01245
S6 -0.05377 -0.00069 -0.00885
S7 0.00250 0.00003 0.00404
S8 -0.01863 0.00157 0.01765
S9 -0.00174 0.00001 0.00083
Mn1 0.00632 0.00000 -0.00167
Mn2 0.00916 0.00009 -0.00844

O1 moved by -0.00135 0.00000 0.01494; energy -18445.776801
O1 0.28103 0.00000 -0.17807
Si1 0.00183 0.00000 -0.00100
Si2 -0.18081 0.00000 0.13378
Si3 -0.06766 0.00000 0.04711
S1 -0.02549 0.00000 -0.00300
S2 -0.00013 0.00000 0.00151
S3 0.01335 0.00000 -0.00316
S4 0.00016 -0.00001 -0.00005
S5 -0.00148 0.00000 0.00143
S6 0.00225 0.00000 -0.00648
S7 0.00060 -0.00001 0.00086
S8 -0.02777 0.00000 0.00879
S9 -0.00059 0.00000 0.00012
Mn1 0.00194 0.00001 -0.00059
Mn2 0.00279 0.00001 -0.00124

O1 moved by 0.00135 0.00000 -0.01494; energy -18445.776798
O1 -0.27422 0.00000 0.17443
Si1 -0.00408 0.00000 -0.00044
Si2 0.17323 0.00000 -0.13213
Si3 0.06840 0.00000 -0.04485
S1 0.02623 0.00000 0.00333
S2 0.00010 0.00000 -0.00094
S3 -0.01438 0.00000 0.00406
S4 0.00047 -0.00001 0.00127
S5 0.00353 0.00000 -0.00134
S6 -0.00197 0.00000 0.00609
S7 0.00065 -0.00001 -0.00020
S8 0.02806 0.00000 -0.00774
S9 -0.00184 0.00000 -0.00051
Mn1 -0.00138 0.00001 -0.00036
Mn2 -0.00278 0.00001 -0.00066

Si1 moved by 0.01491 -0.00167 0.00007; energy -18445.775854
O1 -0.03567 0.00020 -0.00093
Si1 -0.32683 0.01780 -0.00911
Si2 0.02925 0.00001 0.00530
Si3 0.02970 -0.00029 0.03712
S1 -0.00184 0.00006 -0.01273
S2 0.06491 -0.01470 0.06724
S3 0.17433 -0.00122 -0.00986
S4 0.00177 -0.00001 0.00066
S5 0.05523 -0.00164 -0.06038
S6 -0.01211 0.00000 -0.00609
S7 0.00304 -0.00009 0.00196
S8 -0.00578 -0.00003 -0.00173
S9 -0.00024 0.00004 -0.00037
Mn1 0.01965 -0.00012 -0.00785
Mn2 0.00459 0.00001 -0.00323

Si1 moved by -0.01491 0.00167 -0.00007; energy -18445.775726
O1 0.03538 -0.00021 -0.00025
Si1 0.34065 -0.01678 0.01202
Si2 -0.03053 -0.00001 -0.00619
Si3 -0.03129 0.00030 -0.03810
S1 0.00289 -0.00005 0.01359
S2 -0.06684 0.01385 -0.06708
S3 -0.18981 0.00101 0.01151
S4 -0.00208 -0.00001 0.00141
S5 -0.05551 0.00171 0.05672
S6 0.01411 0.00000 0.00668
S7 -0.00311 0.00008 -0.00186
S8 0.00726 0.00003 0.00279
S9 -0.00139 -0.00004 0.00003
Mn1 -0.01464 0.00012 0.00682
Mn2 -0.00508 0.00001 0.00191

Si1 moved by -0.00135 0.00000 0.01494; energy -18445.775710
O1 0.02373 0.00000 0.00129
Si1 0.01439 0.00000 -0.33539
Si2 -0.01708 0.00000 -0.00175
Si3 0.00159 0.00000 -0.01515
S1 -0.00169 0.00000 0.00451
S2 0.05159 0.00000 0.14854
S3 -0.01816 0.00000 0.03655
S4 -0.00509 -0.00001 -0.00084
S5 -0.06280 0.00000 0.17426
S6 0.00867 0.00000 0.00391
S7 -0.00161 -0.00001 -0.00088
S8 0.00314 0.00000 0.00119
S9 0.00102 0.00000 0.00092
Mn1 0.00494 0.00001 -0.01734
Mn2 -0.00263 0.00001 0.00019

Si1 moved by 0.00135 0.00000 -0.01494; energy -18445.775796
O1 -0.02703 0.00000 -0.00223
Si1 -0.02866 0.00000 0.34517
Si2 0.01831 0.00000 0.00153
Si3 -0.00045 0.00000 0.01652
S1 0.00233 0.00000 -0.00433
S2 -0.04863 0.00000 -0.14702
S3 0.01894 0.00000 -0.03579
S4 0.00509 -0.00001 0.00246
S5 0.07082 0.00000 -0.18684
S6 -0.00794 0.00000 -0.00398
S7 0.00226 -0.00001 0.00132
S8 -0.00216 0.00000 -0.00035
S9 -0.00306 0.00000 -0.00130
Mn1 -0.00234 0.00001 0.01672
Mn2 0.00254 0.00001 -0.00188

Si2 moved by 0.01491 -0.00167 0.00007; energy -18445.774689
O1 0.30666 -0.00116 -0.15793
Si1 0.02960 0.00001 -0.01539
Si2 -0.49856 0.01936 0.10894
Si3 0.08427 -0.00024 -0.00054
S1 -0.01305 -0.00023 0.00229
S2 -0.01062 0.00000 0.00288
S3 -0.02271 0.00003 -0.00771
S4 0.00372 -0.00005 -0.00042
S5 -0.00997 0.00001 0.01035
S6 0.06984 -0.00226 0.07900
S7 0.00580 0.00010 0.00404
S8 0.03875 -0.01582 -0.01786
S9 -0.00545 0.00001 0.00003
Mn1 0.00616 0.00000 -0.00199
Mn2 0.01558 0.00022 -0.00569

Si2 moved by -0.01491 0.00167 -0.00007; energy -18445.774646
O1 -0.28326 0.00170 0.14104
Si1 -0.03094 -0.00001 0.01444
Si2 0.47489 -0.02005 -0.08566
Si3 -0.08278 0.00027 0.00019
S1 0.01380 0.00024 -0.00177
S2 0.01039 0.00000 -0.00248
S3 0.02125 -0.00003 0.00905
S4 -0.00336 0.00003 0.00192
S5 0.01091 -0.00001 -0.01060
S6 -0.07193 0.00212 -0.08394
S7 -0.00503 -0.00012 -0.00348
S8 -0.03680 0.01605 0.01683
S9 0.00318 -0.00001 -0.00041
Mn1 -0.00422 0.00002 0.00102
Mn2 -0.01610 -0.00020 0.00385

Si2 moved by -0.00135 0.00000 0.01494; energy -18445.774882
O1 -0.19314 0.00000 0.13003
Si1 0.00186 0.00000 -0.00040
Si2 0.14244 0.00000 -0.44793
Si3 -0.01486 0.00000 0.00482
S1 0.00381 0.00000 -0.00221
S2 0.00023 0.00000 0.00067
S3 0.00413 0.00000 0.00125
S4 0.00057 -0.00001 0.00095
S5 -0.00040 0.00000 0.00157
S6 0.06748 0.00000 0.12156
S7 0.00489 -0.00001 0.00245
S8 -0.01125 0.00000 0.19895
S9 -0.00434 0.00000 0.00025
Mn1 -0.00062 0.00001 -0.00085
Mn2 -0.00080 0.00001 -0.01112

Si2 moved by 0.00135 0.00000 -0.01494; energy -18445.774827
O1 0.19824 0.00000 -0.13248
Si1 -0.00436 0.00000 -0.00086
Si2 -0.14492 0.00000 0.44906
Si3 0.01696 0.00000 -0.00357
S1 -0.00325 0.00000 0.00244
S2 -0.00017 0.00000 -0.00015
S3 -0.00508 0.00000 -0.00035
S4 -0.00005 -0.00001 0.00033
S5 0.00248 0.00000 -0.00157
S6 -0.07176 0.00000 -0.12553
S7 -0.00371 -0.00001 -0.00177
S8 0.01152 0.00000 -0.19393
S9 0.00224 0.00000 -0.00070
Mn1 0.00121 0.00001 -0.00012
Mn2 0.00068 0.00001 0.00920

Si3 moved by 0.01491 -0.00167 0.00007; energy -18445.774334
O1 0.36699 -0.00198 -0.03109
Si1 0.03007 -0.00029 0.00345
Si2 0.08340 -0.00027 -0.00838
Si3 -0.53459 0.02139 0.08031
S1 0.06916 -0.01800 -0.07490
S2 -0.00362 -0.00044 0.00138
S3 0.02022 -0.00043 0.02503
S4 0.00059 0.00000 -0.00130
S5 -0.00818 0.00003 0.00789
S6 -0.02205 0.00009 -0.00857
S7 0.00279 -0.00001 0.00293
S8 -0.01505 -0.00009 0.00777
S9 -0.00160 -0.00001 0.00053
Mn1 0.00433 0.00000 -0.00011
Mn2 0.00757 0.00000 -0.00495

Si3 moved by -0.01491 0.00167 -0.00007; energy -18445.773956
O1 -0.40959 0.00132 0.03419
Si1 -0.03180 0.00030 -0.00408
Si2 -0.08375 0.00023 0.00819
Si3 0.57899 -0.01966 -0.08432
S1 -0.07078 0.01692 0.07516
S2 0.00351 0.00044 -0.00101
S3 -0.02188 0.00046 -0.02348
S4 -0.00024 -0.00001 0.00282
S5 0.00910 -0.00003 -0.00824
S6 0.02311 -0.00010 0.00862
S7 -0.00196 0.00000 -0.00245
S8 0.01625 0.00009 -0.00688
S9 -0.00062 0.00000 -0.00091
Mn1 -0.00242 0.00001 -0.00083
Mn2 -0.00790 0.00002 0.00323

Si3 moved by -0.00135 0.00000 0.01494; energy -18445.775268
O1 -0.08414 0.00000 0.04350
Si1 0.03472 0.00000 -0.01341
Si2 -0.00725 0.00000 0.00475
Si3 0.13096 0.00000 -0.39937
S1 -0.07222 0.00000 0.17038
S2 -0.01333 0.00000 -0.00170
S3 0.01318 0.00000 0.19101
S4 0.00089 -0.00001 -0.00066
S5 -0.00065 0.00000 0.00677
S6 -0.00114 0.00000 -0.00164
S7 0.00067 -0.00001 0.00115
S8 -0.00027 0.00000 0.00126
S9 -0.00185 0.00000 0.00028
Mn1 -0.00099 0.00001 -0.00072
Mn2 0.00143 0.00001 -0.00159

Si3 moved by 0.00135 0.00000 -0.01494; energy -18445.775245
O1 0.08294 0.00000 -0.04566
Si1 -0.03574 0.00000 0.01205
Si2 0.00868 0.00000 -0.00509
Si3 -0.13861 0.00000 0.39164
S1 0.07562 0.00000 -0.17171
S2 0.01299 0.00000 0.00220
S3 -0.01062 0.00000 -0.17828
S4 -0.00040 -0.00001 0.00197
S5 0.00192 0.00000 -0.00663
S6 0.00162 0.00000 0.00149
S7 0.00038 -0.00001 -0.00056
S8 0.00120 0.00000 -0.00029
S9 -0.00052 0.00000 -0.00066
Mn1 0.00211 0.00001 -0.00023
Mn2 -0.00155 0.00001 -0.00023

S1 moved by 0.01491 -0.00167 0.00007; energy -18445.777585
O1 0.02987 -0.00132 -0.02310
Si1 -0.00368 0.00005 -0.00291
Si2 -0.01243 -0.00023 0.00232
Si3 0.07188 -0.01694 -0.06580
S1 -0.09372 0.01966 0.08245
S2 0.00204 0.00000 -0.00061
S3 -0.00642 -0.00092 0.00592
S4 0.00043 0.00000 0.00076
S5 0.00799 -0.00024 0.00177
S6 0.00398 0.00002 0.00138
S7 0.00017 -0.00002 0.00002
S8 0.00333 -0.00010 -0.00103
S9 -0.00131 0.00000 -0.00026
Mn1 -0.00073 0.00003 -0.00063
Mn2 -0.00140 0.00000 -0.00027

S1 moved by -0.01491 0.00167 -0.00007; energy -18445.777605
O1 -0.03477 0.00143 0.02269
Si1 0.00127 -0.00005 0.00149
Si2 0.01443 0.00024 -0.00228
Si3 -0.06798 0.01799 0.06732
S1 0.09280 -0.02082 -0.08270
S2 -0.00194 0.00000 0.00113
S3 0.00542 0.00092 -0.00520
S4 0.00023 -0.00002 0.00045
S5 -0.00571 0.00022 -0.00161
S6 -0.00373 -0.00002 -0.00168
S7 0.00109 0.00001 0.00065
S8 -0.00249 0.00011 0.00184
S9 -0.00118 0.00000 -0.00013
Mn1 0.00121 -0.00002 -0.00031
Mn2 0.00136 0.00001 -0.00164

S1 moved by -0.00135 0.00000 0.01494; energy -18445.776783
O1 -0.01211 0.00000 -0.00221
Si1 -0.01424 0.00000 0.00280
Si2 0.00419 0.00000 -0.00231
Si3 -0.08272 0.00000 0.17168
S1 0.09369 0.00000 -0.19473
S2 0.00173 0.00000 0.00162
S3 0.00592 0.00000 0.02374
S4 0.00020 -0.00001 0.00091
S5 0.00332 0.00000 -0.00135
S6 0.00023 0.00000 0.00026
S7 0.00063 -0.00001 0.00015
S8 -0.00019 0.00000 0.00121
S9 -0.00111 0.00000 -0.00030
Mn1 0.00072 0.00001 -0.00060
Mn2 -0.00026 0.00001 -0.00087

S1 moved by 0.00135 0.00000 -0.01494; energy -18445.776802
O1 0.00794 0.00000 0.00125
Si1 0.01191 0.00000 -0.00404
Si2 -0.00235 0.00000 0.00239
Si3 0.08205 0.00000 -0.16890
S1 -0.09069 0.00000 0.19316
S2 -0.00163 0.00000 -0.00113
S3 -0.00676 0.00000 -0.02246
S4 0.00045 -0.00001 0.00032
S5 -0.00129 0.00000 0.00138
S6 0.00005 0.00000 -0.00056
S7 0.00062 -0.00001 0.00050
S8 0.00108 0.00000 -0.00044
S9 -0.00136 0.00000 -0.00009
Mn1 -0.00021 0.00001 -0.00033
Mn2 0.00022 0.00001 -0.00104

S2 moved by 0.01491 -0.00167 0.00007; energy -18445.777641
O1 0.01112 0.00012 0.00069
Si1 0.06556 -0.01384 0.05582
Si2 -0.00958 0.00000 -0.00074
Si3 -0.00261 -0.00043 -0.01291
S1 0.00221 0.00000 0.00204
S2 -0.08575 0.01591 -0.06466
S3 0.01634 -0.00042 0.02466
S4 0.00942 0.00018 -0.00054
S5 -0.00898 -0.00112 -0.01118
S6 0.00448 -0.00001 0.00168
S7 0.00067 0.00002 -0.00009
S8 0.00273 0.00000 0.00083
S9 -0.00092 -0.00025 -0.00008
Mn1 -0.00314 -0.00018 0.00437
Mn2 -0.00156 0.00002 0.00011

S2 moved by -0.01491 0.00167 -0.00007; energy -18445.777662
O1 -0.01531 -0.00014 -0.00148
Si1 -0.06655 0.01470 -0.05760
Si2 0.01144 0.00000 0.00076
Si3 0.00444 0.00045 0.01405
S1 -0.00175 0.00000 -0.00168
S2 0.08485 -0.01679 0.06575
S3 -0.01776 0.00045 -0.02406
S4 -0.00855 -0.00019 0.00172
S5 0.01081 0.00111 0.01137
S6 -0.00416 0.00001 -0.00195
S7 0.00056 -0.00002 0.00074
S8 -0.00185 0.00000 -0.00003
S9 -0.00149 0.00024 -0.00029
Mn1 0.00381 0.00018 -0.00530
Mn2 0.00151 0.00000 -0.00199

S2 moved by -0.00135 0.00000 0.01494; energy -18445.777025
O1 -0.00756 0.00000 0.00037
Si1 0.05809 0.00000 0.14745
Si2 0.00460 0.00000 0.00073
Si3 0.00251 0.00000 -0.00011
S1 -0.00081 0.00000 0.00130
S2 -0.05563 0.00000 -0.17991
S3 0.00444 0.00000 -0.00289
S4 -0.00155 -0.00001 0.00197
S5 -0.00369 0.00000 0.02772
S6 -0.00179 0.00000 -0.00112
S7 0.00170 -0.00001 0.00109
S8 -0.00003 0.00000 0.00022
S9 -0.00178 0.00000 -0.00140
Mn1 0.00090 0.00001 0.00569
Mn2 0.00060 0.00001 -0.00111

S2 moved by 0.00135 0.00000 -0.01494; energy -18445.776956
O1 0.00334 0.00000 -0.00111
Si1 -0.06315 0.00000 -0.14997
Si2 -0.00271 0.00000 -0.00071
Si3 -0.00057 0.00000 0.00113
S1 0.00130 0.00000 -0.00095
S2 0.05782 0.00000 0.18207
S3 -0.00518 0.00000 0.00401
S4 0.00210 -0.00001 -0.00067
S5 0.00585 0.00000 -0.02818
S6 0.00208 0.00000 0.00084
S7 -0.00046 -0.00001 -0.00044
S8 0.00091 0.00000 0.00058
S9 -0.00065 0.00000 0.00100
Mn1 -0.00005 0.00001 -0.00682
Mn2 -0.00064 0.00001 -0.00079

S3 moved by 0.01491 -0.00167 0.00007; energy -18445.776334
O1 0.04129 0.00021 0.01710
Si1 0.18789 -0.00098 -0.00210
Si2 -0.02137 0.00003 0.00255
Si3 0.02189 -0.00045 0.01496
S1 -0.00556 -0.00092 0.00618
S2 0.01742 -0.00042 0.00671
S3 -0.26429 0.00213 -0.04256
S4 0.00056 0.00000 0.00152
S5 0.01469 0.00042 -0.00599
S6 0.00893 -0.00001 0.00336
S7 0.00114 0.00002 -0.00066
S8 0.00512 0.00002 0.00083
S9 -0.00146 -0.00002 -0.00068
Mn1 -0.00300 -0.00004 -0.00154
Mn2 -0.00324 0.00001 0.00032

S3 moved by -0.01491 0.00167 -0.00007; energy -18445.776437
O1 -0.04555 -0.00025 -0.01840
Si1 -0.17649 0.00125 0.00154
Si2 0.02274 -0.00003 -0.00266
Si3 -0.02024 0.00044 -0.01428
S1 0.00629 0.00093 -0.00562
S2 -0.01686 0.00045 -0.00596
S3 0.24922 -0.00241 0.04341
S4 -0.00001 -0.00001 -0.00021
S5 -0.01253 -0.00040 0.00574
S6 -0.00839 0.00000 -0.00352
S7 0.00000 -0.00003 0.00125
S8 -0.00419 -0.00001 0.00000
S9 -0.00093 0.00002 0.00029
Mn1 0.00385 0.00005 0.00059
Mn2 0.00310 0.00000 -0.00215

S3 moved by -0.00135 0.00000 0.01494; energy -18445.776539
O1 0.00964 0.00000 -0.00426
Si1 -0.02902 0.00000 0.03486
Si2 -0.00545 0.00000 -0.00015
Si3 0.02036 0.00000 0.18032
S1 0.00622 0.00000 0.02302
S2 0.02282 0.00000 -0.00162
S3 -0.01659 0.00000 -0.23399
S4 0.00080 -0.00001 0.00181
S5 -0.01115 0.00000 -0.00366
S6 0.00315 0.00000 0.00122
S7 -0.00016 -0.00001 -0.00021
S8 0.00184 0.00000 0.00066
S9 -0.00099 0.00000 -0.00061
Mn1 -0.00033 0.00001 0.00270
Mn2 -0.00113 0.00001 -0.00008

S3 moved by 0.00135 0.00000 -0.01494; energy -18445.776503
O1 -0.01388 0.00000 0.00335
Si1 0.02616 0.00000 -0.03583
Si2 0.00734 0.00000 0.00024
Si3 -0.02275 0.00000 -0.19074
S1 -0.00577 0.00000 -0.02312
S2 -0.02291 0.00000 0.00201
S3 0.02074 0.00000 0.24658
S4 -0.00020 -0.00001 -0.00056
S5 0.01306 0.00000 0.00381
S6 -0.00284 0.00000 -0.00150
S7 0.00135 -0.00001 0.00085
S8 -0.00098 0.00000 0.00012
S9 -0.00144 0.00000 0.00022
Mn1 0.00105 0.00001 -0.00364
Mn2 0.00109 0.00001 -0.00180

S4 moved by 0.01491 -0.00167 0.00007; energy -18445.775994
O1 -0.00226 0.00001 -0.00054
Si1 0.00071 0.00000 -0.00556
Si2 0.00443 -0.00004 0.00053
Si3 0.00136 0.00001 0.00123
S1 0.00037 0.00001 0.00004
S2 0.00891 0.00018 -0.00071
S3 -0.00015 0.00001 0.00098
S4 -0.31722 0.00452 0.02021
S5 0.00948 0.00027 0.00950
S6 0.00148 -0.00006 0.00098
S7 -0.00052 -0.00043 0.00834
S8 0.00351 0.00013 -0.00125
S9 0.29003 -0.00222 -0.02423
Mn1 -0.00532 -0.00241 -0.00075
Mn2 0.00519 0.00001 -0.00877

S4 moved by -0.01491 0.00167 -0.00007; energy -18445.776042
O1 -0.00188 -0.00002 -0.00019
Si1 -0.00336 0.00000 0.00430
Si2 -0.00265 0.00004 -0.00074
Si3 0.00054 -0.00001 -0.00011
S1 0.00017 -0.00001 0.00027
S2 -0.00905 -0.00019 0.00130
S3 -0.00072 0.00000 -0.00008
S4 0.29552 -0.00505 -0.01637
S5 -0.00752 -0.00028 -0.00963
S6 -0.00096 0.00006 -0.00117
S7 0.00152 0.00040 -0.00750
S8 -0.00265 -0.00012 0.00213
S9 -0.26968 0.00257 0.02157
Mn1 0.00581 0.00261 -0.00048
Mn2 -0.00506 0.00001 0.00671

S4 moved by -0.00135 0.00000 0.01494; energy -18445.777684
O1 0.00104 0.00000 -0.00075
Si1 -0.00190 0.00000 -0.00179
Si2 -0.00056 0.00000 0.00013
Si3 -0.00115 0.00000 -0.00098
S1 0.00042 0.00000 0.00047
S2 -0.00196 0.00000 0.00154
S3 0.00040 0.00000 0.00164
S4 0.04752 0.00001 -0.07180
S5 -0.00127 0.00000 -0.00066
S6 0.00103 0.00000 0.00098
S7 -0.00416 -0.00001 0.01588
S8 0.00007 0.00000 -0.00028
S9 -0.05265 0.00000 0.01985
Mn1 0.01326 0.00001 0.03092
Mn2 -0.00008 0.00001 0.00484

S4 moved by 0.00135 0.00000 -0.01494; energy -18445.777779
O1 -0.00521 0.00000 -0.00002
Si1 -0.00065 0.00000 0.00067
Si2 0.00244 0.00000 -0.00016
Si3 0.00304 0.00000 0.00214
S1 0.00014 0.00000 -0.00017
S2 0.00194 0.00000 -0.00107
S3 -0.00127 0.00000 -0.00078
S4 -0.04530 0.00001 0.07265
S5 0.00359 0.00000 0.00072
S6 -0.00066 0.00000 -0.00122
S7 0.00532 -0.00001 -0.01527
S8 0.00081 0.00000 0.00108
S9 0.04908 0.00000 -0.01931
Mn1 -0.01344 0.00001 -0.03259
Mn2 0.00019 0.00001 -0.00667

S5 moved by 0.01491 -0.00167 0.00007; energy -18445.777456
O1 0.00929 -0.00003 -0.00195
Si1 0.05448 -0.00173 -0.05997
Si2 -0.00991 0.00001 -0.00244
Si3 -0.00815 0.00003 -0.00184
S1 0.00707 -0.00022 0.00310
S2 -0.00990 -0.00112 -0.00541
S3 0.01290 0.00040 -0.01010
S4 0.00868 0.00027 -0.00099
S5 -0.12393 0.00802 0.05460
S6 0.00505 0.00006 0.00232
S7 0.00504 -0.00028 0.00073
S8 0.00295 0.00001 0.00151
S9 -0.00506 -0.00003 0.00141
Mn1 0.05388 -0.00534 0.02078
Mn2 -0.00237 -0.00005 -0.00177

S5 moved by -0.01491 0.00167 -0.00007; energy -18445.777304
O1 -0.01232 0.00002 0.00108
Si1 -0.05679 0.00162 0.06135
Si2 0.01086 -0.00001 0.00230
Si3 0.00904 -0.00003 0.00224
S1 -0.00662 0.00024 -0.00272
S2 0.00992 0.00111 0.00564
S3 -0.01439 -0.00041 0.01162
S4 -0.00844 -0.00028 0.00231
S5 0.12361 -0.00727 -0.05838
S6 -0.00432 -0.00007 -0.00241
S7 -0.00412 0.00028 -0.00022
S8 -0.00188 0.00000 -0.00066
S9 0.00290 0.00002 -0.00185
Mn1 -0.04967 0.00473 -0.02040
Mn2 0.00223 0.00006 0.00009

S5 moved by -0.00135 0.00000 0.01494; energy -18445.776546
O1 -0.01573 0.00000 -0.00004
Si1 -0.06992 0.00000 0.18621
Si2 0.01226 0.00000 0.00267
Si3 0.00967 0.00000 0.00819
S1 0.00137 0.00000 -0.00132
S2 -0.01050 0.00000 0.02781
S3 -0.00742 0.00000 -0.00285
S4 0.00892 -0.00001 0.00110
S5 0.07347 0.00000 -0.23807
S6 -0.00510 0.00000 -0.00298
S7 -0.00268 -0.00001 0.00217
S8 -0.00170 0.00000 -0.00061
S9 -0.00343 0.00000 0.00103
Mn1 0.00864 0.00000 0.01800
Mn2 0.00215 0.00001 -0.00132

S5 moved by 0.00135 0.00000 -0.01494; energy -18445.776513
O1 0.01194 0.00000 -0.00076
Si1 0.05953 0.00000 -0.17520
Si2 -0.01066 0.00000 -0.00278
Si3 -0.00807 0.00000 -0.00707
S1 -0.00080 0.00000 0.00162
S2 0.01056 0.00000 -0.02703
S3 0.00674 0.00000 0.00373
S4 -0.00869 -0.00001 0.00045
S5 -0.06472 0.00000 0.22563
S6 0.00558 0.00000 0.00281
S7 0.00363 -0.00001 -0.00165
S8 0.00263 0.00000 0.00143
S9 0.00127 0.00000 -0.00145
Mn1 -0.00675 0.00001 -0.01928
Mn2 -0.00219 0.00001 -0.00046

S6 moved by 0.01491 -0.00167 0.00007; energy -18445.776856
O1 0.05260 0.00069 0.00675
Si1 -0.01449 0.00000 0.00653
Si2 0.07335 -0.00211 0.07892
Si3 -0.02172 0.00010 -0.00294
S1 0.00414 0.00002 0.00061
S2 0.00434 -0.00001 -0.00129
S3 0.00817 0.00000 0.00427
S4 0.00149 -0.00006 0.00159
S5 0.00564 0.00007 -0.00496
S6 -0.18651 0.00840 -0.08612
S7 0.00244 0.00056 -0.00180
S8 0.00244 -0.00120 0.01385
S9 0.00116 -0.00022 -0.00008
Mn1 0.00032 -0.00003 -0.00123
Mn2 0.06664 -0.00619 -0.01409

S6 moved by -0.01491 0.00167 -0.00007; energy -18445.776958
O1 -0.05551 -0.00065 -0.00718
Si1 0.01224 0.00000 -0.00771
Si2 -0.06849 0.00228 -0.07408
Si3 0.02347 -0.00009 0.00388
S1 -0.00358 -0.00002 -0.00028
S2 -0.00434 0.00001 0.00178
S3 -0.00915 0.00001 -0.00328
S4 -0.00096 0.00005 -0.00033
S5 -0.00380 -0.00007 0.00489
S6 0.18555 -0.00935 0.07971
S7 -0.00123 -0.00056 0.00250
S8 -0.00167 0.00120 -0.01288
S9 -0.00353 0.00023 -0.00034
Mn1 0.00057 0.00004 0.00032
Mn2 -0.06955 0.00693 0.01299

S6 moved by -0.00135 0.00000 0.01494; energy -18445.777205
O1 0.00197 0.00000 -0.00650
Si1 -0.00657 0.00000 0.00209
Si2 0.07812 0.00000 0.12579
Si3 -0.00562 0.00000 -0.00148
S1 0.00146 0.00000 0.00066
S2 0.00147 0.00000 -0.00042
S3 0.00221 0.00000 0.00178
S4 0.00133 -0.00001 0.00176
S5 0.00300 0.00000 -0.00224
S6 -0.06798 0.00000 -0.15147
S7 0.00235 -0.00001 -0.00351
S8 0.01513 0.00000 0.01176
S9 -0.00443 0.00000 0.00428
Mn1 0.00016 0.00001 0.00021
Mn2 -0.02260 0.00001 0.01728

S6 moved by 0.00135 0.00000 -0.01494; energy -18445.777251
O1 -0.00615 0.00000 0.00572
Si1 0.00405 0.00000 -0.00337
Si2 -0.07110 0.00000 -0.12221
Si3 0.00748 0.00000 0.00257
S1 -0.00091 0.00000 -0.00035
S2 -0.00140 0.00000 0.00094
S3 -0.00310 0.00000 -0.00087
S4 -0.00059 -0.00001 -0.00046
S5 -0.00091 0.00000 0.00225
S6 0.06299 0.00000 0.14805
S7 -0.00123 -0.00001 0.00418
S8 -0.01398 0.00000 -0.01069
S9 0.00188 0.00000 -0.00470
Mn1 0.00043 0.00001 -0.00122
Mn2 0.02254 0.00001 -0.01985

S7 moved by 0.01491 -0.00167 0.00007; energy -18445.777533
O1 -0.00429 -0.00004 -0.00060
Si1 0.00193 -0.00008 -0.00231
Si2 0.00637 0.00011 0.00477
Si3 0.00333 0.00000 0.00090
S1 -0.00019 -0.00001 0.00012
S2 0.00006 0.00002 0.00131
S3 0.00011 0.00003 -0.00024
S4 -0.00076 -0.00043 -0.00408
S5 0.00552 -0.00027 -0.00271
S6 0.00207 0.00056 0.00189
S7 -0.10868 0.00813 0.00971
S8 0.00017 0.00002 -0.00030
S9 0.00171 -0.00017 0.00026
Mn1 0.02931 -0.00011 -0.02643
Mn2 0.06334 -0.00775 0.01771

S7 moved by -0.01491 0.00167 -0.00007; energy -18445.777437
O1 0.00021 0.00004 -0.00013
Si1 -0.00451 0.00008 0.00100
Si2 -0.00445 -0.00011 -0.00487
Si3 -0.00145 0.00000 0.00019
S1 0.00073 0.00002 0.00019
S2 -0.00003 -0.00002 -0.00085
S3 -0.00102 -0.00002 0.00117
S4 0.00117 0.00041 0.00545
S5 -0.00369 0.00029 0.00274
S6 -0.00153 -0.00056 -0.00193
S7 0.10760 -0.00732 -0.01244
S8 0.00068 -0.00002 0.00110
S9 -0.00333 0.00017 -0.00063
Mn1 -0.03013 0.00004 0.02721
Mn2 -0.06026 0.00701 -0.01817

S7 moved by -0.00135 0.00000 0.01494; energy -18445.777700
O1 -0.00574 0.00000 -0.00017
Si1 0.00042 0.00000 -0.00144
Si2 0.00419 0.00000 0.00199
Si3 0.00343 0.00000 0.00164
S1 0.00000 0.00000 -0.00005
S2 -0.00038 0.00000 0.00088
S3 -0.00145 0.00000 -0.00011
S4 0.00833 -0.00001 0.01735
S5 0.00116 0.00000 0.00223
S6 -0.00213 0.00000 -0.00436
S7 0.02297 0.00000 -0.08081
S8 0.00014 0.00000 -0.00054
S9 -0.00870 0.00000 0.00983
Mn1 -0.03955 0.00001 0.04024
Mn2 0.01734 0.00001 0.01331

S7 moved by 0.00135 0.00000 -0.01494; energy -18445.777674
O1 0.00156 0.00000 -0.00058
Si1 -0.00295 0.00000 0.00012
Si2 -0.00235 0.00000 -0.00205
Si3 -0.00152 0.00000 -0.00049
S1 0.00054 0.00000 0.00035
S2 0.00047 0.00000 -0.00037
S3 0.00057 0.00000 0.00099
S4 -0.00756 -0.00001 -0.01609
S5 0.00106 0.00000 -0.00217
S6 0.00247 0.00000 0.00407
S7 -0.01965 0.00000 0.08020
S8 0.00073 0.00000 0.00136
S9 0.00626 0.00000 -0.01018
Mn1 0.03765 0.00001 -0.03960
Mn2 -0.01725 0.00001 -0.01556

S8 moved by 0.01491 -0.00167 0.00007; energy -18445.777894
O1 0.01734 -0.00157 -0.02658
Si1 -0.00781 -0.00003 0.00139
Si2 0.03843 -0.01604 -0.00614
Si3 -0.01460 -0.00009 -0.00157
S1 0.00317 -0.00010 -0.00021
S2 0.00231 0.00000 0.00001
S3 0.00420 0.00002 0.00226
S4 0.00333 0.00011 0.00054
S5 0.00348 0.00001 -0.00192
S6 0.00220 -0.00119 0.01456
S7 0.00036 0.00002 -0.00001
S8 -0.05173 0.01900 0.01803
S9 0.00279 -0.00015 0.00079
Mn1 -0.00098 0.00001 -0.00068
Mn2 -0.00247 0.00001 -0.00048

S8 moved by -0.01491 0.00167 -0.00007; energy -18445.777900
O1 -0.02156 0.00148 0.02552
Si1 0.00543 0.00003 -0.00273
Si2 -0.03702 0.01583 0.00780
Si3 0.01660 0.00009 0.00270
S1 -0.00264 0.00010 0.00051
S2 -0.00228 0.00000 0.00053
S3 -0.00510 -0.00001 -0.00139
S4 -0.00282 -0.00014 0.00072
S5 -0.00139 -0.00001 0.00198
S6 -0.00190 0.00121 -0.01496
S7 0.00089 -0.00003 0.00065
S8 0.05333 -0.01873 -0.01845
S9 -0.00545 0.00015 -0.00122
Mn1 0.00150 0.00000 -0.00025
Mn2 0.00241 0.00000 -0.00141

S8 moved by -0.00135 0.00000 0.01494; energy -18445.776643
O1 -0.02095 0.00000 0.00868
Si1 -0.00291 0.00000 -0.00030
Si2 -0.02055 0.00000 0.19361
Si3 0.00983 0.00000 0.00221
S1 -0.00145 0.00000 0.00088
S2 0.00024 0.00000 0.00016
S3 -0.00048 0.00000 0.00057
S4 -0.00165 -0.00001 -0.00023
S5 0.00194 0.00000 -0.00071
S6 0.01317 0.00000 0.01089
S7 -0.00004 -0.00001 -0.00065
S8 0.02428 0.00000 -0.21944
S9 0.00115 0.00000 0.00078
Mn1 -0.00009 0.00001 0.00010
Mn2 -0.00249 0.00001 0.00345

S8 moved by 0.00135 0.00000 -0.01494; energy -18445.776617
O1 0.01682 0.00000 -0.00948
Si1 0.00049 0.00000 -0.00106
Si2 0.02303 0.00000 -0.19740
Si3 -0.00767 0.00000 -0.00106
S1 0.00196 0.00000 -0.00058
S2 -0.00021 0.00000 0.00039
S3 -0.00047 0.00000 0.00029
S4 0.00228 -0.00001 0.00142
S5 0.00019 0.00000 0.00079
S6 -0.01314 0.00000 -0.01131
S7 0.00130 -0.00001 0.00131
S8 -0.02402 0.00000 0.22427
S9 -0.00352 0.00000 -0.00114
Mn1 0.00057 0.00001 -0.00104
Mn2 0.00239 0.00001 -0.00540

S9 moved by 0.01491 -0.00167 0.00007; energy -18445.776073
O1 -0.00141 -0.00001 0.00039
Si1 -0.00075 0.00004 0.00145
Si2 -0.00344 0.00001 -0.00404
Si3 0.00052 0.00000 -0.00012
S1 0.00019 0.00000 0.00027
S2 0.00030 -0.00025 -0.00028
S3 -0.00072 -0.00001 0.00064
S4 0.26873 -0.00260 -0.02361
S5 -0.00295 -0.00002 -0.00269
S6 0.00275 -0.00023 -0.00292
S7 0.00291 -0.00018 -0.00686
S8 0.00451 -0.00015 0.00324
S9 -0.29017 0.00333 0.01545
Mn1 0.02014 0.00011 0.01268
Mn2 -0.00060 -0.00003 0.00640

S9 moved by -0.01491 0.00167 -0.00007; energy -18445.776038
O1 -0.00280 0.00000 -0.00099
Si1 -0.00174 -0.00004 -0.00276
Si2 0.00517 -0.00001 0.00332
Si3 0.00150 0.00000 0.00128
S1 0.00033 0.00000 0.00003
S2 -0.00028 0.00025 0.00080
S3 -0.00019 0.00002 0.00024
S4 -0.29098 0.00219 0.02715
S5 0.00498 0.00003 0.00272
S6 -0.00198 0.00022 0.00290
S7 -0.00225 0.00017 0.00753
S8 -0.00370 0.00014 -0.00218
S9 0.31110 -0.00292 -0.01800
Mn1 -0.02006 -0.00009 -0.01382
Mn2 0.00092 0.00004 -0.00823

S9 moved by -0.00135 0.00000 0.01494; energy -18445.777830
O1 -0.00326 0.00000 -0.00022
Si1 -0.00148 0.00000 0.00021
Si2 0.00166 0.00000 0.00089
Si3 0.00179 0.00000 0.00119
S1 0.00020 0.00000 0.00002
S2 0.00011 0.00000 -0.00086
S3 -0.00092 0.00000 -0.00004
S4 -0.04727 -0.00001 0.02001
S5 0.00306 0.00000 0.00168
S6 0.00002 0.00000 0.00464
S7 0.00073 -0.00001 0.01102
S8 0.00109 0.00000 0.00117
S9 0.04218 0.00000 -0.06125
Mn1 0.00197 0.00001 -0.00414
Mn2 0.00012 0.00001 0.02569

S9 moved by 0.00135 0.00000 -0.01494; energy -18445.777778
O1 -0.00111 0.00000 -0.00055
Si1 -0.00096 0.00000 -0.00159
Si2 0.00044 0.00000 -0.00076
Si3 0.00026 0.00000 -0.00001
S1 0.00031 0.00000 0.00027
S2 -0.00007 0.00000 0.00142
S3 0.00000 0.00000 0.00091
S4 0.04946 -0.00001 -0.01960
S5 -0.00092 0.00000 -0.00158
S6 0.00024 0.00000 -0.00490
S7 0.00037 -0.00001 -0.01037
S8 -0.00016 0.00000 -0.00044
S9 -0.04638 0.00000 0.06448
Mn1 -0.00148 0.00001 0.00321
Mn2 0.00001 0.00001 -0.03047

Mn1 moved by 0.01491 -0.00167 0.00007; energy -18445.777361
O1 -0.00588 0.00000 0.00075
Si1 0.01435 -0.00011 0.00557
Si2 0.00531 -0.00001 -0.00068
Si3 0.00351 0.00000 -0.00096
S1 -0.00062 0.00003 0.00058
S2 -0.00328 -0.00018 0.00011
S3 -0.00361 -0.00004 -0.00040
S4 -0.00577 -0.00259 0.01418
S5 0.05065 -0.00471 0.01084
S6 0.00046 -0.00005 -0.00006
S7 0.03049 -0.00004 -0.03645
S8 -0.00067 0.00000 0.00000
S9 0.01939 0.00009 0.00335
Mn1 -0.11338 0.00759 0.00309
Mn2 0.00903 0.00002 0.00008

Mn1 moved by -0.01491 0.00167 -0.00007; energy -18445.777529
O1 0.00442 -0.00001 -0.00174
Si1 -0.01939 0.00013 -0.00430
Si2 -0.00545 0.00001 0.00005
Si3 -0.00365 0.00000 0.00129
S1 0.00139 -0.00002 -0.00013
S2 0.00366 0.00018 -0.00042
S3 0.00329 0.00005 0.00168
S4 0.00532 0.00243 -0.01160
S5 -0.05330 0.00535 -0.01444
S6 0.00099 0.00003 0.00038
S7 -0.02922 0.00011 0.03470
S8 0.00191 0.00000 0.00093
S9 -0.02078 -0.00011 -0.00369
Mn1 0.11991 -0.00817 -0.00120
Mn2 -0.00910 0.00000 -0.00152

Mn1 moved by -0.00135 0.00000 0.01494; energy -18445.777735
O1 -0.00046 0.00000 -0.00049
Si1 -0.01003 0.00000 -0.01901
Si2 -0.00101 0.00000 -0.00045
Si3 0.00104 0.00000 0.00046
S1 0.00019 0.00000 -0.00003
S2 0.00515 0.00000 0.00704
S3 -0.00122 0.00000 0.00363
S4 0.00095 -0.00001 0.03162
S5 0.01699 0.00000 0.01969
S6 -0.00062 0.00000 0.00053
S7 -0.02811 -0.00001 0.04018
S8 0.00032 0.00000 0.00099
S9 0.01026 0.00000 -0.00298
Mn1 0.01173 0.00001 -0.07521
Mn2 -0.00516 0.00001 -0.00596

Mn1 moved by 0.00135 0.00000 -0.01494; energy -18445.777735
O1 -0.00378 0.00000 -0.00026
Si1 0.00750 0.00000 0.01731
Si2 0.00294 0.00000 0.00047
Si3 0.00094 0.00000 0.00067
S1 0.00033 0.00000 0.00033
S2 -0.00510 0.00000 -0.00631
S3 0.00033 0.00000 -0.00269
S4 0.00050 -0.00001 -0.02952
S5 -0.01468 0.00000 -0.01908
S6 0.00092 0.00000 -0.00079
S7 0.03149 -0.00001 -0.04124
S8 0.00054 0.00000 -0.00019
S9 -0.01268 0.00000 0.00261
Mn1 -0.01443 0.00001 0.07462
Mn2 0.00517 0.00001 0.00407

Mn2 moved by 0.01491 -0.00167 0.00007; energy -18445.777150
O1 -0.01155 -0.00009 0.00158
Si1 0.00369 0.00000 -0.00281
Si2 0.01697 0.00020 0.00056
Si3 0.00873 -0.00001 0.00276
S1 -0.00113 0.00000 -0.00022
S2 -0.00151 0.00001 0.00074
S3 -0.00364 0.00001 -0.00095
S4 0.00539 -0.00001 0.00100
S5 -0.00130 -0.00005 0.00199
S6 0.06985 -0.00691 -0.01690
S7 0.06096 -0.00699 0.02247
S8 -0.00203 0.00001 -0.00224
S9 -0.00184 -0.00004 -0.00014
Mn1 0.00927 0.00002 -0.00485
Mn2 -0.15183 0.01386 -0.00299

Mn2 moved by -0.01491 0.00167 -0.00007; energy -18445.777172
O1 0.00724 0.00008 -0.00227
Si1 -0.00609 0.00000 0.00148
Si2 -0.01466 -0.00022 -0.00071
Si3 -0.00667 0.00001 -0.00159
S1 0.00163 0.00001 0.00051
S2 0.00155 -0.00001 -0.00021
S3 0.00268 0.00000 0.00182
S4 -0.00477 -0.00002 0.00029
S5 0.00333 0.00005 -0.00193
S6 -0.06637 0.00621 0.01565
S7 -0.06266 0.00776 -0.02340
S8 0.00282 0.00000 0.00303
S9 -0.00037 0.00004 -0.00041
Mn1 -0.00884 0.00000 0.00387
Mn2 0.15118 -0.01393 0.00388

Mn2 moved by -0.00135 0.00000 0.01494; energy -18445.777835
O1 0.00640 0.00000 -0.00014
Si1 -0.00434 0.00000 0.00034
Si2 -0.00526 0.00000 -0.01076
Si3 -0.00384 0.00000 -0.00068
S1 0.00108 0.00000 0.00033
S2 0.00123 0.00000 0.00016
S3 0.00108 0.00000 0.00154
S4 -0.00799 -0.00001 0.00567
S5 0.00033 0.00000 -0.00068
S6 -0.01964 0.00000 0.01887
S7 0.01290 -0.00001 0.01447
S8 0.00110 0.00000 0.00513
S9 0.00588 0.00000 0.03004
Mn1 0.00033 0.00001 -0.00508
Mn2 0.01076 0.00001 -0.05922

Mn2 moved by 0.00135 0.00000 -0.01494; energy -18445.777913
O1 -0.01055 0.00000 -0.00059
Si1 0.00184 0.00000 -0.00166
Si2 0.00707 0.00000 0.01054
Si3 0.00575 0.00000 0.00180
S1 -0.00054 0.00000 -0.00003
S2 -0.00115 0.00000 0.00038
S3 -0.00197 0.00000 -0.00065
S4 0.00850 -0.00001 -0.00438
S5 0.00177 0.00000 0.00072
S6 0.02002 0.00000 -0.01875
S7 -0.01169 -0.00001 -0.01351
S8 -0.00024 0.00000 -0.00428
S9 -0.00861 0.00000 -0.02744
Mn1 0.00022 0.00001 0.00401
Mn2 -0.01041 0.00001 0.05383
```

The force constants are Φ(iα, jβ) = −ΔF(jβ)/Δu(iα), with the forces at rest taken off. In the first cell the force on O1 changes by -0.80470 eV/Å along its shift, so its spring that way is 0.80470/0.015 = 53.647 eV/Å² from this one sense. The two senses are averaged, and symmetry supplies the other atoms.

An exact Φ is symmetric, and each row sums to zero over the atoms, since moving the whole crystal costs nothing. The raw one is asymmetric by 0.0025 eV/Å² in root mean square and 0.023 at most, and its sums miss zero by up to 0.0027. Both faults were taken out. That repair, weighted by the masses and applied to a mode's eigenvector, measures the mode's noise, which is taken as no less than the root-mean-square asymmetry divided by the mode's mean mass, weighted by the squared displacements. For the lowest mode its size is 0.000103 eV/Å²/amu, which is worth 521.47 × √0.000103 = 5.3 cm⁻¹. A mode whose frequency is under its own noise can't be told from zero.

Each site's own block of Φ gives the springs that hold it when all other atoms stand still, and the frequencies at which it would rattle alone:

| Site | Atoms | Principal springs (eV/Å²) | Lone frequencies (cm⁻¹) |
| --- | --- | --- | --- |
| O1 | 1 | 2.92 6.60 58.00 | 223 335 993 |
| Si1 | 1 | 10.33 21.98 23.24 | 316 461 474 |
| Si2 | 1 | 11.77 24.19 37.92 | 338 484 606 |
| Si3 | 1 | 12.25 23.64 39.70 | 344 478 620 |
| S1 | 1 | 2.98 12.08 15.78 | 159 320 366 |
| S2 | 1 | 3.61 9.76 14.60 | 175 288 352 |
| S3 | 1 | 1.35 13.94 19.61 | 107 344 408 |
| S4 | 1 | 2.86 4.62 20.66 | 156 198 419 |
| S5 | 1 | 4.57 6.58 16.91 | 197 236 379 |
| S6 | 1 | 5.30 5.89 17.08 | 212 224 381 |
| S7 | 1 | 4.61 5.05 7.53 | 198 207 253 |
| S8 | 1 | 3.38 11.26 14.88 | 169 309 355 |
| S9 | 1 | 1.87 4.02 20.25 | 126 185 414 |
| Mn1 | 1 | 4.70 4.99 7.84 | 153 157 197 |
| Mn2 | 1 | 3.80 8.30 10.17 | 137 203 224 |

### The modes

Dividing Φ by the square roots of the two masses gives the dynamical matrix, whose eigenvalues are the squared frequencies. Three are the crystal's rigid translations, which leaves 42 optical modes. The matrix was first split by the point group's representations, so that each mode has a label however close two frequencies lie. By symmetry the optical modes are 28A′ + 14A″, allowed in both Raman and infrared spectra.

For the highest mode the eigenvalue is 4.5289 eV/Å²/amu, and 521.47 × √4.5289 = 1109.8 cm⁻¹. The number of atoms that take part is the inverse of the sum of the squares of their shares of the kinetic energy.

| Mode | cm⁻¹ | THz | Symmetry | Allowed in | Atoms taking part | Kinetic energy and motion |
| --- | --- | --- | --- | --- | --- | --- |
| 1 | 38.6 | 1.16 | A′ | Raman and infrared | 11.6 | S 53%, Mn 25%, Si 15% |
| 2 | 50.8 | 1.52 | A′ | Raman and infrared | 10.3 | S 65%, Si 20% |
| 3 | 52.7 | 1.58 | A″ | Raman and infrared | 10.8 | S 51%, Mn 28%, Si 17% |
| 4 | 57.7 | 1.73 | A″ | Raman and infrared | 9.1 | S 66%, Si 15% |
| 5 | 74.9 | 2.25 | A′ | Raman and infrared | 8.7 | S 62%, Mn 22% |
| 6 | 88.4 | 2.65 | A″ | Raman and infrared | 9.5 | S 67% |
| 7 | 89.6 | 2.69 | A′ | Raman and infrared | 7.8 | S 74% |
| 8 | 92.8 | 2.78 | A′ | Raman and infrared | 6.9 | S 60%, Mn 37% |
| 9 | 103.2 | 3.09 | A″ | Raman and infrared | 4.8 | S 78%, Mn 17% |
| 10 | 116.7 | 3.50 | A′ | Raman and infrared | 5.9 | S 49%, Mn 44% |
| 11 | 126.6 | 3.80 | A′ | Raman and infrared | 7.6 | S 73%, Mn 19% |
| 12 | 131.3 | 3.94 | A″ | Raman and infrared | 9.2 | S 56%, Si 33% |
| 13 | 140.1 | 4.20 | A″ | Raman and infrared | 6.7 | S 65%, Si 20% |
| 14 | 140.4 | 4.21 | A′ | Raman and infrared | 6.6 | S 62%, Mn 21%, Si 15% |
| 15 | 184.5 | 5.53 | A″ | Raman and infrared | 2.6 | S 95% |
| 16 | 185.0 | 5.54 | A′ | Raman and infrared | 5.5 | S 81% |
| 17 | 194.2 | 5.82 | A′ | Raman and infrared | 3.6 | S 78%, Mn 19% |
| 18 | 201.1 | 6.03 | A″ | Raman and infrared | 3.0 | S 87% |
| 19 | 217.6 | 6.52 | A′ | Raman and infrared | 8.7 | S 81% |
| 20 | 224.8 | 6.74 | A′ | Raman and infrared | 4.5 | S 80%, Mn 16% |
| 21 | 226.0 | 6.78 | A′ | Raman and infrared | 7.7 | S 67% |
| 22 | 235.1 | 7.05 | A″ | Raman and infrared | 2.2 | S 70%, Mn 29% |
| 23 | 246.5 | 7.39 | A′ | Raman and infrared | 8.6 | S 68%, Si 21% |
| 24 | 248.1 | 7.44 | A″ | Raman and infrared | 2.0 | O 69%, S 19%; turns Si₂O groups |
| 25 | 268.3 | 8.04 | A′ | Raman and infrared | 5.7 | S 64%, Mn 26% |
| 26 | 283.8 | 8.51 | A′ | Raman and infrared | 4.1 | S 70%, Mn 26% |
| 27 | 287.4 | 8.62 | A″ | Raman and infrared | 3.1 | S 53%, Mn 43% |
| 28 | 297.3 | 8.91 | A′ | Raman and infrared | 3.4 | S 62%, Mn 26% |
| 29 | 326.8 | 9.80 | A′ | Raman and infrared | 4.8 | S 40%, O 35% |
| 30 | 367.1 | 11.00 | A′ | Raman and infrared | 5.7 | S 92% |
| 31 | 392.2 | 11.76 | A′ | Raman and infrared | 5.7 | S 88% |
| 32 | 411.4 | 12.33 | A″ | Raman and infrared | 2.0 | Si 56%, S 44%; stretches Si–S |
| 33 | 431.7 | 12.94 | A′ | Raman and infrared | 6.5 | S 77%, Si 18%; stretches Si–S |
| 34 | 437.8 | 13.12 | A″ | Raman and infrared | 2.0 | Si 56%, S 44%; stretches Si–S |
| 35 | 453.3 | 13.59 | A″ | Raman and infrared | 2.0 | Si 54%, S 46%; stretches Si–S |
| 36 | 545.9 | 16.37 | A′ | Raman and infrared | 4.0 | Si 59%, S 39%; stretches Si–S |
| 37 | 572.2 | 17.15 | A′ | Raman and infrared | 3.1 | Si 54%, S 45%; stretches Si–S |
| 38 | 579.8 | 17.38 | A′ | Raman and infrared | 3.5 | S 82%, Si 18%; stretches S–S |
| 39 | 586.4 | 17.58 | A′ | Raman and infrared | 4.4 | Si 62%, S 37%; stretches Si–S |
| 40 | 606.6 | 18.18 | A′ | Raman and infrared | 5.5 | Si 68%, S 28%; stretches Si–S |
| 41 | 687.4 | 20.61 | A′ | Raman and infrared | 2.6 | Si 87%; stretches Si–O symmetrically |
| 42 | 1109.8 | 33.27 | A′ | Raman and infrared | 1.6 | O 79%, Si 21%; stretches Si–O out of phase |

The eigenvectors of the lowest and highest modes follow, weighted by mass and of unit length, with one partner of any degenerate set:

| Atom | 39 cm⁻¹ (A′) | 51 cm⁻¹ (A′) | 53 cm⁻¹ (A″) | 687 cm⁻¹ (A′) | 1110 cm⁻¹ (A′) |
| --- | --- | --- | --- | --- | --- |
| O1 | 0.002 0.000 -0.255 | 0.049 0.000 -0.165 | 0.000 -0.189 0.000 | 0.050 0.000 0.226 | 0.851 0.000 -0.248 |
| Si1 | -0.065 0.000 -0.171 | -0.103 0.000 0.275 | 0.000 0.264 0.000 | -0.031 0.000 0.046 | 0.038 0.000 -0.018 |
| Si2 | 0.086 0.000 -0.163 | 0.003 0.000 -0.330 | 0.000 -0.294 0.000 | 0.526 0.000 -0.367 | -0.265 0.000 0.176 |
| Si3 | 0.009 0.000 -0.295 | 0.087 0.000 0.038 | 0.000 -0.107 0.000 | -0.624 0.000 0.259 | -0.323 0.000 0.064 |
| S1 | 0.053 0.000 -0.290 | 0.255 0.000 0.141 | 0.000 -0.116 0.000 | 0.127 0.000 -0.165 | -0.010 0.000 -0.014 |
| S2 | -0.120 0.000 -0.137 | -0.152 0.000 0.310 | 0.000 0.283 0.000 | 0.007 0.000 -0.007 | -0.009 0.000 0.003 |
| S3 | -0.063 0.000 -0.291 | -0.122 0.000 0.114 | 0.000 0.146 0.000 | 0.036 0.000 -0.049 | -0.028 0.000 -0.014 |
| S4 | 0.012 0.000 0.283 | 0.079 0.000 0.059 | 0.000 0.227 0.000 | -0.003 0.000 0.000 | 0.001 0.000 -0.002 |
| S5 | 0.095 0.000 -0.079 | -0.030 0.000 0.324 | 0.000 0.303 0.000 | 0.006 0.000 -0.020 | -0.011 0.000 0.013 |
| S6 | -0.100 0.000 0.009 | 0.018 0.000 -0.365 | 0.000 -0.293 0.000 | -0.053 0.000 -0.006 | -0.033 0.000 -0.009 |
| S7 | -0.043 0.000 0.282 | -0.103 0.000 0.056 | 0.000 -0.210 0.000 | 0.001 0.000 0.001 | 0.002 0.000 0.003 |
| S8 | 0.235 0.000 -0.157 | -0.056 0.000 -0.359 | 0.000 -0.316 0.000 | -0.040 0.000 0.150 | -0.012 0.000 -0.008 |
| S9 | 0.010 0.000 0.232 | 0.065 0.000 -0.125 | 0.000 0.163 0.000 | 0.002 0.000 0.000 | -0.001 0.000 0.001 |
| Mn1 | -0.038 0.000 0.389 | -0.007 0.000 0.235 | 0.000 0.404 0.000 | 0.000 0.000 0.002 | 0.003 0.000 -0.001 |
| Mn2 | -0.045 0.000 0.311 | 0.024 0.000 -0.252 | 0.000 -0.346 0.000 | 0.000 0.000 -0.006 | 0.007 0.000 -0.004 |

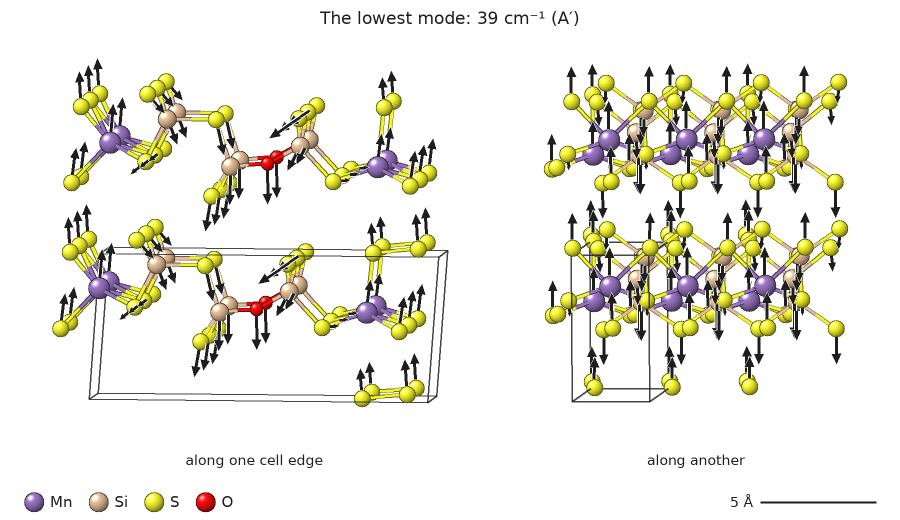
The lowest mode of polymorph S473 of Mn2Si3S9O, at 39 cm⁻¹ (A′). Its kinetic energy and motion: S 53%, Mn 25%, Si 15%. The arrows give the atoms' displacements, much enlarged and seen along two edges of the cell. Those under 15% of the largest are left out.

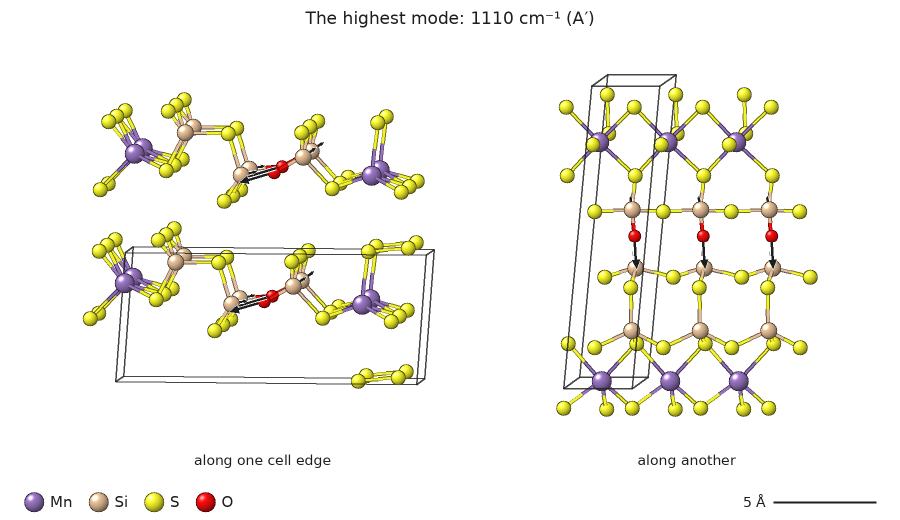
The highest mode of polymorph S473 of Mn2Si3S9O, at 1110 cm⁻¹ (A′). Its kinetic energy and motion: O 79%, Si 21%; stretches Si–O out of phase. The arrows give the atoms' displacements, much enlarged and seen along two edges of the cell. Those under 15% of the largest are left out.

### Convergence and error bars

To test the settings, a mode was frozen in, by 0.03 Å for the atom that moves most, in both senses. The table has its normal coordinate Q in Å √amu, and the returned forces projected on it, in eV/(Å √amu). The frequency is 521.47 times the root of (F₋ − F₊)/2Q.

| Mode | k-mesh | Cutoff (eV) | Q | F₊ | F₋ | cm⁻¹ |
| --- | --- | --- | --- | --- | --- | --- |
| 39 cm⁻¹ (A′) | 10×6×3 | 500 | 0.47110 | -0.002600 | 0.002594 | 38.72 |
| 39 cm⁻¹ (A′) | 16×8×4 | 500 | 0.47110 | -0.002377 | 0.002839 | 38.80 |
| 39 cm⁻¹ (A′) | 10×6×3 | 650 | 0.47110 | -0.002607 | 0.002585 | 38.71 |
| 1110 cm⁻¹ (A′) | 10×6×3 | 500 | 0.13538 | -0.617856 | 0.615934 | 1113.17 |
| 1110 cm⁻¹ (A′) | 16×8×4 | 500 | 0.13538 | -0.620458 | 0.613863 | 1113.41 |
| 1110 cm⁻¹ (A′) | 10×6×3 | 650 | 0.13538 | -0.617993 | 0.615990 | 1113.26 |

So the mode at 39 cm⁻¹ (A′) moves by 0.08 for the finer mesh, 0.01 for the higher cutoff, 0.07 for freezing the mode in place of single atoms and 0.36 for the noise in the force constants, which add in quadrature to ±0.4 cm⁻¹.

So the mode at 1110 cm⁻¹ (A′) moves by 0.24 for the finer mesh, 0.09 for the higher cutoff, 3.42 for freezing the mode in place of single atoms and 0.14 for the noise in the force constants, which add in quadrature to ±3.5 cm⁻¹.

A frozen mode moves its atoms further than the force constants' step does, so in a stiff bond the change from freezing it is largely that longer step's anharmonicity, and overstates the error.

The error bars are numerical, and rounded up. They leave out the functional's own error, which is usually the larger, and all effects of temperature.

### Against the learned potential

The search for structures calculated the same modes in its learned interatomic potential, which is neither PET-MAD nor PET-OMat, and returned the frequencies in the last column.

| Place | DFT (cm⁻¹) | Potential (cm⁻¹) |
| --- | --- | --- |
| 1 | 39 | 43 |
| 2 | 51 | 55 |
| 3 | 53 | 56 |
| 4 | 58 | 60 |
| 5 | 75 | 81 |
| 6 | 88 | 93 |
| 7 | 90 | 94 |
| 8 | 93 | 106 |
| 9 | 103 | 115 |
| 10 | 117 | 124 |
| 11 | 127 | 131 |
| 12 | 131 | 137 |
| 13 | 140 | 142 |
| 14 | 140 | 150 |
| 15 | 184 | 189 |
| 16 | 185 | 204 |
| 17 | 194 | 211 |
| 18 | 201 | 228 |
| 19 | 218 | 231 |
| 20 | 225 | 232 |
| 21 | 226 | 249 |
| 22 | 235 | 258 |
| 23 | 246 | 261 |
| 24 | 248 | 264 |
| 25 | 268 | 271 |
| 26 | 284 | 311 |
| 27 | 287 | 323 |
| 28 | 297 | 324 |
| 29 | 327 | 363 |
| 30 | 367 | 379 |
| 31 | 392 | 405 |
| 32 | 411 | 440 |
| 33 | 432 | 444 |
| 34 | 438 | 469 |
| 35 | 453 | 479 |
| 36 | 546 | 551 |
| 37 | 572 | 569 |
| 38 | 580 | 589 |
| 39 | 586 | 599 |
| 40 | 607 | 627 |
| 41 | 687 | 707 |
| 42 | 1110 | 1116 |

Paired in order of frequency, the learned potential's 42 optical modes differ from DFT's by 17 cm⁻¹ in root mean square, and by 36 at most. Above 100 cm⁻¹ the potential is 5.8% higher at the median. Its lowest is 43 cm⁻¹ and its highest 1116. Each method is on its own relaxed cell.

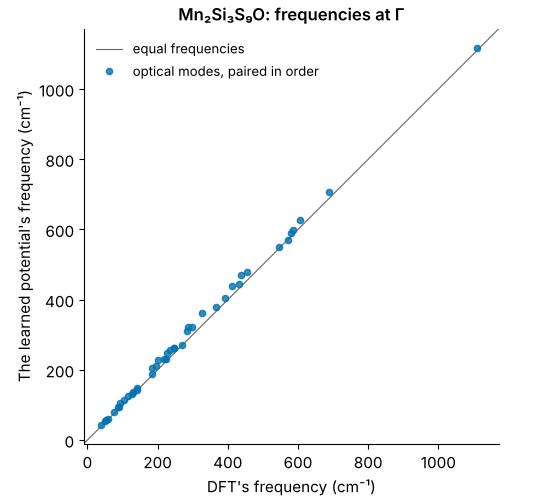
The optical frequencies at Γ of polymorph S473 of Mn2Si3S9O, in the learned potential against DFT, paired in order of frequency and not by symmetry. An imaginary frequency is drawn as negative.


```
Our DFT code, r²SCAN+rVV10+U with spin, the search for a lower electronic state: 15 atoms (Cm at rest), 5×3×1 k-points, 500 eV, 9 s on one NVIDIA H100 GPU
Our DFT code, r²SCAN+rVV10+U with spin, a relaxation of the cell and the atoms: 15 atoms (Cm at rest), 10×6×3 k-points, 500 eV, 15 s on one NVIDIA H100 GPU
Our DFT code, r²SCAN+rVV10+U with spin, the forces and stress at rest: 15 atoms (Cm at rest), 10×6×3 k-points, 500 eV, 5 s on one NVIDIA H100 GPU
Our DFT code, r²SCAN+rVV10+U with spin, the forces of a displaced cell: 15 atoms (Cm at rest), 10×6×3 k-points, 500 eV, 5 s (median of 60 runs) on one NVIDIA H100 GPU
Our DFT code, r²SCAN+rVV10+U with spin, the forces of a frozen mode: 15 atoms (Cm at rest), 10×6×3 k-points, 500 eV, 5 s (median of 4 runs) on one NVIDIA H100 GPU
Our DFT code, r²SCAN+rVV10+U with spin, the forces of a frozen mode: 15 atoms (Cm at rest), 16×8×4 k-points, 500 eV, 8 s (median of 4 runs) on one NVIDIA H100 GPU
Our DFT code, r²SCAN+rVV10+U with spin, the forces of a frozen mode: 15 atoms (Cm at rest), 10×6×3 k-points, 650 eV, 5 s (median of 4 runs) on one NVIDIA H100 GPU
```

### Limits

Only Γ was calculated, so these modes say nothing of distortions that enlarge the cell. They are harmonic, at 0 K.

## The vibrations under pressure: polymorph S473 of Mn2Si3S9O

The modes are from r²SCAN+rVV10 with a Hubbard U of 5.66 eV on Mn, in our DFT code. The log of the vibrations tells of the spins and the U.

Pressure shortens bonds and usually raises their frequencies, and a mode that falls instead may point to a coming distortion. The elastic constants and the atoms' shifts under strain, from strained cells, gave the cell and the atoms for a small pressure of each sign. Each of those cells then had its force constants calculated as the relaxed one had, by displacements of 0.015 Å in r²SCAN+rVV10 with a Hubbard U of 5.66 eV on Mn, in our DFT code.

The relaxed cell was strained in each of the six ways, in both senses, with the atoms held at their fractional places. The stress in GPa, positive in tension, and the forces in eV/Å are from r²SCAN+rVV10 with a Hubbard U of 5.66 eV on Mn on a mesh of 12×6×3 k-points. Shears are engineering strains, and tensors are listed as xx, yy, zz, yz, xz and xy. Our DFT code returned:

```
strain xx +1%
stress 2.1782 0.2963 0.2968 0.0000 -0.1173 0.0000
O1 0.11875 0.00000 0.10830
Si1 -0.16421 0.00000 -0.04843
Si2 0.27123 0.00000 -0.24727
Si3 -0.43852 0.00000 0.05507
S1 -0.04610 0.00000 0.03347
S2 -0.05800 0.00000 -0.03307
S3 0.25828 0.00000 -0.01187
S4 0.36368 0.00000 0.02902
S5 0.00823 0.00000 0.06907
S6 0.03466 0.00000 0.10716
S7 0.04015 0.00000 0.04549
S8 -0.01492 0.00000 -0.00953
S9 -0.38318 0.00000 0.04337
Mn1 -0.00707 0.00000 -0.09624
Mn2 0.01702 0.00000 -0.04452

strain xx -1%
stress -2.4149 -0.1761 -0.4716 0.0000 0.1016 0.0000
O1 -0.14890 0.00000 -0.11086
Si1 0.18892 0.00000 0.03855
Si2 -0.28624 0.00000 0.24055
Si3 0.49784 0.00000 -0.06171
S1 0.04303 0.00000 -0.03126
S2 0.05375 0.00000 0.03896
S3 -0.29065 0.00000 0.01402
S4 -0.37199 0.00000 0.10539
S5 -0.01525 0.00000 -0.06426
S6 -0.02748 0.00000 -0.09909
S7 -0.03377 0.00000 -0.06222
S8 0.01455 0.00000 0.01583
S9 0.41426 -0.00001 -0.00382
Mn1 -0.03176 0.00000 -0.01414
Mn2 -0.00633 0.00000 -0.00593

strain yy +1%
stress 0.2034 1.5889 0.2884 0.0000 -0.0156 0.0000
O1 -0.00100 0.00000 0.01101
Si1 0.05919 0.00000 0.06101
Si2 -0.01073 0.00000 0.08307
Si3 0.07524 0.00000 -0.10240
S1 -0.07539 0.00000 0.11766
S2 -0.04504 0.00000 -0.10329
S3 -0.00500 0.00000 0.01385
S4 0.00636 0.00000 0.03969
S5 0.06260 0.00000 0.04639
S6 -0.05705 0.00000 0.03381
S7 0.05392 0.00000 0.02113
S8 0.01781 0.00000 -0.12615
S9 -0.00298 0.00000 0.02058
Mn1 -0.08465 0.00000 -0.05095
Mn2 0.00673 0.00000 -0.06539

strain yy -1%
stress -0.2721 -1.5674 -0.4659 0.0000 -0.0151 0.0000
O1 -0.00969 0.00000 -0.00377
Si1 -0.06910 0.00000 -0.08326
Si2 0.02072 0.00000 -0.12236
Si3 -0.07021 0.00000 0.11366
S1 0.07972 0.00000 -0.12596
S2 0.04668 0.00000 0.11681
S3 0.00342 0.00000 -0.01223
S4 0.02808 0.00000 0.09313
S5 -0.07100 0.00000 -0.03956
S6 0.06761 0.00000 -0.02000
S7 -0.04665 0.00000 -0.03450
S8 -0.02278 0.00000 0.14446
S9 -0.00742 -0.00001 0.02293
Mn1 0.04638 0.00000 -0.06462
Mn2 0.00425 0.00000 0.01530

strain zz +1%
stress 0.3562 0.4156 1.2521 0.0000 -0.0258 0.0000
O1 -0.07998 0.00000 0.07885
Si1 0.11347 0.00000 -0.08451
Si2 -0.02949 0.00000 -0.02625
Si3 0.11492 0.00000 0.10722
S1 -0.05593 0.00000 0.15824
S2 -0.03866 0.00000 -0.16195
S3 -0.05225 0.00000 -0.27244
S4 0.01989 0.00000 0.02558
S5 -0.07968 0.00000 0.26836
S6 0.10793 0.00000 0.17423
S7 -0.01673 0.00000 0.06665
S8 0.01788 0.00000 -0.21340
S9 -0.01698 -0.00001 -0.04986
Mn1 0.01501 0.00000 -0.07845
Mn2 -0.01943 0.00000 0.00769

strain zz -1%
stress -0.4122 -0.3379 -1.4711 0.0000 -0.0005 0.0000
O1 0.05873 0.00000 -0.07119
Si1 -0.12386 0.00000 0.07656
Si2 0.05349 0.00000 0.00346
Si3 -0.10273 0.00000 -0.12354
S1 0.05350 0.00000 -0.15878
S2 0.03488 0.00000 0.17236
S3 0.05827 0.00000 0.29572
S4 0.01738 0.00000 0.10171
S5 0.09682 0.00000 -0.26734
S6 -0.11256 0.00000 -0.16769
S7 0.03147 0.00000 -0.07903
S8 -0.02331 0.00000 0.22371
S9 0.00311 0.00000 0.10153
Mn1 -0.07962 0.00000 -0.03674
Mn2 0.03444 0.00000 -0.07072

strain yz +2%
stress -0.0238 0.0186 -0.1020 0.9647 -0.0139 -0.0399
O1 -0.01139 0.01950 0.00350
Si1 -0.00422 0.16066 -0.02307
Si2 0.01124 0.19565 -0.02898
Si3 0.00472 -0.19293 0.01261
S1 0.00518 0.29873 -0.00947
S2 0.00397 -0.26706 0.01535
S3 -0.00220 -0.01506 -0.00016
S4 0.02188 -0.06610 0.06749
S5 0.00118 0.09350 0.00836
S6 0.00287 0.11839 0.00572
S7 0.00445 0.07449 -0.00458
S8 -0.00518 -0.33884 0.02074
S9 -0.00710 0.00637 0.02196
Mn1 -0.03247 0.01952 -0.06208
Mn2 0.00709 -0.10683 -0.02736

strain yz -2%
stress -0.0238 0.0186 -0.1020 -0.9647 -0.0139 0.0399
O1 -0.01139 -0.01950 0.00350
Si1 -0.00422 -0.16066 -0.02307
Si2 0.01124 -0.19565 -0.02898
Si3 0.00472 0.19293 0.01261
S1 0.00518 -0.29874 -0.00947
S2 0.00397 0.26707 0.01535
S3 -0.00220 0.01506 -0.00016
S4 0.02188 0.06610 0.06749
S5 0.00118 -0.09349 0.00836
S6 0.00287 -0.11839 0.00572
S7 0.00445 -0.07449 -0.00458
S8 -0.00518 0.33884 0.02074
S9 -0.00710 -0.00638 0.02196
Mn1 -0.03247 -0.01953 -0.06208
Mn2 0.00709 0.10683 -0.02736

strain xz +2%
stress -0.2560 0.0396 -0.1207 0.0000 1.0238 0.0000
O1 0.25912 0.00000 -0.14116
Si1 -0.07611 0.00000 0.18187
Si2 -0.48236 0.00000 -0.00072
Si3 0.15432 0.00000 0.17710
S1 0.10481 0.00000 -0.11718
S2 -0.10648 0.00000 -0.09025
S3 -0.12056 0.00000 -0.05563
S4 -0.07249 0.00000 0.09139
S5 0.17379 0.00000 -0.17223
S6 0.24327 0.00000 0.20037
S7 0.16859 0.00000 -0.06953
S8 -0.08836 0.00000 0.02710
S9 0.01916 -0.00001 -0.00289
Mn1 -0.11709 0.00000 0.02504
Mn2 -0.05960 0.00000 -0.05328

strain xz -2%
stress 0.1824 0.0410 -0.0677 0.0000 -1.0473 0.0000
O1 -0.25331 0.00000 0.13093
Si1 0.06900 0.00000 -0.18916
Si2 0.48706 0.00000 0.01000
Si3 -0.13807 0.00000 -0.17424
S1 -0.10764 0.00000 0.11799
S2 0.10565 0.00000 0.09966
S3 0.11943 0.00000 0.06397
S4 0.11305 0.00000 0.03123
S5 -0.16057 0.00000 0.17008
S6 -0.25900 0.00000 -0.21384
S7 -0.14711 0.00000 0.05150
S8 0.08257 0.00000 -0.01859
S9 -0.03400 0.00000 0.04732
Mn1 0.04984 0.00000 -0.12709
Mn2 0.07311 0.00000 0.00027

strain xy +2%
stress -0.0354 0.0385 -0.0817 -0.0395 -0.0163 0.6721
O1 -0.01229 0.00845 0.00518
Si1 -0.00161 0.10592 -0.01456
Si2 0.00983 -0.00987 -0.01434
Si3 0.00741 0.12424 0.00579
S1 0.00081 -0.18178 -0.00465
S2 -0.00116 -0.11912 0.00817
S3 -0.00146 0.03411 -0.00143
S4 0.02231 0.04304 0.06539
S5 -0.00481 0.08838 0.00707
S6 0.01094 -0.09354 0.00495
S7 -0.00083 0.10160 -0.00783
S8 -0.00340 0.05246 0.00469
S9 -0.00768 -0.06203 0.02177
Mn1 -0.02401 -0.08242 -0.05758
Mn2 0.00595 -0.00944 -0.02259

strain xy -2%
stress -0.0354 0.0385 -0.0817 0.0395 -0.0163 -0.6721
O1 -0.01230 -0.00845 0.00518
Si1 -0.00161 -0.10592 -0.01456
Si2 0.00983 0.00987 -0.01434
Si3 0.00741 -0.12424 0.00579
S1 0.00081 0.18178 -0.00465
S2 -0.00116 0.11912 0.00817
S3 -0.00146 -0.03411 -0.00143
S4 0.02231 -0.04305 0.06539
S5 -0.00481 -0.08837 0.00707
S6 0.01094 0.09354 0.00495
S7 -0.00083 -0.10160 -0.00783
S8 -0.00340 -0.05246 0.00469
S9 -0.00768 0.06202 0.02177
Mn1 -0.02401 0.08242 -0.05758
Mn2 0.00595 0.00944 -0.02259
```

### The squeezed cell

Its vectors, as rows in Å, are:

```
 0.0000   3.3732   0.0000
-0.5734   0.0000   6.2910
15.0036  -1.6866   0.0743
```

It returned this stress in GPa, positive in tension:

```
-0.2867   0.0000  -0.0022
 0.0000  -0.2788   0.0000
-0.0022   0.0000  -0.2673
```

So its pressure is +0.2778 GPa from the relaxed cell's -0.0002, at a volume -1.20% from it. The largest force left on an atom is 7.9 meV/Å. Its displaced cells returned these forces in eV/Å, with the shifts in Å:

```
at rest
O1 -0.00346 0.00000 0.00047
Si1 -0.00012 0.00000 -0.00556
Si2 0.00285 0.00000 -0.00246
Si3 0.00324 0.00000 0.00160
S1 -0.00048 0.00000 0.00165
S2 0.00039 0.00000 -0.00049
S3 -0.00016 0.00000 -0.00104
S4 0.00224 0.00000 0.00239
S5 0.00088 0.00000 0.00428
S6 0.00093 0.00000 0.00251
S7 -0.00460 -0.00001 0.00022
S8 -0.00026 0.00000 0.00040
S9 0.00206 0.00000 -0.00049
Mn1 -0.00692 -0.00001 -0.00387
Mn2 0.00341 0.00000 0.00039

O1 moved by 0.01491 -0.00168 0.00007
O1 -0.81709 0.00478 0.19852
Si1 -0.03559 0.00021 0.01680
Si2 0.28424 -0.00175 -0.16355
Si3 0.41295 -0.00126 -0.04914
S1 0.03226 -0.00141 -0.00552
S2 0.01351 0.00013 -0.00484
S3 0.04328 0.00025 0.01516
S4 0.00163 0.00001 0.00613
S5 0.01073 -0.00003 -0.00876
S6 0.05571 0.00066 0.01178
S7 -0.00753 -0.00005 -0.00410
S8 0.01940 -0.00149 -0.01647
S9 0.00341 -0.00001 -0.00148
Mn1 -0.01089 0.00000 -0.00274
Mn2 -0.00600 -0.00009 0.00823

O1 moved by -0.01491 0.00168 -0.00007
O1 0.79845 -0.00490 -0.21015
Si1 0.03667 -0.00020 -0.02728
Si2 -0.30640 0.00110 0.17430
Si3 -0.36852 0.00202 0.04706
S1 -0.03248 0.00134 0.00880
S2 -0.01307 -0.00013 0.00364
S3 -0.04372 -0.00022 -0.01616
S4 0.00246 -0.00002 -0.00096
S5 -0.01056 0.00003 0.01685
S6 -0.05365 -0.00071 -0.00640
S7 -0.00220 0.00003 0.00436
S8 -0.01926 0.00156 0.01769
S9 0.00099 0.00001 0.00051
Mn1 -0.00103 -0.00001 -0.00500
Mn2 0.01234 0.00009 -0.00725

O1 moved by -0.00136 0.00000 0.01494
O1 0.28127 0.00000 -0.17795
Si1 0.00302 0.00000 -0.00590
Si2 -0.17987 0.00000 0.13177
Si3 -0.06611 0.00000 0.04783
S1 -0.02636 0.00000 -0.00138
S2 0.00022 0.00000 0.00075
S3 0.01379 0.00000 -0.00449
S4 0.00206 0.00000 0.00177
S5 -0.00169 0.00000 0.00572
S6 0.00321 0.00000 -0.00367
S7 -0.00482 -0.00001 0.00069
S8 -0.02853 0.00000 0.00893
S9 0.00286 0.00000 -0.00014
Mn1 -0.00534 -0.00001 -0.00404
Mn2 0.00630 0.00000 0.00012

O1 moved by 0.00136 0.00000 -0.01494
O1 -0.27691 0.00000 0.17592
Si1 -0.00306 0.00000 -0.00530
Si2 0.17588 0.00000 -0.13504
Si3 0.07127 0.00000 -0.04354
S1 0.02563 0.00000 0.00471
S2 0.00049 0.00000 -0.00171
S3 -0.01423 0.00000 0.00245
S4 0.00239 0.00000 0.00301
S5 0.00335 0.00000 0.00285
S6 -0.00130 0.00000 0.00861
S7 -0.00440 -0.00001 -0.00024
S8 0.02745 0.00000 -0.00786
S9 0.00132 0.00000 -0.00083
Mn1 -0.00842 -0.00001 -0.00372
Mn2 0.00056 0.00000 0.00068

Si1 moved by 0.01491 -0.00168 0.00007
O1 -0.03720 0.00020 -0.00005
Si1 -0.32700 0.01795 -0.01503
Si2 0.03115 0.00001 0.00289
Si3 0.03208 -0.00029 0.03799
S1 -0.00254 0.00005 -0.01124
S2 0.06575 -0.01486 0.06766
S3 0.17585 -0.00123 -0.01159
S4 0.00397 0.00000 0.00215
S5 0.05482 -0.00162 -0.05552
S6 -0.01136 -0.00001 -0.00349
S7 -0.00183 -0.00009 0.00209
S8 -0.00648 -0.00003 -0.00172
S9 0.00278 0.00004 -0.00066
Mn1 0.01213 -0.00015 -0.01150
Mn2 0.00789 0.00000 -0.00197

Si1 moved by -0.01491 0.00168 -0.00007
O1 0.03426 -0.00020 0.00056
Si1 0.34356 -0.01691 0.00784
Si2 -0.02871 -0.00001 -0.00868
Si3 -0.02919 0.00029 -0.03701
S1 0.00211 -0.00005 0.01512
S2 -0.06703 0.01399 -0.06893
S3 -0.19098 0.00100 0.01038
S4 -0.00043 -0.00001 0.00342
S5 -0.05551 0.00169 0.06060
S6 0.01491 0.00000 0.00937
S7 -0.00854 0.00007 -0.00216
S8 0.00659 0.00003 0.00278
S9 0.00211 -0.00004 -0.00028
Mn1 -0.02163 0.00012 0.00367
Mn2 -0.00154 0.00000 0.00333

Si1 moved by -0.00136 0.00000 0.01494
O1 0.02242 0.00000 0.00213
Si1 0.01505 0.00000 -0.34041
Si2 -0.01527 0.00000 -0.00403
Si3 0.00392 0.00000 -0.01417
S1 -0.00251 0.00000 0.00604
S2 0.05274 0.00000 0.14733
S3 -0.01853 0.00000 0.03489
S4 -0.00334 0.00000 0.00066
S5 -0.06285 0.00000 0.17915
S6 0.00931 0.00000 0.00637
S7 -0.00609 -0.00001 -0.00071
S8 0.00249 0.00000 0.00116
S9 0.00386 0.00000 0.00058
Mn1 -0.00172 -0.00001 -0.02051
Mn2 0.00051 0.00000 0.00153

Si1 moved by 0.00136 0.00000 -0.01494
O1 -0.02844 0.00000 -0.00138
Si1 -0.02695 0.00000 0.34045
Si2 0.02029 0.00000 -0.00111
Si3 0.00177 0.00000 0.01760
S1 0.00167 0.00000 -0.00286
S2 -0.04906 0.00000 -0.14734
S3 0.01985 0.00000 -0.03709
S4 0.00718 0.00000 0.00449
S5 0.07054 0.00000 -0.18324
S6 -0.00704 0.00000 -0.00114
S7 -0.00364 -0.00001 0.00097
S8 -0.00289 0.00000 -0.00033
S9 0.00067 0.00000 -0.00155
Mn1 -0.01021 -0.00001 0.01308
Mn2 0.00627 0.00000 -0.00055

Si2 moved by 0.01491 -0.00168 0.00007
O1 0.30553 -0.00115 -0.15775
Si1 0.03079 0.00001 -0.02038
Si2 -0.49691 0.01943 0.10655
Si3 0.08660 -0.00023 0.00028
S1 -0.01378 -0.00023 0.00387
S2 -0.01030 0.00000 0.00216
S3 -0.02236 0.00003 -0.00909
S4 0.00595 -0.00005 0.00120
S5 -0.00995 0.00001 0.01472
S6 0.07059 -0.00226 0.08223
S7 0.00031 0.00011 0.00399
S8 0.03799 -0.01591 -0.01781
S9 -0.00227 0.00001 -0.00022
Mn1 -0.00130 -0.00001 -0.00547
Mn2 0.01912 0.00021 -0.00429

Si2 moved by -0.01491 0.00168 -0.00007
O1 -0.28491 0.00170 0.14251
Si1 -0.02987 -0.00001 0.00957
Si2 0.47705 -0.02013 -0.08815
Si3 -0.08055 0.00027 0.00146
S1 0.01305 0.00024 -0.00035
S2 0.01078 -0.00001 -0.00326
S3 0.02148 -0.00003 0.00745
S4 -0.00174 0.00004 0.00382
S5 0.01060 -0.00001 -0.00639
S6 -0.07109 0.00212 -0.08188
S7 -0.00994 -0.00012 -0.00364
S8 -0.03743 0.01613 0.01677
S9 0.00659 -0.00001 -0.00075
Mn1 -0.01127 0.00000 -0.00230
Mn2 -0.01276 -0.00020 0.00514

Si2 moved by -0.00136 0.00000 0.01494
O1 -0.19538 0.00000 0.13128
Si1 0.00297 0.00000 -0.00509
Si2 0.14463 0.00000 -0.45222
Si3 -0.01274 0.00000 0.00598
S1 0.00310 0.00000 -0.00078
S2 0.00060 0.00000 -0.00012
S3 0.00444 0.00000 -0.00029
S4 0.00275 0.00000 0.00224
S5 -0.00052 0.00000 0.00570
S6 0.06846 0.00000 0.12489
S7 0.00062 -0.00001 0.00294
S8 -0.01177 0.00000 0.19963
S9 -0.00202 0.00000 -0.00012
Mn1 -0.00734 -0.00001 -0.00408
Mn2 0.00221 0.00000 -0.00997

Si2 moved by 0.00136 0.00000 -0.01494
O1 0.19803 0.00000 -0.13208
Si1 -0.00327 0.00000 -0.00596
Si2 -0.14349 0.00000 0.44840
Si3 0.01928 0.00000 -0.00271
S1 -0.00400 0.00000 0.00402
S2 0.00020 0.00000 -0.00088
S3 -0.00480 0.00000 -0.00176
S4 0.00161 0.00000 0.00264
S5 0.00225 0.00000 0.00281
S6 -0.07111 0.00000 -0.12355
S7 -0.00997 -0.00001 -0.00249
S8 0.01066 0.00000 -0.19454
S9 0.00653 0.00000 -0.00091
Mn1 -0.00646 -0.00001 -0.00372
Mn2 0.00455 0.00000 0.01073

Si3 moved by 0.01491 -0.00168 0.00007
O1 0.36789 -0.00197 -0.03043
Si1 0.03135 -0.00028 -0.00139
Si2 0.08535 -0.00027 -0.01088
Si3 -0.53481 0.02157 0.08193
S1 0.06857 -0.01822 -0.07408
S2 -0.00322 -0.00044 0.00062
S3 0.02027 -0.00043 0.02372
S4 0.00267 0.00000 0.00026
S5 -0.00815 0.00004 0.01228
S6 -0.02127 0.00009 -0.00593
S7 -0.00236 -0.00001 0.00299
S8 -0.01574 -0.00009 0.00783
S9 0.00154 0.00000 0.00026
Mn1 -0.00305 -0.00001 -0.00350
Mn2 0.01097 -0.00001 -0.00367

Si3 moved by -0.01491 0.00168 -0.00007
O1 -0.41342 0.00130 0.03525
Si1 -0.03083 0.00030 -0.00909
Si2 -0.08189 0.00023 0.00577
Si3 0.58401 -0.01982 -0.08385
S1 -0.07170 0.01713 0.07734
S2 0.00384 0.00044 -0.00175
S3 -0.02137 0.00044 -0.02516
S4 0.00153 -0.00001 0.00477
S5 0.00878 -0.00003 -0.00406
S6 0.02387 -0.00010 0.01125
S7 -0.00719 0.00000 -0.00269
S8 0.01555 0.00009 -0.00696
S9 0.00281 0.00000 -0.00124
Mn1 -0.00955 0.00000 -0.00423
Mn2 -0.00444 0.00001 0.00464

Si3 moved by -0.00136 0.00000 0.01494
O1 -0.08586 0.00000 0.04405
Si1 0.03569 0.00000 -0.01834
Si2 -0.00568 0.00000 0.00241
Si3 0.13434 0.00000 -0.39954
S1 -0.07360 0.00000 0.17241
S2 -0.01294 0.00000 -0.00241
S3 0.01352 0.00000 0.19047
S4 0.00283 0.00000 0.00106
S5 -0.00061 0.00000 0.01100
S6 -0.00028 0.00000 0.00101
S7 -0.00457 -0.00001 0.00107
S8 -0.00091 0.00000 0.00119
S9 0.00142 0.00000 -0.00002
Mn1 -0.00818 -0.00001 -0.00411
Mn2 0.00483 0.00000 -0.00024

Si3 moved by 0.00136 0.00000 -0.01494
O1 0.08207 0.00000 -0.04454
Si1 -0.03449 0.00000 0.00720
Si2 0.01081 0.00000 -0.00770
Si3 -0.13756 0.00000 0.39380
S1 0.07556 0.00000 -0.17076
S2 0.01332 0.00000 0.00139
S3 -0.01038 0.00000 -0.18061
S4 0.00148 0.00000 0.00379
S5 0.00151 0.00000 -0.00235
S6 0.00236 0.00000 0.00416
S7 -0.00482 -0.00001 -0.00068
S8 0.00047 0.00000 -0.00022
S9 0.00281 0.00000 -0.00096
Mn1 -0.00505 -0.00001 -0.00364
Mn2 0.00191 0.00000 0.00112

S1 moved by 0.01491 -0.00168 0.00007
O1 0.02872 -0.00132 -0.02236
Si1 -0.00254 0.00005 -0.00786
Si2 -0.01058 -0.00023 -0.00016
Si3 0.07427 -0.01715 -0.06538
S1 -0.09524 0.01990 0.08484
S2 0.00259 0.00000 -0.00145
S3 -0.00616 -0.00095 0.00423
S4 0.00231 0.00001 0.00258
S5 0.00806 -0.00025 0.00611
S6 0.00482 0.00002 0.00407
S7 -0.00510 -0.00002 -0.00013
S8 0.00267 -0.00010 -0.00099
S9 0.00204 0.00000 -0.00055
Mn1 -0.00790 0.00002 -0.00404
Mn2 0.00204 -0.00001 0.00109

S1 moved by -0.01491 0.00168 -0.00007
O1 -0.03619 0.00143 0.02363
Si1 0.00233 -0.00005 -0.00330
Si2 0.01626 0.00024 -0.00477
Si3 -0.06593 0.01820 0.06894
S1 0.09284 -0.02107 -0.08209
S2 -0.00176 -0.00001 0.00043
S3 0.00575 0.00095 -0.00646
S4 0.00216 -0.00001 0.00219
S5 -0.00615 0.00024 0.00253
S6 -0.00294 -0.00003 0.00096
S7 -0.00411 0.00001 0.00058
S8 -0.00320 0.00010 0.00180
S9 0.00209 0.00000 -0.00043
Mn1 -0.00592 -0.00003 -0.00371
Mn2 0.00478 0.00000 -0.00030

S1 moved by -0.00136 0.00000 0.01494
O1 -0.01351 0.00000 -0.00124
Si1 -0.01316 0.00000 -0.00205
Si2 0.00612 0.00000 -0.00487
Si3 -0.08125 0.00000 0.17323
S1 0.09400 0.00000 -0.19478
S2 0.00193 0.00000 0.00092
S3 0.00609 0.00000 0.02306
S4 0.00210 0.00000 0.00270
S5 0.00317 0.00000 0.00292
S6 0.00102 0.00000 0.00294
S7 -0.00459 -0.00001 0.00005
S8 -0.00086 0.00000 0.00127
S9 0.00219 0.00000 -0.00059
Mn1 -0.00642 -0.00001 -0.00402
Mn2 0.00318 0.00000 0.00048

S1 moved by 0.00136 0.00000 -0.01494
O1 0.00677 0.00000 0.00196
Si1 0.01304 0.00000 -0.00894
Si2 -0.00061 0.00000 -0.00003
Si3 0.08500 0.00000 -0.16841
S1 -0.09244 0.00000 0.19620
S2 -0.00111 0.00000 -0.00195
S3 -0.00634 0.00000 -0.02473
S4 0.00237 0.00000 0.00209
S5 -0.00152 0.00000 0.00559
S6 0.00088 0.00000 0.00210
S7 -0.00463 -0.00001 0.00039
S8 0.00038 0.00000 -0.00050
S9 0.00194 0.00000 -0.00038
Mn1 -0.00737 -0.00001 -0.00371
Mn2 0.00364 0.00000 0.00032

S2 moved by 0.01491 -0.00168 0.00007
O1 0.00993 0.00013 0.00153
Si1 0.06719 -0.01399 0.05179
Si2 -0.00777 0.00000 -0.00323
Si3 -0.00035 -0.00043 -0.01186
S1 0.00165 0.00000 0.00340
S2 -0.08656 0.01608 -0.06629
S3 0.01669 -0.00043 0.02309
S4 0.01159 0.00020 0.00130
S5 -0.00945 -0.00113 -0.00684
S6 0.00532 -0.00001 0.00437
S7 -0.00451 0.00002 -0.00017
S8 0.00206 0.00000 0.00083
S9 0.00248 -0.00026 -0.00040
Mn1 -0.01018 -0.00020 0.00101
Mn2 0.00192 0.00001 0.00149

S2 moved by -0.01491 0.00168 -0.00007
O1 -0.01668 -0.00014 -0.00064
Si1 -0.06596 0.01486 -0.06338
Si2 0.01331 0.00000 -0.00172
Si3 0.00662 0.00045 0.01503
S1 -0.00267 -0.00001 -0.00004
S2 0.08639 -0.01697 0.06589
S3 -0.01753 0.00045 -0.02543
S4 -0.00691 -0.00020 0.00343
S5 0.01090 0.00113 0.01552
S6 -0.00338 0.00001 0.00069
S7 -0.00472 -0.00003 0.00062
S8 -0.00254 0.00000 -0.00002
S9 0.00173 0.00025 -0.00056
Mn1 -0.00346 0.00018 -0.00874
Mn2 0.00489 -0.00001 -0.00067

S2 moved by -0.00136 0.00000 0.01494
O1 -0.00889 0.00000 0.00122
Si1 0.06024 0.00000 0.14217
Si2 0.00647 0.00000 -0.00177
Si3 0.00472 0.00000 0.00096
S1 -0.00163 0.00000 0.00287
S2 -0.05599 0.00000 -0.18149
S3 0.00462 0.00000 -0.00447
S4 0.00025 0.00000 0.00381
S5 -0.00380 0.00000 0.03299
S6 -0.00097 0.00000 0.00157
S7 -0.00352 -0.00001 0.00101
S8 -0.00072 0.00000 0.00023
S9 0.00161 0.00000 -0.00170
Mn1 -0.00647 -0.00001 0.00237
Mn2 0.00408 0.00000 0.00022

S2 moved by 0.00136 0.00000 -0.01494
O1 0.00210 0.00000 -0.00027
Si1 -0.06310 0.00000 -0.15442
Si2 -0.00090 0.00000 -0.00317
Si3 0.00167 0.00000 0.00208
S1 0.00066 0.00000 0.00049
S2 0.05891 0.00000 0.18208
S3 -0.00477 0.00000 0.00265
S4 0.00411 0.00000 0.00105
S5 0.00558 0.00000 -0.02496
S6 0.00288 0.00000 0.00348
S7 -0.00570 -0.00001 -0.00057
S8 0.00023 0.00000 0.00057
S9 0.00256 0.00000 0.00071
Mn1 -0.00697 -0.00001 -0.01032
Mn2 0.00273 0.00000 0.00059

S3 moved by 0.01491 -0.00168 0.00007
O1 0.04013 0.00022 0.01813
Si1 0.19042 -0.00098 -0.00741
Si2 -0.01948 0.00003 0.00007
Si3 0.02388 -0.00044 0.01602
S1 -0.00632 -0.00095 0.00755
S2 0.01784 -0.00043 0.00585
S3 -0.26547 0.00214 -0.04348
S4 0.00240 0.00000 0.00343
S5 0.01448 0.00042 -0.00191
S6 0.00974 -0.00001 0.00604
S7 -0.00421 0.00002 -0.00085
S8 0.00444 0.00001 0.00081
S9 0.00197 -0.00002 -0.00098
Mn1 -0.01009 -0.00005 -0.00496
Mn2 0.00025 0.00000 0.00170

S3 moved by -0.01491 0.00168 -0.00007
O1 -0.04697 -0.00025 -0.01774
Si1 -0.17666 0.00125 -0.00296
Si2 0.02452 -0.00003 -0.00516
Si3 -0.01779 0.00043 -0.01332
S1 0.00560 0.00095 -0.00398
S2 -0.01656 0.00045 -0.00662
S3 0.25088 -0.00242 0.04143
S4 0.00195 -0.00001 0.00144
S5 -0.01272 -0.00040 0.01016
S6 -0.00758 0.00000 -0.00087
S7 -0.00511 -0.00003 0.00123
S8 -0.00487 -0.00002 0.00002
S9 0.00224 0.00002 0.00000
Mn1 -0.00337 0.00004 -0.00279
Mn2 0.00646 -0.00001 -0.00082

S3 moved by -0.00136 0.00000 0.01494
O1 0.00831 0.00000 -0.00329
Si1 -0.02845 0.00000 0.02980
Si2 -0.00349 0.00000 -0.00269
Si3 0.02277 0.00000 0.18221
S1 0.00528 0.00000 0.02531
S2 0.02306 0.00000 -0.00248
S3 -0.01547 0.00000 -0.23716
S4 0.00267 0.00000 0.00369
S5 -0.01155 0.00000 0.00077
S6 0.00395 0.00000 0.00391
S7 -0.00552 -0.00001 -0.00040
S8 0.00114 0.00000 0.00069
S9 0.00244 0.00000 -0.00089
Mn1 -0.00753 -0.00001 -0.00074
Mn2 0.00239 0.00000 0.00128

S3 moved by 0.00136 0.00000 -0.01494
O1 -0.01512 0.00000 0.00407
Si1 0.02780 0.00000 -0.04053
Si2 0.00906 0.00000 -0.00218
Si3 -0.02071 0.00000 -0.19067
S1 -0.00629 0.00000 -0.02241
S2 -0.02244 0.00000 0.00134
S3 0.02020 0.00000 0.24688
S4 0.00173 0.00000 0.00112
S5 0.01309 0.00000 0.00787
S6 -0.00202 0.00000 0.00113
S7 -0.00375 -0.00001 0.00083
S8 -0.00165 0.00000 0.00010
S9 0.00173 0.00000 -0.00008
Mn1 -0.00606 -0.00001 -0.00701
Mn2 0.00443 0.00000 -0.00046

S4 moved by 0.01491 -0.00168 0.00007
O1 -0.00377 0.00002 0.00028
Si1 0.00209 0.00001 -0.01060
Si2 0.00658 -0.00004 -0.00169
Si3 0.00374 0.00001 0.00229
S1 -0.00038 0.00001 0.00153
S2 0.00953 0.00019 -0.00153
S3 0.00008 0.00000 -0.00052
S4 -0.31465 0.00457 0.01981
S5 0.00937 0.00026 0.01386
S6 0.00199 -0.00006 0.00352
S7 -0.00532 -0.00043 0.00830
S8 0.00291 0.00013 -0.00135
S9 0.29172 -0.00220 -0.02323
Mn1 -0.01235 -0.00247 -0.00344
Mn2 0.00847 -0.00001 -0.00721

S4 moved by -0.01491 0.00168 -0.00007
O1 -0.00293 -0.00002 0.00069
Si1 -0.00253 -0.00001 -0.00047
Si2 -0.00109 0.00004 -0.00353
Si3 0.00262 -0.00001 0.00087
S1 -0.00055 -0.00001 0.00178
S2 -0.00896 -0.00021 0.00062
S3 -0.00036 -0.00001 -0.00152
S4 0.29680 -0.00509 -0.01246
S5 -0.00779 -0.00027 -0.00548
S6 0.00019 0.00006 0.00167
S7 -0.00429 0.00040 -0.00774
S8 -0.00344 -0.00013 0.00223
S9 -0.26467 0.00256 0.02011
Mn1 -0.00158 0.00264 -0.00463
Mn2 -0.00141 0.00001 0.00787

S4 moved by -0.00136 0.00000 0.01494
O1 0.00024 0.00000 0.00019
Si1 -0.00107 0.00000 -0.00698
Si2 0.00113 0.00000 -0.00294
Si3 0.00087 0.00000 -0.00003
S1 -0.00027 0.00000 0.00198
S2 -0.00156 0.00000 0.00086
S3 0.00084 0.00000 0.00029
S4 0.04741 0.00000 -0.07081
S5 -0.00162 0.00000 0.00368
S6 0.00236 0.00000 0.00420
S7 -0.01069 -0.00001 0.01601
S8 -0.00068 0.00000 -0.00021
S9 -0.04726 0.00000 0.01942
Mn1 0.00598 -0.00001 0.02772
Mn2 0.00435 0.00000 0.00661

S4 moved by 0.00136 0.00000 -0.01494
O1 -0.00696 0.00000 0.00074
Si1 0.00074 0.00000 -0.00397
Si2 0.00445 0.00000 -0.00212
Si3 0.00548 0.00000 0.00323
S1 -0.00064 0.00000 0.00132
S2 0.00228 0.00000 -0.00190
S3 -0.00111 0.00000 -0.00236
S4 -0.04136 0.00000 0.07539
S5 0.00358 0.00000 0.00491
S6 -0.00033 0.00000 0.00095
S7 0.00132 -0.00001 -0.01572
S8 0.00018 0.00000 0.00102
S9 0.05032 0.00000 -0.01950
Mn1 -0.02063 0.00000 -0.03626
Mn2 0.00271 0.00000 -0.00573

S5 moved by 0.01491 -0.00168 0.00007
O1 0.00775 -0.00003 -0.00113
Si1 0.05543 -0.00171 -0.06477
Si2 -0.00787 0.00001 -0.00485
Si3 -0.00572 0.00003 -0.00057
S1 0.00659 -0.00024 0.00466
S2 -0.00982 -0.00114 -0.00611
S3 0.01317 0.00040 -0.01179
S4 0.01067 0.00027 0.00061
S5 -0.12386 0.00803 0.05861
S6 0.00578 0.00007 0.00490
S7 -0.00005 -0.00030 0.00075
S8 0.00224 0.00000 0.00150
S9 -0.00192 -0.00002 0.00106
Mn1 0.04665 -0.00535 0.01759
Mn2 0.00097 -0.00006 -0.00045

S5 moved by -0.01491 0.00168 -0.00007
O1 -0.01343 0.00003 0.00195
Si1 -0.05546 0.00160 0.05629
Si2 0.01257 -0.00001 -0.00024
Si3 0.01112 -0.00004 0.00303
S1 -0.00761 0.00025 -0.00129
S2 0.01056 0.00112 0.00484
S3 -0.01410 -0.00042 0.01035
S4 -0.00661 -0.00026 0.00423
S5 0.12319 -0.00728 -0.05379
S6 -0.00347 -0.00008 0.00032
S7 -0.00945 0.00029 -0.00043
S8 -0.00255 -0.00001 -0.00064
S9 0.00635 0.00002 -0.00209
Mn1 -0.05685 0.00471 -0.02400
Mn2 0.00575 0.00005 0.00146

S5 moved by -0.00136 0.00000 0.01494
O1 -0.01710 0.00000 0.00084
Si1 -0.06827 0.00000 0.18204
Si2 0.01421 0.00000 0.00009
Si3 0.01201 0.00000 0.00919
S1 0.00071 0.00000 0.00021
S2 -0.01002 0.00000 0.02808
S3 -0.00733 0.00000 -0.00413
S4 0.01094 0.00000 0.00298
S5 0.07306 0.00000 -0.23553
S6 -0.00423 0.00000 -0.00021
S7 -0.00834 -0.00001 0.00190
S8 -0.00242 0.00000 -0.00060
S9 0.00016 0.00000 0.00078
Mn1 0.00087 -0.00001 0.01433
Mn2 0.00577 0.00000 0.00002

S5 moved by 0.00136 0.00000 -0.01494
O1 0.01066 0.00000 0.00005
Si1 0.06023 0.00000 -0.18075
Si2 -0.00886 0.00000 -0.00515
Si3 -0.00590 0.00000 -0.00602
S1 -0.00161 0.00000 0.00309
S2 0.01080 0.00000 -0.02881
S3 0.00719 0.00000 0.00206
S4 -0.00686 0.00000 0.00210
S5 -0.06466 0.00000 0.23154
S6 0.00629 0.00000 0.00534
S7 -0.00110 -0.00001 -0.00157
S8 0.00197 0.00000 0.00142
S9 0.00425 0.00000 -0.00179
Mn1 -0.01344 0.00000 -0.02242
Mn2 0.00104 0.00000 0.00089

S6 moved by 0.01491 -0.00168 0.00007
O1 0.05193 0.00070 0.00784
Si1 -0.01341 0.00000 0.00148
Si2 0.07515 -0.00210 0.07664
Si3 -0.01946 0.00010 -0.00187
S1 0.00343 0.00002 0.00209
S2 0.00473 -0.00001 -0.00204
S3 0.00847 -0.00001 0.00279
S4 0.00309 -0.00006 0.00385
S5 0.00541 0.00007 -0.00061
S6 -0.18698 0.00846 -0.08360
S7 -0.00337 0.00056 -0.00230
S8 0.00164 -0.00120 0.01371
S9 0.00524 -0.00023 -0.00027
Mn1 -0.00721 -0.00005 -0.00473
Mn2 0.07135 -0.00628 -0.01296

S6 moved by -0.01491 0.00168 -0.00007
O1 -0.05744 -0.00067 -0.00657
Si1 0.01337 0.00000 -0.01247
Si2 -0.06661 0.00227 -0.07679
Si3 0.02570 -0.00010 0.00487
S1 -0.00434 -0.00002 0.00124
S2 -0.00401 0.00001 0.00102
S3 -0.00887 0.00000 -0.00475
S4 0.00129 0.00006 0.00098
S5 -0.00390 -0.00007 0.00908
S6 0.18767 -0.00941 0.08252
S7 -0.00586 -0.00056 0.00280
S8 -0.00224 0.00119 -0.01273
S9 -0.00105 0.00024 -0.00074
Mn1 -0.00631 0.00003 -0.00301
Mn2 -0.06742 0.00700 0.01456

S6 moved by -0.00136 0.00000 0.01494
O1 0.00077 0.00000 -0.00551
Si1 -0.00550 0.00000 -0.00299
Si2 0.08053 0.00000 0.12403
Si3 -0.00338 0.00000 -0.00048
S1 0.00074 0.00000 0.00218
S2 0.00185 0.00000 -0.00115
S3 0.00252 0.00000 0.00034
S4 0.00312 0.00000 0.00402
S5 0.00275 0.00000 0.00213
S6 -0.06708 0.00000 -0.15006
S7 -0.00372 -0.00001 -0.00411
S8 0.01424 0.00000 0.01192
S9 -0.00034 0.00000 0.00447
Mn1 -0.00741 -0.00001 -0.00339
Mn2 -0.01910 0.00000 0.01861

S6 moved by 0.00136 0.00000 -0.01494
O1 -0.00752 0.00000 0.00642
Si1 0.00519 0.00000 -0.00806
Si2 -0.06977 0.00000 -0.12538
Si3 0.00969 0.00000 0.00361
S1 -0.00166 0.00000 0.00114
S2 -0.00105 0.00000 0.00015
S3 -0.00282 0.00000 -0.00237
S4 0.00145 0.00000 0.00088
S5 -0.00102 0.00000 0.00639
S6 0.06369 0.00000 0.15195
S7 -0.00569 -0.00001 0.00455
S8 -0.01446 0.00000 -0.01084
S9 0.00440 0.00000 -0.00548
Mn1 -0.00637 -0.00001 -0.00445
Mn2 0.02593 0.00000 -0.01849

S7 moved by 0.01491 -0.00168 0.00007
O1 -0.00600 -0.00004 0.00005
Si1 0.00330 -0.00008 -0.00660
Si2 0.00796 0.00011 0.00310
Si3 0.00561 0.00000 0.00191
S1 -0.00096 -0.00001 0.00163
S2 0.00049 0.00002 0.00059
S3 0.00030 0.00002 -0.00184
S4 0.00168 -0.00043 -0.00341
S5 0.00547 -0.00028 0.00118
S6 0.00236 0.00056 0.00383
S7 -0.11124 0.00820 0.01189
S8 -0.00031 0.00002 -0.00034
S9 0.00175 -0.00019 -0.00096
Mn1 0.02413 -0.00010 -0.02992
Mn2 0.06546 -0.00781 0.01889

S7 moved by -0.01491 0.00168 -0.00007
O1 -0.00063 0.00004 0.00096
Si1 -0.00366 0.00008 -0.00471
Si2 -0.00227 -0.00012 -0.00839
Si3 0.00076 0.00000 0.00123
S1 0.00003 0.00001 0.00168
S2 0.00030 -0.00003 -0.00162
S3 -0.00060 -0.00003 -0.00016
S4 0.00263 0.00039 0.00842
S5 -0.00396 0.00030 0.00751
S6 -0.00012 -0.00057 0.00164
S7 0.09908 -0.00734 -0.01499
S8 -0.00027 -0.00002 0.00116
S9 0.00363 0.00019 0.00018
Mn1 -0.03979 0.00002 0.02377
Mn2 -0.05517 0.00704 -0.01666

S7 moved by -0.00136 0.00000 0.01494
O1 -0.00737 0.00000 0.00058
Si1 0.00171 0.00000 -0.00612
Si2 0.00611 0.00000 0.00001
Si3 0.00579 0.00000 0.00269
S1 -0.00077 0.00000 0.00145
S2 -0.00001 0.00000 0.00015
S3 -0.00123 0.00000 -0.00166
S4 0.01027 0.00000 0.01960
S5 0.00107 0.00000 0.00636
S6 -0.00167 0.00000 -0.00212
S7 0.01992 -0.00001 -0.08203
S8 -0.00047 0.00000 -0.00058
S9 -0.00659 0.00000 0.00968
Mn1 -0.04711 0.00000 0.03784
Mn2 0.02033 0.00000 0.01415

S7 moved by 0.00136 0.00000 -0.01494
O1 0.00062 0.00000 0.00035
Si1 -0.00204 0.00000 -0.00499
Si2 -0.00057 0.00000 -0.00507
Si3 0.00056 0.00000 0.00049
S1 -0.00015 0.00000 0.00185
S2 0.00082 0.00000 -0.00116
S3 0.00094 0.00000 -0.00040
S4 -0.00573 0.00000 -0.01468
S5 0.00077 0.00000 0.00220
S6 0.00363 0.00000 0.00720
S7 -0.02719 0.00000 0.08109
S8 -0.00004 0.00000 0.00140
S9 0.01092 0.00000 -0.01061
Mn1 0.03076 -0.00001 -0.04400
Mn2 -0.01332 0.00000 -0.01366

S8 moved by 0.01491 -0.00168 0.00007
O1 0.01598 -0.00156 -0.02581
Si1 -0.00672 -0.00003 -0.00346
Si2 0.04021 -0.01612 -0.00843
Si3 -0.01238 -0.00009 -0.00052
S1 0.00247 -0.00010 0.00131
S2 0.00269 0.00000 -0.00076
S3 0.00450 0.00001 0.00078
S4 0.00532 0.00012 0.00227
S5 0.00327 0.00001 0.00229
S6 0.00290 -0.00119 0.01702
S7 -0.00463 0.00001 -0.00001
S8 -0.05255 0.01907 0.01802
S9 0.00606 -0.00015 0.00051
Mn1 -0.00802 0.00000 -0.00405
Mn2 0.00093 0.00000 0.00085

S8 moved by -0.01491 0.00168 -0.00007
O1 -0.02276 0.00148 0.02644
Si1 0.00655 0.00003 -0.00764
Si2 -0.03511 0.01592 0.00513
Si3 0.01881 0.00009 0.00368
S1 -0.00340 0.00010 0.00200
S2 -0.00193 0.00000 -0.00023
S3 -0.00481 -0.00002 -0.00285
S4 -0.00101 -0.00014 0.00255
S5 -0.00156 0.00000 0.00626
S6 -0.00098 0.00120 -0.01208
S7 -0.00458 -0.00003 0.00044
S8 0.05279 -0.01880 -0.01843
S9 -0.00211 0.00016 -0.00153
Mn1 -0.00577 -0.00001 -0.00369
Mn2 0.00587 0.00000 -0.00003

S8 moved by -0.00136 0.00000 0.01494
O1 -0.02227 0.00000 0.00966
Si1 -0.00179 0.00000 -0.00520
Si2 -0.01867 0.00000 0.19173
Si3 0.01213 0.00000 0.00316
S1 -0.00215 0.00000 0.00244
S2 0.00060 0.00000 -0.00060
S3 -0.00021 0.00000 -0.00087
S4 0.00014 0.00000 0.00161
S5 0.00173 0.00000 0.00354
S6 0.01384 -0.00001 0.01372
S7 -0.00535 -0.00001 -0.00081
S8 0.02363 0.00000 -0.22038
S9 0.00467 0.00000 0.00055
Mn1 -0.00730 -0.00001 -0.00331
Mn2 0.00099 0.00000 0.00478

S8 moved by 0.00136 0.00000 -0.01494
O1 0.01559 0.00000 -0.00878
Si1 0.00158 0.00000 -0.00591
Si2 0.02482 0.00000 -0.20053
Si3 -0.00553 0.00000 0.00001
S1 0.00119 0.00000 0.00086
S2 0.00017 0.00000 -0.00038
S3 -0.00015 0.00000 -0.00121
S4 0.00430 0.00000 0.00314
S5 0.00002 0.00000 0.00502
S6 -0.01219 0.00000 -0.00880
S7 -0.00386 -0.00001 0.00126
S8 -0.02473 0.00000 0.22526
S9 -0.00043 0.00000 -0.00149
Mn1 -0.00653 -0.00001 -0.00444
Mn2 0.00577 0.00000 -0.00403

S9 moved by 0.01491 -0.00168 0.00007
O1 -0.00218 -0.00001 0.00146
Si1 0.00013 0.00004 -0.00399
Si2 -0.00166 0.00001 -0.00759
Si3 0.00263 0.00000 0.00085
S1 -0.00050 0.00000 0.00177
S2 0.00076 -0.00026 -0.00093
S3 -0.00030 -0.00002 -0.00068
S4 0.26891 -0.00258 -0.01971
S5 -0.00332 -0.00002 0.00189
S6 0.00442 -0.00024 0.00066
S7 -0.00605 -0.00019 -0.00866
S8 0.00377 -0.00016 0.00346
S9 -0.28268 0.00335 0.01481
Mn1 0.01165 0.00009 0.00857
Mn2 0.00442 -0.00004 0.00810

S9 moved by -0.01491 0.00168 -0.00007
O1 -0.00458 0.00001 -0.00030
Si1 -0.00041 -0.00004 -0.00729
Si2 0.00716 -0.00001 0.00171
Si3 0.00388 0.00000 0.00234
S1 -0.00045 0.00000 0.00153
S2 0.00001 0.00025 -0.00003
S3 -0.00002 0.00001 -0.00135
S4 -0.28748 0.00218 0.02694
S5 0.00492 0.00003 0.00674
S6 -0.00186 0.00022 0.00481
S7 -0.00416 0.00018 0.00884
S8 -0.00438 0.00015 -0.00238
S9 0.31061 -0.00294 -0.01780
Mn1 -0.02633 -0.00010 -0.01661
Mn2 0.00308 0.00003 -0.00714

S9 moved by -0.00136 0.00000 0.01494
O1 -0.00458 0.00000 0.00063
Si1 -0.00035 0.00000 -0.00467
Si2 0.00356 0.00000 -0.00158
Si3 0.00405 0.00000 0.00221
S1 -0.00053 0.00000 0.00153
S2 0.00044 0.00000 -0.00164
S3 -0.00064 0.00000 -0.00152
S4 -0.04414 0.00000 0.02162
S5 0.00283 0.00000 0.00594
S6 0.00087 0.00000 0.00773
S7 -0.00523 -0.00001 0.01112
S8 0.00043 0.00000 0.00121
S9 0.04488 0.00000 -0.06282
Mn1 -0.00514 -0.00001 -0.00753
Mn2 0.00355 0.00000 0.02779

S9 moved by 0.00136 0.00000 -0.01494
O1 -0.00236 0.00000 0.00028
Si1 0.00011 0.00000 -0.00647
Si2 0.00222 0.00000 -0.00326
Si3 0.00243 0.00000 0.00100
S1 -0.00042 0.00000 0.00177
S2 0.00033 0.00000 0.00067
S3 0.00031 0.00000 -0.00056
S4 0.05017 0.00000 -0.01761
S5 -0.00106 0.00000 0.00264
S6 0.00103 0.00000 -0.00264
S7 -0.00415 -0.00001 -0.01067
S8 -0.00086 0.00000 -0.00048
S9 -0.04252 0.00000 0.06547
Mn1 -0.00869 -0.00001 -0.00021
Mn2 0.00344 0.00000 -0.02993

Mn1 moved by 0.01491 -0.00168 0.00007
O1 -0.00732 0.00000 0.00148
Si1 0.01529 -0.00013 0.00113
Si2 0.00708 -0.00001 -0.00268
Si3 0.00573 0.00000 0.00008
S1 -0.00139 0.00003 0.00208
S2 -0.00282 -0.00019 -0.00083
S3 -0.00328 -0.00005 -0.00193
S4 -0.00363 -0.00263 0.01592
S5 0.05053 -0.00470 0.01472
S6 0.00089 -0.00005 0.00217
S7 0.02759 -0.00002 -0.03668
S8 -0.00125 0.00000 -0.00004
S9 0.02154 0.00009 0.00302
Mn1 -0.12084 0.00763 0.00029
Mn2 0.01188 0.00001 0.00129

Mn1 moved by -0.01491 0.00168 -0.00007
O1 0.00290 -0.00001 -0.00075
Si1 -0.01789 0.00014 -0.00994
Si2 -0.00322 0.00001 -0.00284
Si3 -0.00113 0.00000 0.00240
S1 0.00065 -0.00003 0.00135
S2 0.00389 0.00018 -0.00091
S3 0.00349 0.00004 0.00021
S4 0.00711 0.00248 -0.00984
S5 -0.05334 0.00535 -0.00952
S6 0.00202 0.00003 0.00342
S7 -0.03664 0.00009 0.03470
S8 0.00107 0.00000 0.00096
S9 -0.01638 -0.00010 -0.00393
Mn1 0.11246 -0.00820 -0.00522
Mn2 -0.00501 -0.00002 -0.00008

Mn1 moved by -0.00136 0.00000 0.01494
O1 -0.00181 0.00000 0.00031
Si1 -0.00917 0.00000 -0.02375
Si2 0.00076 0.00000 -0.00282
Si3 0.00327 0.00000 0.00149
S1 -0.00055 0.00000 0.00144
S2 0.00554 0.00000 0.00640
S3 -0.00094 0.00000 0.00213
S4 0.00358 0.00000 0.03372
S5 0.01697 0.00000 0.02376
S6 0.00015 0.00000 0.00306
S7 -0.03359 -0.00001 0.04107
S8 -0.00034 0.00000 0.00100
S9 0.01300 0.00000 -0.00330
Mn1 0.00523 0.00001 -0.07979
Mn2 -0.00211 0.00000 -0.00470

Mn1 moved by 0.00136 0.00000 -0.01494
O1 -0.00499 0.00000 0.00062
Si1 0.00884 0.00000 0.01227
Si2 0.00485 0.00000 -0.00217
Si3 0.00315 0.00000 0.00167
S1 -0.00040 0.00000 0.00186
S2 -0.00477 0.00000 -0.00718
S3 0.00065 0.00000 -0.00413
S4 0.00170 0.00000 -0.02801
S5 -0.01504 0.00000 -0.01463
S6 0.00179 0.00000 0.00204
S7 0.02644 -0.00001 -0.04240
S8 -0.00017 0.00000 -0.00019
S9 -0.00875 0.00000 0.00235
Mn1 -0.02232 0.00000 0.07236
Mn2 0.00902 0.00000 0.00552

Mn2 moved by 0.01491 -0.00168 0.00007
O1 -0.01257 -0.00009 0.00253
Si1 0.00466 0.00000 -0.00799
Si2 0.01890 0.00020 -0.00235
Si3 0.01092 -0.00001 0.00374
S1 -0.00185 -0.00001 0.00130
S2 -0.00110 0.00001 0.00004
S3 -0.00328 0.00000 -0.00233
S4 0.00709 -0.00002 0.00375
S5 -0.00159 -0.00005 0.00641
S6 0.07197 -0.00699 -0.01401
S7 0.05405 -0.00704 0.02175
S8 -0.00274 0.00000 -0.00218
S9 0.00302 -0.00003 -0.00029
Mn1 0.00146 0.00001 -0.00871
Mn2 -0.14896 0.01400 -0.00166

Mn2 moved by -0.01491 0.00168 -0.00007
O1 0.00571 0.00009 -0.00153
Si1 -0.00487 0.00000 -0.00312
Si2 -0.01291 -0.00021 -0.00281
Si3 -0.00442 0.00001 -0.00056
S1 0.00089 0.00001 0.00200
S2 0.00187 -0.00001 -0.00104
S3 0.00291 -0.00001 0.00026
S4 -0.00270 0.00000 0.00117
S5 0.00322 0.00006 0.00213
S6 -0.06682 0.00629 0.01812
S7 -0.06645 0.00782 -0.02298
S8 0.00216 0.00000 0.00298
S9 0.00156 0.00003 -0.00083
Mn1 -0.01542 -0.00002 0.00089
Mn2 0.15526 -0.01407 0.00530

Mn2 moved by -0.00136 0.00000 0.01494
O1 0.00524 0.00000 0.00072
Si1 -0.00331 0.00000 -0.00452
Si2 -0.00338 0.00000 -0.01341
Si3 -0.00168 0.00000 0.00033
S1 0.00036 0.00000 0.00183
S2 0.00162 0.00000 -0.00063
S3 0.00139 0.00000 0.00008
S4 -0.00587 0.00000 0.00780
S5 0.00012 0.00000 0.00354
S6 -0.01920 0.00000 0.02150
S7 0.00756 -0.00001 0.01386
S8 0.00039 0.00000 0.00511
S9 0.00936 0.00000 0.03057
Mn1 -0.00692 -0.00001 -0.00855
Mn2 0.01431 0.00000 -0.05824

Mn2 moved by 0.00136 0.00000 -0.01494
O1 -0.01196 0.00000 0.00024
Si1 0.00302 0.00000 -0.00657
Si2 0.00887 0.00000 0.00820
Si3 0.00803 0.00000 0.00283
S1 -0.00129 0.00000 0.00148
S2 -0.00082 0.00000 -0.00036
S3 -0.00169 0.00000 -0.00213
S4 0.01019 0.00000 -0.00293
S5 0.00160 0.00000 0.00499
S6 0.02122 0.00000 -0.01602
S7 -0.01685 -0.00001 -0.01312
S8 -0.00090 0.00000 -0.00425
S9 -0.00547 0.00000 -0.02849
Mn1 -0.00688 -0.00001 0.00066
Mn2 -0.00709 0.00000 0.05545
```

### The stretched cell

Its vectors, as rows in Å, are:

```
 0.0000   3.3814   0.0000
-0.5758   0.0000   6.4052
15.0575  -1.6907   0.0749
```

It returned this stress in GPa, positive in tension:

```
0.2657  0.0000  0.0028
0.0000  0.2546  0.0000
0.0028  0.0000  0.2549
```

So its pressure is -0.2582 GPa from the relaxed cell's -0.0002, at a volume +1.20% from it. The largest force left on an atom is 4.8 meV/Å. Its displaced cells returned these forces in eV/Å, with the shifts in Å:

```
at rest
O1 0.00038 0.00000 -0.00086
Si1 -0.00252 0.00000 0.00274
Si2 -0.00115 0.00000 0.00006
Si3 -0.00122 0.00000 -0.00006
S1 -0.00007 0.00000 0.00170
S2 -0.00060 0.00000 -0.00252
S3 0.00046 0.00000 -0.00085
S4 -0.00219 0.00000 -0.00172
S5 0.00043 0.00000 -0.00002
S6 0.00148 0.00000 0.00091
S7 -0.00146 0.00000 0.00111
S8 0.00099 0.00000 0.00017
S9 0.00040 0.00000 -0.00043
Mn1 0.00461 -0.00001 0.00116
Mn2 0.00045 -0.00001 -0.00138

O1 moved by 0.01491 -0.00167 0.00007
O1 -0.80649 0.00488 0.19587
Si1 -0.03765 0.00020 0.02503
Si2 0.27956 -0.00176 -0.15962
Si3 0.40350 -0.00129 -0.05085
S1 0.03242 -0.00141 -0.00529
S2 0.01236 0.00013 -0.00679
S3 0.04367 0.00024 0.01538
S4 -0.00234 0.00001 0.00127
S5 0.01069 -0.00003 -0.01293
S6 0.05519 0.00064 0.00998
S7 -0.00388 -0.00004 -0.00258
S8 0.02079 -0.00149 -0.01659
S9 0.00094 -0.00001 -0.00139
Mn1 0.00054 0.00000 0.00233
Mn2 -0.00933 -0.00009 0.00618

O1 moved by -0.01491 0.00167 -0.00007
O1 0.79654 -0.00499 -0.21015
Si1 0.03366 -0.00020 -0.01851
Si2 -0.31025 0.00112 0.17513
Si3 -0.36882 0.00204 0.04529
S1 -0.03178 0.00133 0.00871
S2 -0.01387 -0.00013 0.00142
S3 -0.04280 -0.00021 -0.01590
S4 -0.00260 -0.00002 -0.00419
S5 -0.01178 0.00002 0.01202
S6 -0.05176 -0.00067 -0.00764
S7 0.00016 0.00004 0.00454
S8 -0.01808 0.00158 0.01739
S9 0.00031 0.00000 0.00055
Mn1 0.01139 -0.00001 0.00003
Mn2 0.00968 0.00008 -0.00867

O1 moved by -0.00134 0.00000 0.01494
O1 0.28214 0.00000 -0.17782
Si1 0.00043 0.00000 0.00243
Si2 -0.18208 0.00000 0.13326
Si3 -0.06929 0.00000 0.04673
S1 -0.02567 0.00000 -0.00155
S2 -0.00073 0.00000 -0.00130
S3 0.01413 0.00000 -0.00457
S4 -0.00237 0.00000 -0.00236
S5 -0.00214 0.00000 0.00132
S6 0.00351 0.00000 -0.00550
S7 -0.00149 0.00000 0.00164
S8 -0.02713 0.00000 0.00845
S9 0.00103 0.00000 -0.00012
Mn1 0.00642 -0.00001 0.00106
Mn2 0.00323 -0.00001 -0.00166

O1 moved by 0.00134 0.00000 -0.01494
O1 -0.27027 -0.00001 0.17326
Si1 -0.00530 0.00000 0.00298
Si2 0.17026 0.00000 -0.13160
Si3 0.06553 0.00000 -0.04578
S1 0.02576 0.00000 0.00499
S2 -0.00054 0.00000 -0.00373
S3 -0.01333 0.00000 0.00291
S4 -0.00204 0.00000 -0.00108
S5 0.00291 0.00000 -0.00136
S6 -0.00051 0.00000 0.00725
S7 -0.00146 0.00000 0.00060
S8 0.02855 0.00000 -0.00783
S9 -0.00017 0.00000 -0.00074
Mn1 0.00290 -0.00001 0.00126
Mn2 -0.00230 -0.00001 -0.00110

Si1 moved by 0.01491 -0.00167 0.00007
O1 -0.03289 0.00020 -0.00147
Si1 -0.32707 0.01766 -0.00450
Si2 0.02703 0.00001 0.00530
Si3 0.02731 -0.00030 0.03666
S1 -0.00221 0.00005 -0.01118
S2 0.06387 -0.01454 0.06323
S3 0.17408 -0.00123 -0.01093
S4 -0.00106 -0.00001 -0.00143
S5 0.05481 -0.00166 -0.06118
S6 -0.01073 0.00000 -0.00499
S7 0.00070 -0.00008 0.00258
S8 -0.00520 -0.00003 -0.00196
S9 0.00163 0.00004 -0.00064
Mn1 0.02460 -0.00012 -0.00590
Mn2 0.00511 -0.00001 -0.00356

Si1 moved by -0.01491 0.00167 -0.00007
O1 0.03775 -0.00020 -0.00069
Si1 0.33771 -0.01666 0.01460
Si2 -0.03265 -0.00001 -0.00616
Si3 -0.03337 0.00030 -0.03883
S1 0.00260 -0.00006 0.01512
S2 -0.06694 0.01370 -0.06874
S3 -0.18747 0.00101 0.00992
S4 -0.00433 0.00000 -0.00113
S5 -0.05629 0.00173 0.05714
S6 0.01549 0.00000 0.00774
S7 -0.00505 0.00009 -0.00089
S8 0.00780 0.00003 0.00258
S9 0.00007 -0.00005 -0.00019
Mn1 -0.01065 0.00009 0.00817
Mn2 -0.00468 0.00000 0.00139

Si1 moved by -0.00134 0.00000 0.01494
O1 0.02610 0.00000 0.00077
Si1 0.01369 0.00000 -0.33177
Si2 -0.01916 0.00000 -0.00171
Si3 -0.00066 0.00000 -0.01574
S1 -0.00195 0.00000 0.00604
S2 0.05013 0.00000 0.14618
S3 -0.01664 0.00000 0.03543
S4 -0.00736 0.00000 -0.00317
S5 -0.06344 0.00000 0.17355
S6 0.01003 0.00000 0.00498
S7 -0.00375 0.00000 -0.00004
S8 0.00370 0.00000 0.00097
S9 0.00260 0.00000 0.00064
Mn1 0.00886 -0.00001 -0.01581
Mn2 -0.00215 -0.00001 -0.00031

Si1 moved by 0.00134 0.00000 -0.01494
O1 -0.02410 0.00000 -0.00271
Si1 -0.03074 0.00000 0.34841
Si2 0.01592 0.00000 0.00151
Si3 -0.00282 0.00000 0.01577
S1 0.00196 0.00000 -0.00274
S2 -0.04841 0.00000 -0.15026
S3 0.01931 0.00000 -0.03720
S4 0.00225 0.00000 0.00016
S5 0.07009 0.00000 -0.18630
S6 -0.00650 0.00000 -0.00287
S7 0.00012 0.00000 0.00204
S8 -0.00156 0.00000 -0.00057
S9 -0.00130 0.00000 -0.00150
Mn1 0.00280 -0.00001 0.01848
Mn2 0.00296 -0.00001 -0.00220

Si2 moved by 0.01491 -0.00167 0.00007
O1 0.30919 -0.00117 -0.15773
Si1 0.02818 0.00001 -0.01176
Si2 -0.50056 0.01928 0.10883
Si3 0.08181 -0.00024 -0.00106
S1 -0.01337 -0.00023 0.00378
S2 -0.01122 0.00000 0.00001
S3 -0.02184 0.00003 -0.00905
S4 0.00079 -0.00004 -0.00251
S5 -0.01099 0.00001 0.01005
S6 0.07130 -0.00226 0.07955
S7 0.00369 0.00011 0.00462
S8 0.03939 -0.01573 -0.01814
S9 -0.00342 0.00001 -0.00022
Mn1 0.01103 -0.00002 -0.00027
Mn2 0.01600 0.00021 -0.00609

Si2 moved by -0.01491 0.00167 -0.00007
O1 -0.28042 0.00171 0.13992
Si1 -0.03222 -0.00001 0.01780
Si2 0.47240 -0.01998 -0.08561
Si3 -0.08496 0.00027 -0.00064
S1 0.01349 0.00024 -0.00013
S2 0.00975 -0.00001 -0.00524
S3 0.02224 -0.00003 0.00786
S4 -0.00554 0.00003 -0.00061
S5 0.01053 -0.00002 -0.01056
S6 -0.07063 0.00213 -0.08231
S7 -0.00719 -0.00011 -0.00252
S8 -0.03628 0.01597 0.01668
S9 0.00449 -0.00002 -0.00064
Mn1 -0.00007 0.00001 0.00259
Mn2 -0.01561 -0.00022 0.00344

Si2 moved by -0.00134 0.00000 0.01494
O1 -0.18970 0.00000 0.12907
Si1 0.00057 0.00000 0.00304
Si2 0.13990 0.00000 -0.44577
Si3 -0.01701 0.00000 0.00401
S1 0.00346 0.00000 -0.00058
S2 -0.00041 0.00000 -0.00215
S3 0.00500 0.00000 0.00000
S4 -0.00224 0.00000 -0.00121
S5 -0.00112 0.00000 0.00146
S6 0.06846 0.00000 0.12169
S7 0.00265 0.00000 0.00300
S8 -0.01079 0.00000 0.19803
S9 -0.00224 0.00000 -0.00005
Mn1 0.00375 -0.00001 0.00084
Mn2 -0.00030 -0.00001 -0.01136

Si2 moved by 0.00134 0.00000 -0.01494
O1 0.19983 0.00000 -0.13244
Si1 -0.00568 0.00000 0.00257
Si2 -0.14666 0.00000 0.44692
Si3 0.01462 0.00000 -0.00407
S1 -0.00356 0.00000 0.00393
S2 -0.00077 0.00000 -0.00293
S3 -0.00412 0.00000 -0.00166
S4 -0.00230 0.00000 -0.00221
S5 0.00191 0.00000 -0.00160
S6 -0.07000 0.00000 -0.12348
S7 -0.00561 0.00000 -0.00072
S8 0.01218 0.00000 -0.19350
S9 0.00341 0.00000 -0.00088
Mn1 0.00565 -0.00001 0.00149
Mn2 0.00107 -0.00001 0.00859

Si3 moved by 0.01491 -0.00167 0.00007
O1 0.36752 -0.00199 -0.03141
Si1 0.02854 -0.00029 0.00696
Si2 0.08102 -0.00027 -0.00835
Si3 -0.53450 0.02120 0.07900
S1 0.06870 -0.01779 -0.07265
S2 -0.00428 -0.00044 -0.00146
S3 0.02136 -0.00044 0.02363
S4 -0.00217 0.00000 -0.00340
S5 -0.00918 0.00003 0.00755
S6 -0.02063 0.00010 -0.00745
S7 0.00057 0.00000 0.00353
S8 -0.01446 -0.00009 0.00748
S9 0.00028 -0.00001 0.00027
Mn1 0.00919 -0.00001 0.00156
Mn2 0.00803 -0.00002 -0.00526

Si3 moved by -0.01491 0.00167 -0.00007
O1 -0.40462 0.00134 0.03350
Si1 -0.03297 0.00031 -0.00061
Si2 -0.08585 0.00024 0.00816
Si3 0.57405 -0.01949 -0.08437
S1 -0.07094 0.01672 0.07605
S2 0.00294 0.00044 -0.00379
S3 -0.02117 0.00046 -0.02459
S4 -0.00258 -0.00001 0.00029
S5 0.00871 -0.00003 -0.00816
S6 0.02450 -0.00009 0.00968
S7 -0.00402 0.00001 -0.00150
S8 0.01681 0.00009 -0.00703
S9 0.00084 0.00000 -0.00112
Mn1 0.00173 0.00000 0.00079
Mn2 -0.00746 0.00000 0.00272

Si3 moved by -0.00134 0.00000 0.01494
O1 -0.08108 0.00000 0.04329
Si1 0.03356 0.00000 -0.00991
Si2 -0.00921 0.00000 0.00463
Si3 0.12753 0.00000 -0.39885
S1 -0.07190 0.00000 0.17140
S2 -0.01399 0.00000 -0.00455
S3 0.01404 0.00000 0.18882
S4 -0.00166 0.00000 -0.00293
S5 -0.00155 0.00000 0.00671
S6 0.00020 0.00000 -0.00053
S7 -0.00143 0.00000 0.00191
S8 0.00027 0.00000 0.00112
S9 -0.00018 0.00000 0.00004
Mn1 0.00349 -0.00001 0.00089
Mn2 0.00191 -0.00001 -0.00201

Si3 moved by 0.00134 0.00000 -0.01494
O1 0.08501 0.00000 -0.04642
Si1 -0.03724 0.00000 0.01542
Si2 0.00628 0.00000 -0.00491
Si3 -0.13964 0.00000 0.38987
S1 0.07463 0.00000 -0.16960
S2 0.01242 0.00000 -0.00054
S3 -0.00962 0.00000 -0.17873
S4 -0.00290 0.00000 -0.00041
S5 0.00154 0.00000 -0.00672
S6 0.00301 0.00000 0.00252
S7 -0.00173 0.00000 0.00025
S8 0.00179 0.00000 -0.00059
S9 0.00111 0.00000 -0.00090
Mn1 0.00642 -0.00001 0.00143
Mn2 -0.00109 -0.00001 -0.00066

S1 moved by 0.01491 -0.00167 0.00007
O1 0.03230 -0.00131 -0.02348
Si1 -0.00502 0.00006 0.00057
Si2 -0.01460 -0.00023 0.00233
Si3 0.06947 -0.01674 -0.06585
S1 -0.09328 0.01943 0.08312
S2 0.00125 0.00000 -0.00333
S3 -0.00547 -0.00090 0.00483
S4 -0.00206 0.00001 -0.00160
S5 0.00712 -0.00023 0.00162
S6 0.00533 0.00002 0.00244
S7 -0.00191 -0.00001 0.00083
S8 0.00387 -0.00010 -0.00128
S9 0.00030 -0.00001 -0.00049
Mn1 0.00363 0.00002 0.00099
Mn2 -0.00094 -0.00001 -0.00071

S1 moved by -0.01491 0.00167 -0.00007
O1 -0.03206 0.00143 0.02209
Si1 0.00000 -0.00006 0.00486
Si2 0.01226 0.00024 -0.00223
Si3 -0.07008 0.01777 0.06607
S1 0.09173 -0.02058 -0.08027
S2 -0.00240 0.00000 -0.00175
S3 0.00632 0.00090 -0.00667
S4 -0.00232 -0.00001 -0.00185
S5 -0.00612 0.00021 -0.00160
S6 -0.00235 -0.00002 -0.00060
S7 -0.00102 0.00001 0.00141
S8 -0.00190 0.00011 0.00165
S9 0.00050 0.00000 -0.00038
Mn1 0.00561 -0.00003 0.00133
Mn2 0.00183 0.00000 -0.00205

S1 moved by -0.00134 0.00000 0.01494
O1 -0.00943 0.00000 -0.00282
Si1 -0.01554 0.00000 0.00620
Si2 0.00195 0.00000 -0.00222
Si3 -0.08422 0.00000 0.17049
S1 0.09236 0.00000 -0.19169
S2 0.00127 0.00000 -0.00124
S3 0.00695 0.00000 0.02174
S4 -0.00232 0.00000 -0.00143
S5 0.00266 0.00000 -0.00144
S6 0.00161 0.00000 0.00132
S7 -0.00147 0.00000 0.00094
S8 0.00036 0.00000 0.00093
S9 0.00053 0.00000 -0.00054
Mn1 0.00508 -0.00001 0.00106
Mn2 0.00020 -0.00001 -0.00129

S1 moved by 0.00134 0.00000 -0.01494
O1 0.01040 0.00000 0.00088
Si1 0.01059 0.00000 -0.00059
Si2 -0.00444 0.00000 0.00234
Si3 0.07908 0.00000 -0.16903
S1 -0.09002 0.00000 0.19323
S2 -0.00241 0.00000 -0.00385
S3 -0.00596 0.00000 -0.02301
S4 -0.00207 0.00000 -0.00200
S5 -0.00189 0.00000 0.00134
S6 0.00139 0.00000 0.00053
S7 -0.00148 0.00000 0.00128
S8 0.00165 0.00000 -0.00060
S9 0.00028 0.00000 -0.00033
Mn1 0.00419 -0.00001 0.00128
Mn2 0.00069 -0.00001 -0.00146

S2 moved by 0.01491 -0.00167 0.00007
O1 0.01362 0.00013 0.00021
Si1 0.06378 -0.01370 0.05834
Si2 -0.01173 0.00000 -0.00073
Si3 -0.00490 -0.00043 -0.01360
S1 0.00171 0.00000 0.00374
S2 -0.08522 0.01574 -0.06658
S3 0.01719 -0.00042 0.02348
S4 0.00665 0.00018 -0.00290
S5 -0.00937 -0.00111 -0.01133
S6 0.00584 -0.00001 0.00275
S7 -0.00150 0.00002 0.00067
S8 0.00328 0.00000 0.00062
S9 0.00066 -0.00025 -0.00028
Mn1 0.00109 -0.00018 0.00598
Mn2 -0.00112 0.00000 -0.00036

S2 moved by -0.01491 0.00167 -0.00007
O1 -0.01267 -0.00014 -0.00198
Si1 -0.06739 0.01454 -0.05323
Si2 0.00926 0.00000 0.00080
Si3 0.00224 0.00045 0.01344
S1 -0.00190 0.00000 -0.00027
S2 0.08307 -0.01661 0.06204
S3 -0.01676 0.00045 -0.02544
S4 -0.01084 -0.00018 -0.00058
S5 0.00993 0.00110 0.01138
S6 -0.00280 0.00001 -0.00088
S7 -0.00146 -0.00001 0.00156
S8 -0.00127 0.00000 -0.00026
S9 0.00023 0.00023 -0.00056
Mn1 0.00835 0.00017 -0.00363
Mn2 0.00200 -0.00002 -0.00237

S2 moved by -0.00134 0.00000 0.01494
O1 -0.00488 0.00000 -0.00011
Si1 0.05569 0.00000 0.15127
Si2 0.00237 0.00000 0.00074
Si3 0.00024 0.00000 -0.00082
S1 -0.00104 0.00000 0.00279
S2 -0.05552 0.00000 -0.18199
S3 0.00549 0.00000 -0.00405
S4 -0.00400 0.00000 -0.00036
S5 -0.00444 0.00000 0.02668
S6 -0.00039 0.00000 -0.00004
S7 -0.00054 0.00000 0.00179
S8 0.00054 0.00000 0.00001
S9 -0.00012 0.00000 -0.00160
Mn1 0.00554 -0.00001 0.00721
Mn2 0.00104 -0.00001 -0.00150

S2 moved by 0.00134 0.00000 -0.01494
O1 0.00581 0.00000 -0.00160
Si1 -0.06335 0.00000 -0.14696
Si2 -0.00482 0.00000 -0.00066
Si3 -0.00279 0.00000 0.00054
S1 0.00088 0.00000 0.00068
S2 0.05646 0.00000 0.17857
S3 -0.00439 0.00000 0.00262
S4 -0.00049 0.00000 -0.00300
S5 0.00533 0.00000 -0.02728
S6 0.00341 0.00000 0.00190
S7 -0.00242 0.00000 0.00043
S8 0.00146 0.00000 0.00035
S9 0.00098 0.00000 0.00073
Mn1 0.00409 -0.00001 -0.00507
Mn2 -0.00016 -0.00001 -0.00124

S3 moved by 0.01491 -0.00167 0.00007
O1 0.04373 0.00021 0.01644
Si1 0.18521 -0.00099 0.00169
Si2 -0.02360 0.00003 0.00254
Si3 0.01986 -0.00045 0.01425
S1 -0.00586 -0.00090 0.00785
S2 0.01673 -0.00042 0.00402
S3 -0.26185 0.00212 -0.04433
S4 -0.00189 0.00000 -0.00091
S5 0.01408 0.00041 -0.00584
S6 0.01031 0.00000 0.00443
S7 -0.00092 0.00003 0.00018
S8 0.00567 0.00002 0.00063
S9 0.00010 -0.00002 -0.00090
Mn1 0.00123 -0.00005 0.00009
Mn2 -0.00281 0.00000 -0.00013

S3 moved by -0.01491 0.00167 -0.00007
O1 -0.04287 -0.00024 -0.01871
Si1 -0.17657 0.00125 0.00465
Si2 0.02065 -0.00003 -0.00260
Si3 -0.02269 0.00045 -0.01486
S1 0.00593 0.00090 -0.00418
S2 -0.01741 0.00044 -0.00887
S3 0.24876 -0.00240 0.04258
S4 -0.00261 -0.00001 -0.00244
S5 -0.01319 -0.00040 0.00544
S6 -0.00705 0.00001 -0.00246
S7 -0.00214 -0.00002 0.00198
S8 -0.00362 -0.00001 -0.00024
S9 0.00080 0.00001 0.00003
Mn1 0.00839 0.00004 0.00224
Mn2 0.00360 -0.00001 -0.00256

S3 moved by -0.00134 0.00000 0.01494
O1 0.01222 0.00000 -0.00486
Si1 -0.02984 0.00000 0.03842
Si2 -0.00770 0.00000 -0.00009
Si3 0.01797 0.00000 0.17883
S1 0.00608 0.00000 0.02385
S2 0.02232 0.00000 -0.00432
S3 -0.01645 0.00000 -0.23365
S4 -0.00172 0.00000 -0.00058
S5 -0.01156 0.00000 -0.00389
S6 0.00453 0.00000 0.00228
S7 -0.00224 0.00000 0.00060
S8 0.00241 0.00000 0.00042
S9 0.00061 0.00000 -0.00084
Mn1 0.00401 -0.00001 0.00434
Mn2 -0.00069 -0.00001 -0.00051

S3 moved by 0.00134 0.00000 -0.01494
O1 -0.01132 0.00000 0.00298
Si1 0.02435 0.00000 -0.03255
Si2 0.00525 0.00000 0.00024
Si3 -0.02484 0.00000 -0.19046
S1 -0.00629 0.00000 -0.02086
S2 -0.02365 0.00000 -0.00089
S3 0.02243 0.00000 0.24362
S4 -0.00273 0.00000 -0.00283
S5 0.01219 0.00000 0.00390
S6 -0.00150 0.00000 -0.00042
S7 -0.00078 0.00000 0.00160
S8 -0.00042 0.00000 -0.00007
S9 0.00025 0.00000 -0.00002
Mn1 0.00548 -0.00001 -0.00201
Mn2 0.00158 -0.00001 -0.00222

S4 moved by 0.01491 -0.00167 0.00007
O1 0.00062 0.00001 -0.00101
Si1 -0.00090 -0.00001 -0.00187
Si2 0.00189 -0.00003 0.00025
Si3 -0.00110 0.00001 0.00053
S1 0.00007 0.00001 0.00160
S2 0.00805 0.00017 -0.00346
S3 0.00085 0.00001 -0.00028
S4 -0.31999 0.00446 0.01993
S5 0.00879 0.00027 0.00925
S6 0.00316 -0.00005 0.00224
S7 -0.00285 -0.00042 0.00924
S8 0.00401 0.00013 -0.00136
S9 0.29267 -0.00222 -0.02570
Mn1 -0.00088 -0.00236 0.00016
Mn2 0.00561 0.00000 -0.00952

S4 moved by -0.01491 0.00167 -0.00007
O1 0.00040 -0.00002 -0.00069
Si1 -0.00438 0.00001 0.00748
Si2 -0.00446 0.00004 -0.00039
Si3 -0.00151 -0.00001 -0.00072
S1 -0.00019 -0.00001 0.00182
S2 -0.00943 -0.00019 -0.00154
S3 0.00013 -0.00001 -0.00137
S4 0.29322 -0.00498 -0.02068
S5 -0.00813 -0.00028 -0.00954
S6 0.00008 0.00006 -0.00029
S7 -0.00033 0.00040 -0.00680
S8 -0.00202 -0.00012 0.00179
S9 -0.26902 0.00258 0.02245
Mn1 0.01018 0.00253 0.00189
Mn2 -0.00456 -0.00001 0.00661

S4 moved by -0.00134 0.00000 0.01494
O1 0.00323 0.00000 -0.00125
Si1 -0.00295 0.00000 0.00164
Si2 -0.00248 0.00000 0.00042
Si3 -0.00317 0.00000 -0.00155
S1 0.00006 0.00000 0.00201
S2 -0.00259 0.00000 -0.00127
S3 0.00121 0.00000 0.00030
S4 0.04681 0.00000 -0.07273
S5 -0.00174 0.00000 -0.00062
S6 0.00206 0.00000 0.00182
S7 -0.00593 0.00000 0.01580
S8 0.00062 0.00000 -0.00053
S9 -0.05229 0.00000 0.01984
Mn1 0.01714 -0.00001 0.03202
Mn2 -0.00001 -0.00001 0.00411

S4 moved by 0.00134 0.00000 -0.01494
O1 -0.00227 0.00000 -0.00050
Si1 -0.00222 0.00000 0.00414
Si2 0.00001 0.00000 -0.00034
Si3 0.00056 0.00000 0.00141
S1 -0.00016 0.00000 0.00140
S2 0.00133 0.00000 -0.00387
S3 -0.00025 0.00000 -0.00199
S4 -0.04970 0.00000 0.06880
S5 0.00277 0.00000 0.00052
S6 0.00099 0.00000 0.00003
S7 0.00296 0.00000 -0.01357
S8 0.00139 0.00000 0.00089
S9 0.05201 0.00000 -0.01976
Mn1 -0.00843 -0.00001 -0.03038
Mn2 0.00098 -0.00001 -0.00679

S5 moved by 0.01491 -0.00167 0.00007
O1 0.01228 -0.00003 -0.00243
Si1 0.05329 -0.00175 -0.05645
Si2 -0.01243 0.00001 -0.00254
Si3 -0.01074 0.00003 -0.00278
S1 0.00653 -0.00022 0.00461
S2 -0.01026 -0.00111 -0.00830
S3 0.01385 0.00040 -0.01115
S4 0.00610 0.00028 -0.00313
S5 -0.12484 0.00800 0.05467
S6 0.00659 0.00007 0.00351
S7 0.00283 -0.00027 0.00143
S8 0.00357 0.00001 0.00133
S9 -0.00337 -0.00003 0.00124
Mn1 0.05853 -0.00535 0.02218
Mn2 -0.00192 -0.00006 -0.00217

S5 moved by -0.01491 0.00167 -0.00007
O1 -0.01006 0.00003 0.00058
Si1 -0.05831 0.00164 0.06481
Si2 0.00896 -0.00001 0.00241
Si3 0.00706 -0.00003 0.00186
S1 -0.00670 0.00022 -0.00110
S2 0.00906 0.00110 0.00292
S3 -0.01349 -0.00041 0.01013
S4 -0.01093 -0.00027 -0.00017
S5 0.12322 -0.00726 -0.05870
S6 -0.00309 -0.00006 -0.00143
S7 -0.00615 0.00028 0.00064
S8 -0.00136 0.00000 -0.00091
S9 0.00453 0.00002 -0.00216
Mn1 -0.04542 0.00471 -0.01853
Mn2 0.00269 0.00004 -0.00034

S5 moved by -0.00134 0.00000 0.01494
O1 -0.01288 0.00000 -0.00055
Si1 -0.07188 0.00000 0.18895
Si2 0.00991 0.00000 0.00263
Si3 0.00720 0.00000 0.00754
S1 0.00099 0.00000 0.00021
S2 -0.01121 0.00000 0.02403
S3 -0.00626 0.00000 -0.00428
S4 0.00622 0.00000 -0.00112
S5 0.07295 0.00000 -0.23652
S6 -0.00366 0.00000 -0.00186
S7 -0.00483 0.00000 0.00291
S8 -0.00111 0.00000 -0.00082
S9 -0.00173 0.00000 0.00082
Mn1 0.01369 -0.00001 0.01976
Mn2 0.00258 -0.00001 -0.00168

S5 moved by 0.00134 0.00000 -0.01494
O1 0.01435 0.00000 -0.00123
Si1 0.05875 0.00000 -0.17110
Si2 -0.01273 0.00000 -0.00272
Si3 -0.01017 0.00000 -0.00774
S1 -0.00107 0.00000 0.00321
S2 0.01005 0.00000 -0.02887
S3 0.00745 0.00000 0.00262
S4 -0.01107 0.00000 -0.00196
S5 -0.06553 0.00000 0.22398
S6 0.00692 0.00000 0.00386
S7 0.00153 0.00000 -0.00083
S8 0.00317 0.00000 0.00120
S9 0.00289 0.00000 -0.00172
Mn1 -0.00285 -0.00001 -0.01777
Mn2 -0.00171 -0.00001 -0.00092

S6 moved by 0.01491 -0.00167 0.00007
O1 0.05462 0.00067 0.00607
Si1 -0.01580 0.00000 0.00995
Si2 0.07126 -0.00211 0.07852
Si3 -0.02397 0.00010 -0.00361
S1 0.00380 0.00002 0.00218
S2 0.00371 -0.00001 -0.00406
S3 0.00910 0.00000 0.00301
S4 -0.00073 -0.00005 -0.00102
S5 0.00513 0.00006 -0.00499
S6 -0.18382 0.00834 -0.08473
S7 0.00053 0.00056 -0.00078
S8 0.00309 -0.00120 0.01378
S9 0.00231 -0.00022 -0.00036
Mn1 0.00470 -0.00005 0.00036
Mn2 0.06605 -0.00613 -0.01432

S6 moved by -0.01491 0.00167 -0.00007
O1 -0.05235 -0.00064 -0.00749
Si1 0.01091 0.00000 -0.00423
Si2 -0.07073 0.00228 -0.07362
Si3 0.02118 -0.00009 0.00323
S1 -0.00389 -0.00002 0.00127
S2 -0.00496 0.00001 -0.00105
S3 -0.00825 0.00001 -0.00457
S4 -0.00382 0.00005 -0.00237
S5 -0.00462 -0.00007 0.00474
S6 0.18553 -0.00928 0.08046
S7 -0.00352 -0.00055 0.00304
S8 -0.00119 0.00121 -0.01325
S9 -0.00135 0.00022 -0.00054
Mn1 0.00507 0.00003 0.00202
Mn2 -0.06803 0.00683 0.01238

S6 moved by -0.00134 0.00000 0.01494
O1 0.00452 0.00000 -0.00707
Si1 -0.00785 0.00000 0.00552
Si2 0.07542 0.00000 0.12481
Si3 -0.00786 0.00000 -0.00208
S1 0.00112 0.00000 0.00220
S2 0.00085 0.00000 -0.00320
S3 0.00314 0.00000 0.00049
S4 -0.00104 0.00000 -0.00075
S5 0.00245 0.00000 -0.00227
S6 -0.06653 0.00000 -0.14891
S7 0.00035 0.00000 -0.00255
S8 0.01583 0.00000 0.01142
S9 -0.00311 0.00000 0.00372
Mn1 0.00455 -0.00001 0.00184
Mn2 -0.02187 -0.00001 0.01684

S6 moved by 0.00134 0.00000 -0.01494
O1 -0.00357 0.00000 0.00532
Si1 0.00274 0.00000 0.00007
Si2 -0.07280 0.00000 -0.12123
Si3 0.00523 0.00000 0.00187
S1 -0.00123 0.00000 0.00122
S2 -0.00202 0.00000 -0.00187
S3 -0.00220 0.00000 -0.00214
S4 -0.00328 0.00000 -0.00264
S5 -0.00165 0.00000 0.00215
S6 0.06430 0.00000 0.14767
S7 -0.00338 0.00000 0.00483
S8 -0.01355 0.00000 -0.01079
S9 0.00384 0.00000 -0.00462
Mn1 0.00485 -0.00001 0.00044
Mn2 0.02270 -0.00001 -0.02026

S7 moved by 0.01491 -0.00167 0.00007
O1 -0.00155 -0.00004 -0.00108
Si1 0.00042 -0.00008 0.00117
Si2 0.00419 0.00011 0.00469
Si3 0.00099 0.00000 0.00023
S1 -0.00051 -0.00001 0.00168
S2 -0.00063 0.00001 -0.00164
S3 0.00107 0.00002 -0.00149
S4 -0.00353 -0.00042 -0.00622
S5 0.00477 -0.00027 -0.00287
S6 0.00359 0.00056 0.00298
S7 -0.11008 0.00807 0.00973
S8 0.00070 0.00003 -0.00051
S9 0.00387 -0.00016 0.00034
Mn1 0.03309 -0.00013 -0.02406
Mn2 0.06360 -0.00771 0.01711

S7 moved by -0.01491 0.00167 -0.00007
O1 0.00257 0.00004 -0.00068
Si1 -0.00562 0.00008 0.00456
Si2 -0.00668 -0.00011 -0.00455
Si3 -0.00363 0.00000 -0.00046
S1 0.00038 0.00001 0.00175
S2 -0.00058 -0.00002 -0.00352
S3 -0.00015 -0.00002 -0.00015
S4 -0.00113 0.00041 0.00272
S5 -0.00425 0.00028 0.00262
S6 -0.00043 -0.00055 -0.00107
S7 0.10563 -0.00725 -0.01055
S8 0.00132 -0.00002 0.00086
S9 -0.00273 0.00015 -0.00133
Mn1 -0.02475 0.00005 0.02827
Mn2 -0.05995 0.00694 -0.01847

S7 moved by -0.00134 0.00000 0.01494
O1 -0.00292 0.00000 -0.00065
Si1 -0.00104 0.00000 0.00204
Si2 0.00183 0.00000 0.00178
Si3 0.00102 0.00000 0.00094
S1 -0.00031 0.00000 0.00151
S2 -0.00103 0.00000 -0.00198
S3 -0.00048 0.00000 -0.00135
S4 0.00594 0.00000 0.01409
S5 0.00046 0.00000 0.00212
S6 -0.00056 0.00000 -0.00313
S7 0.01988 0.00000 -0.07828
S8 0.00070 0.00000 -0.00073
S9 -0.00693 0.00000 0.00933
Mn1 -0.03423 -0.00001 0.04110
Mn2 0.01766 -0.00001 0.01321

S7 moved by 0.00134 0.00000 -0.01494
O1 0.00386 0.00000 -0.00109
Si1 -0.00410 0.00000 0.00351
Si2 -0.00433 0.00000 -0.00176
Si3 -0.00360 0.00000 -0.00110
S1 0.00019 0.00000 0.00190
S2 -0.00013 0.00000 -0.00310
S3 0.00143 0.00000 -0.00032
S4 -0.01021 0.00000 -0.01754
S5 0.00049 0.00000 -0.00220
S6 0.00359 0.00000 0.00496
S7 -0.02068 -0.00001 0.07930
S8 0.00130 0.00000 0.00110
S9 0.00769 0.00000 -0.01015
Mn1 0.04116 -0.00001 -0.03718
Mn2 -0.01670 -0.00001 -0.01633

S8 moved by 0.01491 -0.00167 0.00007
O1 0.01995 -0.00158 -0.02700
Si1 -0.00910 -0.00003 0.00480
Si2 0.03632 -0.01595 -0.00623
Si3 -0.01683 -0.00009 -0.00224
S1 0.00282 -0.00011 0.00133
S2 0.00168 0.00000 -0.00278
S3 0.00511 0.00001 0.00099
S4 0.00074 0.00012 -0.00182
S5 0.00289 0.00000 -0.00196
S6 0.00364 -0.00119 0.01577
S7 -0.00178 0.00002 0.00077
S8 -0.05103 0.01892 0.01782
S9 0.00431 -0.00015 0.00050
Mn1 0.00331 0.00000 0.00095
Mn2 -0.00204 0.00000 -0.00089

S8 moved by -0.01491 0.00167 -0.00007
O1 -0.01902 0.00149 0.02497
Si1 0.00410 0.00003 0.00071
Si2 -0.03925 0.01575 0.00795
Si3 0.01434 0.00009 0.00206
S1 -0.00294 0.00010 0.00209
S2 -0.00289 0.00000 -0.00227
S3 -0.00418 -0.00001 -0.00267
S4 -0.00528 -0.00013 -0.00158
S5 -0.00208 -0.00001 0.00189
S6 -0.00062 0.00122 -0.01404
S7 -0.00116 -0.00002 0.00144
S8 0.05374 -0.01866 -0.01867
S9 -0.00367 0.00014 -0.00141
Mn1 0.00597 -0.00001 0.00138
Mn2 0.00292 -0.00001 -0.00185

S8 moved by -0.00134 0.00000 0.01494
O1 -0.01832 0.00000 0.00807
Si1 -0.00423 0.00000 0.00312
Si2 -0.02276 0.00000 0.19300
Si3 0.00751 0.00000 0.00163
S1 -0.00180 0.00000 0.00237
S2 -0.00037 0.00000 -0.00263
S3 0.00046 0.00000 -0.00073
S4 -0.00405 0.00000 -0.00258
S5 0.00134 0.00000 -0.00076
S6 0.01468 0.00000 0.01184
S7 -0.00213 0.00000 0.00017
S8 0.02481 0.00000 -0.21873
S9 0.00262 0.00000 0.00050
Mn1 0.00428 -0.00001 0.00171
Mn2 -0.00205 -0.00001 0.00303

S8 moved by 0.00134 0.00000 -0.01494
O1 0.01933 0.00000 -0.00983
Si1 -0.00080 0.00000 0.00236
Si2 0.02090 0.00000 -0.19668
Si3 -0.00983 0.00000 -0.00178
S1 0.00165 0.00000 0.00104
S2 -0.00084 0.00000 -0.00241
S3 0.00043 0.00000 -0.00096
S4 -0.00036 0.00000 -0.00089
S5 -0.00048 0.00000 0.00071
S6 -0.01192 0.00000 -0.01012
S7 -0.00081 0.00000 0.00206
S8 -0.02341 0.00000 0.22307
S9 -0.00170 0.00000 -0.00134
Mn1 0.00495 -0.00001 0.00062
Mn2 0.00287 -0.00001 -0.00583

S9 moved by 0.01491 -0.00167 0.00007
O1 0.00078 -0.00001 -0.00017
Si1 -0.00184 0.00004 0.00486
Si2 -0.00527 0.00001 -0.00343
Si3 -0.00153 0.00000 -0.00074
S1 -0.00017 0.00000 0.00182
S2 -0.00040 -0.00024 -0.00308
S3 0.00010 -0.00001 -0.00070
S4 0.26721 -0.00261 -0.02735
S5 -0.00355 -0.00003 -0.00275
S6 0.00355 -0.00022 -0.00228
S7 0.00179 -0.00015 -0.00572
S8 0.00497 -0.00015 0.00282
S9 -0.28989 0.00331 0.01599
Mn1 0.02463 0.00010 0.01460
Mn2 -0.00040 -0.00005 0.00614

S9 moved by -0.01491 0.00167 -0.00007
O1 0.00010 0.00001 -0.00143
Si1 -0.00325 -0.00004 0.00079
Si2 0.00264 -0.00001 0.00292
Si3 -0.00096 0.00000 0.00058
S1 0.00003 0.00000 0.00159
S2 -0.00083 0.00024 -0.00201
S3 0.00081 0.00002 -0.00099
S4 -0.29450 0.00220 0.02616
S5 0.00430 0.00003 0.00257
S6 -0.00015 0.00022 0.00427
S7 -0.00489 0.00016 0.00817
S8 -0.00299 0.00014 -0.00222
S9 0.31381 -0.00290 -0.01917
Mn1 -0.01556 -0.00010 -0.01237
Mn2 0.00143 0.00003 -0.00884

S9 moved by -0.00134 0.00000 0.01494
O1 -0.00063 0.00000 -0.00070
Si1 -0.00282 0.00000 0.00360
Si2 -0.00056 0.00000 0.00082
Si3 -0.00050 0.00000 0.00053
S1 -0.00012 0.00000 0.00158
S2 -0.00047 0.00000 -0.00362
S3 0.00003 0.00000 -0.00131
S4 -0.05091 0.00000 0.01790
S5 0.00248 0.00000 0.00164
S6 0.00139 0.00000 0.00541
S7 -0.00104 0.00000 0.01155
S8 0.00162 0.00000 0.00093
S9 0.04462 0.00000 -0.06023
Mn1 0.00621 -0.00001 -0.00260
Mn2 0.00069 -0.00001 0.02453

S9 moved by 0.00134 0.00000 -0.01494
O1 0.00139 0.00000 -0.00104
Si1 -0.00222 0.00000 0.00187
Si2 -0.00169 0.00000 -0.00062
Si3 -0.00194 0.00000 -0.00066
S1 -0.00003 0.00000 0.00183
S2 -0.00072 0.00000 -0.00141
S3 0.00089 0.00000 -0.00038
S4 0.04802 0.00000 -0.02218
S5 -0.00162 0.00000 -0.00168
S6 0.00159 0.00000 -0.00354
S7 -0.00202 0.00000 -0.00934
S8 0.00043 0.00000 -0.00063
S9 -0.04550 0.00000 0.06298
Mn1 0.00305 -0.00001 0.00494
Mn2 0.00036 -0.00001 -0.03011

Mn1 moved by 0.01491 -0.00167 0.00007
O1 -0.00355 0.00000 0.00030
Si1 0.01341 -0.00010 0.00862
Si2 0.00331 -0.00001 -0.00070
Si3 0.00144 0.00000 -0.00156
S1 -0.00095 0.00002 0.00213
S2 -0.00404 -0.00018 -0.00251
S3 -0.00281 -0.00004 -0.00170
S4 -0.00833 -0.00251 0.01132
S5 0.05008 -0.00471 0.01117
S6 0.00186 -0.00004 0.00103
S7 0.02756 -0.00005 -0.03485
S8 -0.00015 0.00000 -0.00021
S9 0.02105 0.00009 0.00294
Mn1 -0.10837 0.00751 0.00442
Mn2 0.00947 0.00000 -0.00037

Mn1 moved by -0.01491 0.00167 -0.00007
O1 0.00776 -0.00001 -0.00232
Si1 -0.02134 0.00011 -0.00004
Si2 -0.00823 0.00001 0.00001
Si3 -0.00649 0.00000 0.00041
S1 0.00111 -0.00002 0.00147
S2 0.00322 0.00017 -0.00352
S3 0.00441 0.00005 0.00050
S4 0.00267 0.00237 -0.01332
S5 -0.05431 0.00534 -0.01529
S6 0.00256 0.00004 0.00154
S7 -0.03068 0.00013 0.03466
S8 0.00260 0.00000 0.00074
S9 -0.01906 -0.00011 -0.00377
Mn1 0.12449 -0.00809 0.00078
Mn2 -0.00872 -0.00002 -0.00184

Mn1 moved by -0.00134 0.00000 0.01494
O1 0.00209 0.00000 -0.00097
Si1 -0.01107 0.00000 -0.01560
Si2 -0.00314 0.00000 -0.00037
Si3 -0.00121 0.00000 -0.00023
S1 -0.00015 0.00000 0.00155
S2 0.00452 0.00000 0.00410
S3 -0.00030 0.00000 0.00236
S4 -0.00232 0.00000 0.02872
S5 0.01612 0.00000 0.01967
S6 0.00069 0.00000 0.00157
S7 -0.02944 0.00000 0.04020
S8 0.00089 0.00000 0.00075
S9 0.01214 0.00000 -0.00329
Mn1 0.01572 0.00000 -0.07214
Mn2 -0.00456 -0.00001 -0.00630

Mn1 moved by 0.00134 0.00000 -0.01494
O1 -0.00121 0.00000 -0.00076
Si1 0.00593 0.00000 0.02077
Si2 0.00073 0.00000 0.00046
Si3 -0.00130 0.00000 0.00005
S1 0.00001 0.00000 0.00186
S2 -0.00570 0.00000 -0.00897
S3 0.00125 0.00000 -0.00398
S4 -0.00130 0.00000 -0.03130
S5 -0.01510 0.00000 -0.01920
S6 0.00232 0.00000 0.00029
S7 0.02864 0.00000 -0.03965
S8 0.00109 0.00000 -0.00039
S9 -0.01129 0.00000 0.00243
Mn1 -0.00958 0.00000 0.07485
Mn2 0.00549 -0.00001 0.00355

Mn2 moved by 0.01491 -0.00167 0.00007
O1 -0.00907 -0.00009 0.00107
Si1 0.00245 0.00000 0.00066
Si2 0.01476 0.00021 0.00065
Si3 0.00650 -0.00001 0.00211
S1 -0.00145 -0.00001 0.00134
S2 -0.00216 0.00001 -0.00207
S3 -0.00276 0.00001 -0.00226
S4 0.00284 0.00000 -0.00172
S5 -0.00194 -0.00005 0.00189
S6 0.07013 -0.00682 -0.01569
S7 0.05889 -0.00694 0.02314
S8 -0.00151 0.00001 -0.00248
S9 -0.00040 -0.00005 -0.00030
Mn1 0.01370 0.00001 -0.00306
Mn2 -0.14999 0.01371 -0.00327

Mn2 moved by -0.01491 0.00167 -0.00007
O1 0.00988 0.00009 -0.00274
Si1 -0.00744 0.00000 0.00488
Si2 -0.01679 -0.00022 -0.00071
Si3 -0.00892 0.00001 -0.00225
S1 0.00130 0.00000 0.00207
S2 0.00095 -0.00001 -0.00299
S3 0.00363 0.00000 0.00056
S4 -0.00725 -0.00002 -0.00169
S5 0.00270 0.00005 -0.00198
S6 -0.06398 0.00615 0.01656
S7 -0.06462 0.00772 -0.02242
S8 0.00342 0.00000 0.00283
S9 0.00136 0.00004 -0.00075
Mn1 -0.00446 -0.00001 0.00538
Mn2 0.15021 -0.01380 0.00326

Mn2 moved by -0.00134 0.00000 0.01494
O1 0.00880 0.00000 -0.00063
Si1 -0.00555 0.00000 0.00369
Si2 -0.00741 0.00000 -0.01054
Si3 -0.00598 0.00000 -0.00132
S1 0.00073 0.00000 0.00189
S2 0.00057 0.00000 -0.00261
S3 0.00198 0.00000 0.00026
S4 -0.01083 0.00000 0.00303
S5 -0.00029 0.00000 -0.00069
S6 -0.01796 0.00000 0.01993
S7 0.01070 0.00000 0.01559
S8 0.00167 0.00000 0.00492
S9 0.00773 0.00000 0.02900
Mn1 0.00465 -0.00001 -0.00337
Mn2 0.01118 0.00000 -0.05913

Mn2 moved by 0.00134 0.00000 -0.01494
O1 -0.00782 0.00000 -0.00107
Si1 0.00044 0.00000 0.00185
Si2 0.00488 0.00000 0.01039
Si3 0.00340 0.00000 0.00114
S1 -0.00085 0.00000 0.00153
S2 -0.00173 0.00000 -0.00245
S3 -0.00103 0.00000 -0.00192
S4 0.00630 0.00000 -0.00641
S5 0.00112 0.00000 0.00059
S6 0.02105 0.00000 -0.01768
S7 -0.01367 0.00000 -0.01306
S8 0.00031 0.00000 -0.00450
S9 -0.00716 0.00000 -0.02695
Mn1 0.00466 -0.00001 0.00558
Mn2 -0.00991 0.00001 0.05298
```

### The modes' shifts

Each relaxed mode's eigenvector was applied to the two cells' dynamical matrices, which gives its frequency in each to first order and keeps the modes paired. The bulk modulus from the two cells is 0.5360/0.02400 = 22.3 GPa. For the highest mode the slope is (1111.93 − 1107.68)/0.5360 = 7.93 cm⁻¹ per GPa, and its Grüneisen parameter, the modulus times the slope over the frequency, is 22.3 × 7.93/1109.8 = 0.16. An error bar is half the difference between the slopes from squeezing and from stretching, so it holds both the noise and the curvature.

| cm⁻¹ | Symmetry | Squeezed | Stretched | Slope (cm⁻¹ per GPa) | Grüneisen parameter | Kinetic energy and motion |
| --- | --- | --- | --- | --- | --- | --- |
| 38.65 | A′ | 39.02 | 38.29 | 1.36 ± 0.03 | 0.79 | S 53%, Mn 25%, Si 15% |
| 50.78 | A′ | 51.39 | 50.13 | 2.35 ± 0.15 | 1.03 | S 65%, Si 20% |
| 52.69 | A″ | 52.72 | 52.50 | 0.41 ± 0.33 | 0.17 | S 51%, Mn 28%, Si 17% |
| 57.75 | A″ | 57.70 | 57.78 | -0.15 ± 0.04 | -0.06 | S 66%, Si 15% |
| 74.91 | A′ | 75.82 | 73.98 | 3.43 ± 0.18 | 1.02 | S 62%, Mn 22% |
| 88.43 | A″ | 88.78 | 87.94 | 1.57 ± 0.31 | 0.40 | S 67% |
| 89.64 | A′ | 90.52 | 88.75 | 3.30 ± 0.16 | 0.82 | S 74% |
| 92.79 | A′ | 92.08 | 92.45 | -0.70 ± 1.95 | -0.17 | S 60%, Mn 37% |
| 103.18 | A″ | 103.70 | 102.59 | 2.07 ± 0.19 | 0.45 | S 78%, Mn 17% |
| 116.75 | A′ | 115.92 | 116.86 | -1.75 ± 1.27 | -0.33 | S 49%, Mn 44% |
| 126.61 | A′ | 127.22 | 125.56 | 3.11 ± 0.94 | 0.55 | S 73%, Mn 19% |
| 131.27 | A″ | 131.25 | 131.27 | -0.03 ± 0.06 | -0.01 | S 56%, Si 33% |
| 140.09 | A″ | 140.31 | 139.88 | 0.80 ± 0.04 | 0.13 | S 65%, Si 20% |
| 140.42 | A′ | 140.15 | 140.32 | -0.31 ± 0.67 | -0.05 | S 62%, Mn 21%, Si 15% |
| 184.48 | A″ | 184.96 | 183.73 | 2.30 ± 0.58 | 0.28 | S 95% |
| 184.96 | A′ | 185.58 | 184.31 | 2.38 ± 0.15 | 0.29 | S 81% |
| 194.19 | A′ | 194.76 | 192.08 | 5.00 ± 3.07 | 0.58 | S 78%, Mn 19% |
| 201.13 | A″ | 201.30 | 200.82 | 0.90 ± 0.30 | 0.10 | S 87% |
| 217.60 | A′ | 217.98 | 217.26 | 1.34 ± 0.02 | 0.14 | S 81% |
| 224.77 | A′ | 226.60 | 222.80 | 7.08 ± 0.55 | 0.70 | S 80%, Mn 16% |
| 226.01 | A′ | 224.95 | 225.66 | -1.33 ± 2.57 | -0.13 | S 67% |
| 235.10 | A″ | 235.16 | 234.74 | 0.77 ± 0.59 | 0.07 | S 70%, Mn 29% |
| 246.45 | A′ | 246.93 | 245.74 | 2.24 ± 0.52 | 0.20 | S 68%, Si 21% |
| 248.12 | A″ | 247.34 | 248.81 | -2.73 ± 0.08 | -0.25 | O 69%, S 19%; turns Si₂O groups |
| 268.30 | A′ | 270.23 | 266.18 | 7.55 ± 0.62 | 0.63 | S 64%, Mn 26% |
| 283.82 | A′ | 283.51 | 283.21 | 0.55 ± 1.74 | 0.04 | S 70%, Mn 26% |
| 287.38 | A″ | 288.45 | 286.29 | 4.03 ± 0.19 | 0.31 | S 53%, Mn 43% |
| 297.35 | A′ | 297.08 | 296.17 | 1.71 ± 2.77 | 0.13 | S 62%, Mn 26% |
| 326.79 | A′ | 327.51 | 325.83 | 3.13 ± 0.58 | 0.21 | S 40%, O 35% |
| 367.08 | A′ | 368.72 | 365.51 | 5.99 ± 0.10 | 0.36 | S 92% |
| 392.18 | A′ | 393.47 | 390.92 | 4.76 ± 0.13 | 0.27 | S 88% |
| 411.40 | A″ | 413.27 | 409.52 | 7.00 ± 0.28 | 0.38 | Si 56%, S 44%; stretches Si–S |
| 431.67 | A′ | 432.94 | 430.45 | 4.66 ± 0.08 | 0.24 | S 77%, Si 18%; stretches Si–S |
| 437.77 | A″ | 438.65 | 436.90 | 3.27 ± 0.11 | 0.17 | Si 56%, S 44%; stretches Si–S |
| 453.34 | A″ | 455.69 | 451.03 | 8.70 ± 0.25 | 0.43 | Si 54%, S 46%; stretches Si–S |
| 545.88 | A′ | 546.95 | 544.93 | 3.76 ± 0.09 | 0.15 | Si 59%, S 39%; stretches Si–S |
| 572.21 | A′ | 572.88 | 571.44 | 2.68 ± 0.28 | 0.10 | Si 54%, S 45%; stretches Si–S |
| 579.81 | A′ | 578.12 | 580.41 | -4.28 ± 1.87 | -0.16 | S 82%, Si 18%; stretches S–S |
| 586.37 | A′ | 587.40 | 585.19 | 4.13 ± 0.44 | 0.16 | Si 62%, S 37%; stretches Si–S |
| 606.57 | A′ | 607.33 | 605.74 | 2.96 ± 0.27 | 0.11 | Si 68%, S 28%; stretches Si–S |
| 687.36 | A′ | 688.59 | 686.10 | 4.64 ± 0.24 | 0.15 | Si 87%; stretches Si–O symmetrically |
| 1109.75 | A′ | 1111.93 | 1107.68 | 7.93 ± 0.10 | 0.16 | O 79%, Si 21%; stretches Si–O out of phase |

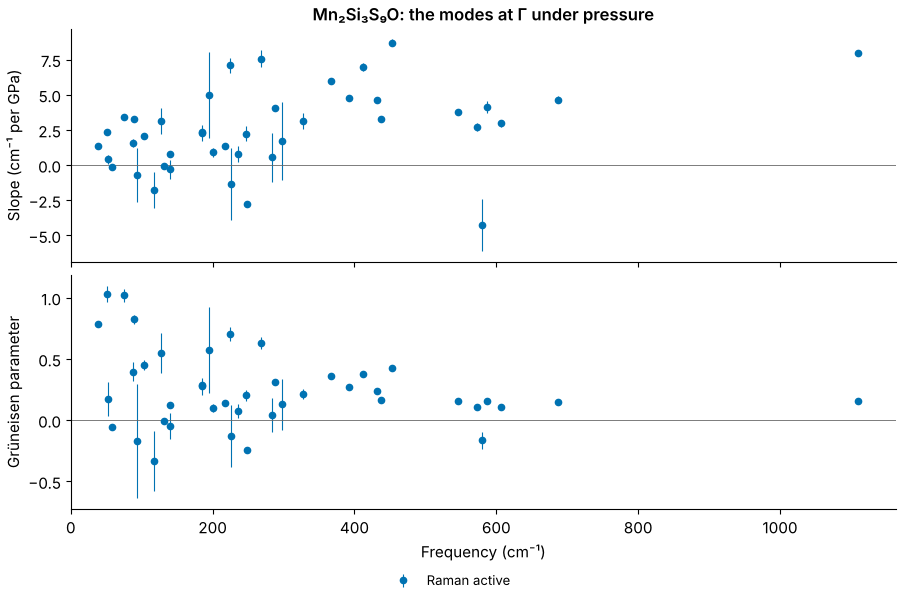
The slope with pressure (top) and the Grüneisen parameter (bottom) of each mode at Γ of polymorph S473 of Mn2Si3S9O. An error bar is half the difference between the slopes from squeezing and from stretching.

The error bars are numerical, and rounded up. They leave out the functional's own error, which is usually the larger, and all effects of temperature.


```
Our DFT code, r²SCAN+rVV10+U with spin, the stress and forces of a strained cell: 15 atoms (Cm at rest), 12×6×3 k-points, 500 eV, 17 s (median of 12 runs) on one NVIDIA H100 GPU
Our DFT code, r²SCAN+rVV10+U with spin, the forces in the squeezed cell: 15 atoms (Cm at rest), 10×6×3 k-points, 500 eV, 5 s (median of 61 runs) on one NVIDIA H100 GPU
Our DFT code, r²SCAN+rVV10+U with spin, the forces in the stretched cell: 15 atoms (Cm at rest), 10×6×3 k-points, 500 eV, 5 s (median of 61 runs) on one NVIDIA H100 GPU
```

## Molecular dynamics of Mn2Si3S9O, polymorph S473

Classical molecular dynamics in a learned interatomic potential, by velocity Verlet with stochastic rescaling of the velocities and of the cell, which sample the constant-temperature, constant-pressure ensemble. It asks whether the structure survives heat, where it melts, and how its atoms move. The nuclei are classical, which overstates the heat capacity and the expansion of light or stiffly bound atoms near room temperature, and understates their motion. The potential has no explicit electrons or spins. The runs last tens of picoseconds in small boxes, so surviving them shows that nothing happens quickly, and says nothing of slow decomposition.

### The box

Relaxed again in the learned potential, the cell has 15 atoms, with a = 3.336, b = 6.358 and c = 14.783 Å, α = 95.6°, β = 96.5° and γ = 90.0°. Its volume is 20.667 Å³ per atom, 0.2% less than in r²SCAN+rVV10. This is the smallest cell with its shortest edges, and all directions below refer to it.

| Atom | Element | x | y | z |
| --- | --- | --- | --- | --- |
| 1 | O | 0.7506 | 0.6496 | 0.5012 |
| 2 | Si | 0.9040 | 0.9733 | 0.8081 |
| 3 | Si | 0.7065 | 0.7834 | 0.4129 |
| 4 | Si | 0.8054 | 0.6366 | 0.6109 |
| 5 | S | 0.3248 | 0.4569 | 0.6496 |
| 6 | S | 0.4290 | 0.1676 | 0.8580 |
| 7 | S | 0.8316 | 0.9587 | 0.6632 |
| 8 | S | 0.0297 | 0.0476 | 0.0594 |
| 9 | S | 0.9333 | 0.6851 | 0.8665 |
| 10 | S | 0.6502 | 0.5475 | 0.3003 |
| 11 | S | 0.5424 | 0.5258 | 0.0849 |
| 12 | S | 0.2081 | 0.9949 | 0.4162 |
| 13 | S | 0.0966 | 0.0134 | 0.1933 |
| 14 | Mn | 0.4921 | 0.8089 | 0.9842 |
| 15 | Mn | 0.0956 | 0.6254 | 0.1911 |

It was repeated 5×3×1 times, which gives 225 atoms and a box 14.6 Å wide at its narrowest. The time step was 2 fs, set by the lightest atom.

### Heating until it flows

Three independent runs began at 100 K and were heated at 20 K/ps at zero pressure, with the cell free to change size and shape. The first run's table has every element. Each row is a mean over 2 ps. An element's order is the projection of its 20 strongest Bragg amplitudes on those of the crystal at rest, Re Σ F(hkl) F₀(hkl)* / Σ |F₀(hkl)|². Vibration lowers it gently, and melting takes it to 0. Its move is the mean squared shift, in Å², of its atoms' mean positions since two rows before. The order counts as lost from where its mean over the atoms stays under 0.25, which sliding layers or turning groups can bring about too. The box flows from where every element's move stays over 1.5 Å².

| T (K) | Enthalpy (meV/atom) | V (Å³/atom) | O order | Si order | S order | Mn order | Mean order | O move | Si move | S move | Mn move |
| --- | --- | --- | --- | --- | --- | --- | --- | --- | --- | --- | --- |
| 120 | 0.0 | 20.844 | 0.99 | 0.99 | 0.98 | 0.99 | 0.98 | 0.00 | 0.00 | 0.00 | 0.00 |
| 160 | 9.6 | 20.882 | 0.99 | 0.99 | 0.97 | 0.98 | 0.98 | 0.00 | 0.00 | 0.00 | 0.00 |
| 200 | 19.6 | 20.955 | 0.98 | 0.97 | 0.93 | 0.97 | 0.95 | 0.00 | 0.00 | 0.02 | 0.01 |
| 240 | 30.7 | 21.171 | 0.98 | 0.97 | 0.93 | 0.97 | 0.94 | 0.00 | 0.00 | 0.02 | 0.01 |
| 280 | 42.0 | 21.120 | 0.98 | 0.97 | 0.92 | 0.97 | 0.94 | 0.00 | 0.00 | 0.03 | 0.01 |
| 320 | 53.4 | 21.144 | 0.98 | 0.97 | 0.91 | 0.96 | 0.93 | 0.01 | 0.00 | 0.04 | 0.01 |
| 360 | 59.0 | 21.267 | 0.98 | 0.97 | 0.91 | 0.97 | 0.94 | 0.00 | 0.00 | 0.03 | 0.01 |
| 400 | 73.9 | 21.307 | 0.97 | 0.96 | 0.91 | 0.96 | 0.93 | 0.00 | 0.00 | 0.03 | 0.01 |
| 440 | 86.2 | 21.226 | 0.97 | 0.96 | 0.89 | 0.95 | 0.92 | 0.00 | 0.00 | 0.01 | 0.01 |
| 480 | 93.7 | 21.140 | 0.96 | 0.95 | 0.89 | 0.95 | 0.91 | 0.01 | 0.00 | 0.02 | 0.01 |
| 520 | 107.7 | 21.225 | 0.96 | 0.94 | 0.88 | 0.94 | 0.91 | 0.00 | 0.00 | 0.03 | 0.01 |
| 560 | 114.7 | 21.422 | 0.96 | 0.95 | 0.88 | 0.94 | 0.91 | 0.01 | 0.00 | 0.02 | 0.01 |
| 600 | 133.8 | 21.405 | 0.96 | 0.94 | 0.86 | 0.93 | 0.89 | 0.00 | 0.00 | 0.03 | 0.01 |
| 640 | 138.1 | 21.264 | 0.95 | 0.94 | 0.84 | 0.90 | 0.88 | 0.01 | 0.00 | 0.02 | 0.02 |
| 680 | 146.7 | 21.292 | 0.95 | 0.94 | 0.86 | 0.92 | 0.89 | 0.00 | 0.00 | 0.02 | 0.01 |
| 720 | 162.8 | 21.613 | 0.95 | 0.94 | 0.85 | 0.91 | 0.88 | 0.00 | 0.00 | 0.04 | 0.03 |
| 760 | 175.3 | 21.564 | 0.94 | 0.92 | 0.81 | 0.89 | 0.85 | 0.01 | 0.01 | 0.04 | 0.02 |
| 800 | 180.4 | 21.532 | 0.93 | 0.89 | 0.78 | 0.88 | 0.82 | 0.01 | 0.01 | 0.03 | 0.03 |
| 840 | 188.4 | 21.781 | 0.91 | 0.86 | 0.73 | 0.85 | 0.78 | 0.05 | 0.04 | 0.07 | 0.05 |
| 880 | 215.7 | 21.832 | 0.91 | 0.85 | 0.71 | 0.84 | 0.77 | 0.05 | 0.04 | 0.06 | 0.06 |
| 920 | 224.7 | 21.771 | 0.93 | 0.90 | 0.75 | 0.84 | 0.81 | 0.05 | 0.04 | 0.09 | 0.08 |
| 960 | 246.3 | 21.882 | 0.89 | 0.82 | 0.63 | 0.77 | 0.70 | 0.05 | 0.05 | 0.14 | 0.09 |
| 1000 | 246.6 | 22.303 | 0.86 | 0.76 | 0.52 | 0.65 | 0.61 | 0.05 | 0.05 | 0.21 | 0.29 |
| 1040 | 252.8 | 22.141 | 0.87 | 0.76 | 0.51 | 0.61 | 0.60 | 0.09 | 0.09 | 0.25 | 0.56 |
| 1080 | 284.3 | 22.764 | 0.86 | 0.75 | 0.49 | 0.54 | 0.57 | 0.06 | 0.04 | 0.23 | 0.56 |
| 1120 | 283.3 | 22.450 | 0.78 | 0.49 | 0.28 | 0.37 | 0.37 | 0.67 | 0.66 | 0.99 | 1.31 |
| 1160 | 297.3 | 22.817 | 0.84 | 0.65 | 0.38 | 0.49 | 0.48 | 1.52 | 1.39 | 1.49 | 2.14 |
| 1200 | 315.0 | 23.054 | 0.70 | 0.29 | 0.16 | 0.25 | 0.24 | 0.16 | 0.15 | 0.80 | 0.88 |
| 1240 | 314.0 | 23.098 | 0.67 | 0.37 | 0.18 | 0.20 | 0.25 | 0.88 | 0.88 | 1.44 | 2.15 |
| 1280 | 359.5 | 23.337 | 0.70 | 0.44 | 0.21 | 0.25 | 0.30 | 0.36 | 0.39 | 0.90 | 1.37 |
| 1320 | 365.9 | 23.894 | 0.68 | 0.37 | 0.18 | 0.22 | 0.25 | 0.50 | 0.46 | 1.52 | 2.08 |
| 1360 | 378.5 | 24.007 | 0.66 | 0.38 | 0.18 | 0.21 | 0.26 | 0.22 | 0.22 | 0.69 | 1.69 |
| 1400 | 403.1 | 23.696 | 0.73 | 0.53 | 0.25 | 0.23 | 0.34 | 0.42 | 0.42 | 1.13 | 1.93 |
| 1440 | 397.9 | 23.210 | 0.68 | 0.57 | 0.24 | 0.22 | 0.33 | 1.52 | 1.43 | 2.20 | 4.24 |
| 1480 | 388.7 | 22.772 | 0.75 | 0.63 | 0.26 | 0.24 | 0.36 | 0.30 | 0.28 | 1.64 | 3.93 |
| 1520 | 432.5 | 23.207 | 0.66 | 0.47 | 0.17 | 0.18 | 0.27 | 0.65 | 0.60 | 1.83 | 4.27 |
| 1560 | 435.3 | 23.658 | 0.69 | 0.44 | 0.17 | 0.17 | 0.26 | 0.67 | 0.59 | 2.59 | 2.55 |
| 1600 | 447.9 | 23.257 | 0.67 | 0.45 | 0.17 | 0.22 | 0.26 | 0.95 | 0.89 | 2.45 | 2.48 |
| 1640 | 469.2 | 23.456 | 0.59 | 0.39 | 0.14 | 0.16 | 0.22 | 0.34 | 0.52 | 2.31 | 5.16 |
| 1680 | 476.1 | 23.415 | 0.56 | 0.27 | 0.09 | 0.09 | 0.16 | 0.88 | 0.96 | 3.09 | 5.66 |
| 1720 | 489.4 | 23.866 | 0.55 | 0.33 | 0.13 | 0.06 | 0.19 | 0.28 | 0.49 | 2.45 | 7.66 |
| 1760 | 521.3 | 24.067 | 0.56 | 0.32 | 0.14 | 0.07 | 0.19 | 1.06 | 0.91 | 2.70 | 6.42 |
| 1800 | 538.6 | 24.581 | 0.56 | 0.33 | 0.11 | 0.06 | 0.18 | 0.58 | 0.55 | 2.35 | 9.87 |
| 1840 | 542.8 | 24.877 | 0.58 | 0.39 | 0.13 | 0.08 | 0.20 | 0.74 | 0.79 | 3.70 | 12.22 |
| 1880 | 561.0 | 25.217 | 0.40 | 0.17 | 0.03 | 0.01 | 0.08 | 1.33 | 1.76 | 6.95 | 12.66 |
| 1920 | 569.5 | 25.721 | 0.41 | 0.13 | 0.03 | 0.07 | 0.08 | 1.61 | 2.03 | 7.50 | 15.13 |
| 1960 | 580.3 | 25.884 | 0.36 | 0.11 | 0.04 | 0.00 | 0.07 | 0.90 | 1.58 | 5.63 | 15.46 |
| 2000 | 590.4 | 25.536 | 0.26 | 0.08 | 0.00 | 0.02 | 0.03 | 3.19 | 4.18 | 8.73 | 16.57 |
| 2040 | 601.5 | 25.579 | 0.25 | 0.09 | -0.02 | 0.05 | 0.03 | 2.24 | 2.82 | 8.64 | 13.33 |
| 2080 | 657.4 | 26.224 | 0.30 | 0.08 | -0.01 | 0.04 | 0.04 | 1.62 | 2.68 | 6.56 | 12.13 |
| 2120 | 654.5 | 26.832 | 0.19 | 0.04 | 0.01 | -0.01 | 0.02 | 3.44 | 4.49 | 10.32 | 16.18 |
| 2160 | 675.8 | 27.448 | 0.17 | 0.02 | -0.01 | 0.01 | 0.01 | 2.75 | 2.95 | 9.03 | 17.92 |
| 2200 | 690.0 | 27.259 | 0.12 | 0.01 | 0.00 | -0.01 | 0.01 | 3.02 | 4.79 | 11.70 | 22.48 |
| 2240 | 695.5 | 27.253 | 0.16 | 0.03 | 0.00 | 0.01 | 0.02 | 4.41 | 5.33 | 12.09 | 22.66 |
| 2280 | 716.1 | 28.303 | 0.12 | 0.03 | 0.01 | 0.00 | 0.02 | 3.20 | 4.02 | 10.07 | 15.01 |

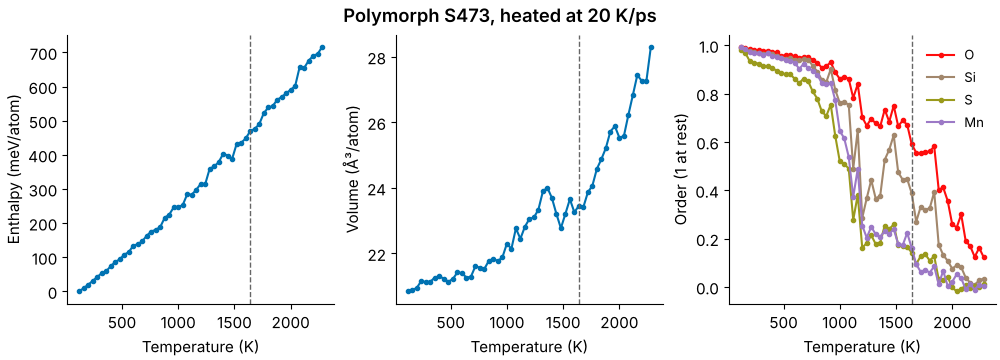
The enthalpy (from the first point), volume and each element's order as polymorph S473 is heated at 20 K/ps in the learned potential. The dashed line, at 1640 K, is where the order's mean over the atoms falls under 0.25 for good.

Heated at 20 K/ps, the crystal lost its order at about 1640 K, and all its atoms flowed from about 2000 K.



### The crystal beside its own melt

A second copy of the box was melted, and cooled to 1480 K. That melt and the crystal were each followed there for 8 ps at zero pressure. The enthalpy is from the crystal at rest. Errors are from five blocks, and are doubled, since blocks so short are correlated.

|  | Enthalpy (meV/atom) | V (Å³/atom) |
| --- | --- | --- |
| Crystal | 446.7 ± 11.0 | 23.447 ± 0.158 |
| Melt | 477.1 ± 8.4 | 25.560 ± 0.306 |

So the heat of melting at that temperature is 477.1 − 446.7 = 30 ± 14 meV per atom, and the volume changes by 25.560/23.447 − 1 = 9%. A melt that is thick at that temperature may not have had time to settle, which those errors leave out.

A surface takes away the barrier to melting, so such a melt was stacked on a slab of the crystal 32.8 Å thick, cut across the a axis where that leaves the least dipole. That gave 675 atoms, 52.6 Å long, with two interfaces of 312 Å². Copies settled for 4 ps at each temperature and then ran for 40 ps at zero pressure. Melting takes up heat and freezing gives it out, so the enthalpy shows which side grows. The table has it in meV per atom, from the mean of each run's first three values.

| Time (ps) | 1190 K | 1340 K | 1480 K | 1630 K | 1780 K | 1930 K |
| --- | --- | --- | --- | --- | --- | --- |
| 1 | 6.3 | -1.0 | -1.2 | 1.7 | -7.1 | -6.0 |
| 3 | -1.7 | 2.5 | 8.3 | -1.3 | 1.1 | 3.3 |
| 5 | -4.6 | -1.5 | -7.1 | -0.5 | 6.0 | 2.6 |
| 7 | -1.9 | 1.4 | -12.1 | 23.4 | 32.8 | -11.4 |
| 9 | -8.1 | 5.9 | -11.7 | 17.9 | 24.0 | 5.5 |
| 11 | 1.1 | -7.1 | -17.8 | 12.7 | 25.2 | 1.7 |
| 13 | -5.1 | -9.9 | -11.4 | -9.6 | 30.0 | 10.5 |
| 15 | 0.0 | 5.2 | -4.4 | -6.7 | 18.3 | -2.8 |
| 17 | 2.4 | 7.6 | -3.1 | 2.7 | 6.7 | 4.1 |
| 19 | 8.1 | 3.5 | -6.0 | 2.2 | 17.2 | 5.6 |
| 21 | -1.7 | 4.4 | -8.8 | 11.0 | 3.1 | -20.3 |
| 23 | -0.6 | 5.7 | -4.9 | -5.9 | 8.8 | 1.7 |
| 25 | 4.4 | 11.7 | -17.3 | -0.2 | 17.6 | -7.4 |
| 27 | 3.2 | 3.0 | -7.1 | -2.6 | 33.9 | -18.0 |
| 29 | -0.1 | 14.5 | -19.7 | -11.5 | 21.0 | -3.0 |
| 31 | -7.6 | 10.6 | -14.1 | -5.7 | 20.5 | 6.7 |
| 33 | -7.0 | 14.2 | -1.0 | -2.3 | 42.0 | 11.0 |
| 35 | 10.3 | 1.3 | 1.1 | -9.6 | 29.1 | 14.5 |
| 37 | 11.0 | -1.6 | 6.9 | -8.2 | 22.0 | 10.7 |
| 39 | 8.4 | 6.3 | -4.6 | 3.7 | 34.3 | 20.6 |

The mean of the last three values, over the heat of melting of 30 meV per atom, is the run's rise, which is about the share of the box that melted between those times. It misses what melted sooner, so it can be small in a hot run whose slab has gone. Its error is from the scatter between successive values, taken 1.6 times since they are correlated. The table also gives the share of each element's atoms in the slab that ended within 1.5 Å of where they began, and the share of the melt's atoms within 0.7 Å of the crystal's lattice, carried on beyond its faces, at the start and at the end. A run melts if its rise is over 6% and over twice its error. If instead no element kept 30% of its places, its slab counts as gone, by melting while it settled, provided that a colder run melted. Otherwise it has only left its places, as sliding would do too. It grows if half the melt ends on the lattice, or if the enthalpy fell by 6% and the share on the lattice rose by 10 points, since a cold melt also gives out heat by relaxing.

| T (K) | Rise (%) | O kept (%) | Si kept (%) | S kept (%) | Mn kept (%) | Melt on the lattice (%) | Verdict |
| --- | --- | --- | --- | --- | --- | --- | --- |
| 1190 | 33 ± 20 | 70 | 67 | 43 | 23 | 4 to 4 | steady |
| 1340 | 7 ± 22 | 70 | 67 | 44 | 10 | 4 to 2 | steady |
| 1480 | 4 ± 25 | 13 | 11 | 7 | 2 | 2 to 2 | left its places |
| 1630 | -16 ± 31 | 37 | 31 | 21 | 0 | 3 to 5 | steady |
| 1780 | 94 ± 37 | 23 | 11 | 3 | 0 | 2 to 2 | melts |
| 1930 | 50 ± 36 | 0 | 3 | 2 | 0 | 1 to 1 | slab gone |

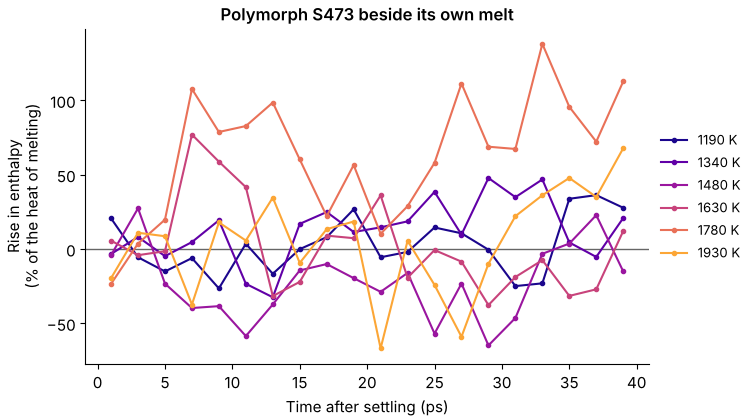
The enthalpy of a box of polymorph S473 and its melt against time, at 6 temperatures, from each run's start and as a share of the heat of melting. A rising line is melting, and a falling one is growth or a relaxing melt. A level line is a slab that neither melts nor grows, or one that has already gone. At 1930 K the slab had gone, but any rise from the run's start to its end is too small or too uncertain to show by itself that it melted.

Beside its own melt it melted from 1780 K, and at 1630 K did not clearly melt in 40 ps. It was never seen to grow, so the melting point may be well below 1780 K, and below runs in which the slab stood. A complex crystal grows far more slowly than it melts, and a slab this thin can melt a little below the bulk. This is melting to a liquid of the same composition, and a real sample may first split into other compounds, which takes longer than any of these runs.

### Runs at fixed temperatures

Independent runs began from the crystal at rest. Each settled for 10 ps and was measured for 20 ps at zero pressure, and then ran for 20 ps in its mean cell with a weak thermostat, so that the vibrations are undisturbed. The temperatures were chosen from the runs above. The enthalpy is measured from the crystal at rest, and errors are from five blocks.

| T set (K) | T found (K) | Enthalpy (meV/atom) | V (Å³/atom) | a (Å) | b (Å) | c (Å) | α (°) | β (°) | γ (°) |
| --- | --- | --- | --- | --- | --- | --- | --- | --- | --- |
| 300 | 299 | 78.4 ± 0.4 | 21.288 ± 0.027 | 3.348 ± 0.002 | 6.481 ± 0.012 | 14.899 ± 0.011 | 95.98 ± 0.31 | 96.51 ± 0.16 | 90.71 ± 0.29 |
| 650 | 639 | 170.1 ± 1.7 | 21.541 ± 0.088 | 3.359 ± 0.005 | 6.584 ± 0.044 | 14.870 ± 0.025 | 98.10 ± 0.60 | 96.44 ± 0.20 | 91.27 ± 0.28 |
| 975 | 960 | 271.6 ± 3.0 | 22.345 ± 0.054 | 3.383 ± 0.005 | 6.645 ± 0.013 | 15.199 ± 0.012 | 97.35 ± 0.39 | 96.27 ± 0.23 | 94.54 ± 0.17 |
| 1300 | 1276 | 376.0 ± 4.1 | 22.695 ± 0.063 | 3.396 ± 0.008 | 6.579 ± 0.031 | 15.477 ± 0.046 | 97.84 ± 1.04 | 94.14 ± 0.24 | 85.38 ± 0.50 |
| 1650 | 1642 | 520.9 ± 4.1 | 25.740 ± 0.185 | 3.461 ± 0.019 | 7.258 ± 0.096 | 15.839 ± 0.081 | 102.82 ± 1.39 | 94.18 ± 0.56 | 89.24 ± 0.29 |

A run that is still changing shows a drift. These are successive tenths of each measured stretch, as the enthalpy in meV per atom and V in Å³ per atom.

| Tenth | 300 K | 650 K | 975 K | 1300 K | 1650 K |
| --- | --- | --- | --- | --- | --- |
| 1 | 79.6, 21.127 | 172.5, 21.265 | 276.4, 22.095 | 386.0, 22.629 | 537.2, 24.821 |
| 2 | 76.5, 21.241 | 169.8, 21.253 | 278.1, 22.194 | 380.2, 22.998 | 529.2, 25.843 |
| 3 | 79.1, 21.190 | 174.7, 21.389 | 280.3, 22.421 | 381.1, 22.523 | 509.7, 25.950 |
| 4 | 80.2, 21.409 | 168.1, 21.472 | 267.4, 22.351 | 358.2, 22.548 | 507.6, 25.374 |
| 5 | 79.1, 21.446 | 167.0, 21.632 | 269.5, 22.177 | 372.0, 22.284 | 513.4, 25.503 |
| 6 | 76.8, 21.184 | 170.3, 21.856 | 275.4, 22.480 | 376.5, 22.828 | 520.3, 25.456 |
| 7 | 77.9, 21.285 | 176.1, 21.566 | 274.3, 22.422 | 358.2, 22.798 | 522.8, 25.398 |
| 8 | 77.4, 21.405 | 173.4, 21.605 | 275.0, 22.392 | 372.6, 22.690 | 519.5, 26.259 |
| 9 | 77.2, 21.316 | 165.9, 21.572 | 264.2, 22.387 | 392.7, 22.778 | 518.2, 26.076 |
| 10 | 80.4, 21.275 | 163.1, 21.799 | 255.6, 22.530 | 382.4, 22.879 | 530.6, 26.723 |

Straight lines were put through the runs at 300 and 650 K. They take the two coldest runs, and further ones for as long as the framework stands, no element diffuses and the relaxed frame stays within 3 meV per atom of the coldest's (below). A line's slope is Σ (T − T̄) y / Σ (T − T̄)², where T is the temperature found and Σ (T − T̄)² = 57800 K². With y = ln V, the volume's expansion is 2.010/57800 = 35 ± 13 × 10⁻⁶/K. The same for a, b and c gives 10 ± 4, 46 ± 21 and -6 ± 5 × 10⁻⁶/K. With y the enthalpy in meV, the heat capacity is 15584/57800 = 0.2696 meV/K per atom, or 3.13 ± 0.06 k. The errors are from the blocks' errors, or from the points' scatter about the line where that is larger. These are means over that range with classical nuclei, and a classical harmonic crystal has exactly 3 k.

### Whether it survives

The last frame of each run was relaxed at 0 K, cell and all. A crystal that only vibrated returns to its starting energy, one that gathered defects ends above it, and an end below it is a lower structure or distortion that this box can hold. The framework counts as standing if the order's mean over the atoms is over 0.2 and some element's is over 0.3.

| T (K) | O order | Si order | S order | Mn order | Mean order | Relaxed energy (meV/atom) | Relaxed V (Å³/atom) | Atoms off their sites |
| --- | --- | --- | --- | --- | --- | --- | --- | --- |
| 300 | 0.97 | 0.96 | 0.90 | 0.95 | 0.93 | 0.0 | 20.991 | 0 |
| 650 | 0.94 | 0.92 | 0.81 | 0.90 | 0.85 | -2.8 | 20.657 | 13 S |
| 975 | 0.75 | 0.44 | 0.28 | 0.28 | 0.34 | 8.3 | 21.482 | 10 O, 30 Si, 88 S, 24 Mn |
| 1300 | 0.56 | 0.35 | 0.13 | 0.11 | 0.20 | 27.3 | 21.843 | 10 O, 26 Si, 111 S, 27 Mn |
| 1650 | 0.14 | 0.02 | 0.02 | -0.01 | 0.02 | 60.1 | 24.662 | 15 O, 44 Si, 122 S, 30 Mn |

The framework stood for 50 ps at 300, 650, 975 and 1300 K. It lost most or all of its order at 1650 K, whether by melting, by groups that turn or slide, or by a change of structure. Relaxed at 0 K, the last frame from 300 K returned to the starting structure. That from 650 K ended 2.8 meV per atom below the starting structure, with 13 atoms more than 0.7 Å from any starting site of their element. That from 1650 K ended 60.1 meV per atom above the starting structure, with 211 atoms more than 0.7 Å from any starting site of their element, and 975 and 1300 K gave a higher state too. At 975 and 1300 K a fifth or more of every element lay over 0.7 Å from any starting site of that element once the last frame was relaxed, as when a layer or chain slides or a part of the box changes its form. Mn diffused through the standing framework at 1300 K, with D = 1.1 × 10⁻⁵ cm²/s at 1300 K, which may include some of that shift.

Lost order needn't be melting: an element whose atoms stay, or that keeps a reflection well above chance (2/√atoms), is still ordered, as when groups turn or layers or chains slide. Its size is the Bragg amplitude per atom, at most 1, over three frames from the last fifth of the run, and only reflections over chance or 0.5 at rest are searched.

| T (K) | element | atoms | beyond 2 Å | beyond 6 Å | its strongest reflection | at rest | at the end | chance can give |
| --- | --- | --- | --- | --- | --- | --- | --- | --- |
| 1650 | O | 15 | 9 | 1 | 1 -1 2 | 1.00 | 0.50 | 0.52 |
| 1650 | Si | 45 | 35 | 4 | 1 1 1 | 0.60 | 0.28 | 0.30 |
| 1650 | S | 135 | 117 | 48 | 0 2 2 | 0.43 | 0.16 | 0.17 |
| 1650 | Mn | 30 | 30 | 23 | 1 3 -2 | 0.42 | 0.29 | 0.37 |

### Thermal motion

The atoms' paths were followed over the last 40 ps of each run.

The mean squared displacement of O, in Å²:

| Time (ps) | 300 K | 650 K | 975 K | 1300 K | 1650 K |
| --- | --- | --- | --- | --- | --- |
| 0.05 | 0.051 | 0.098 | 0.161 | 0.209 | 0.273 |
| 0.10 | 0.073 | 0.141 | 0.240 | 0.304 | 0.400 |
| 0.15 | 0.102 | 0.194 | 0.343 | 0.432 | 0.592 |
| 0.25 | 0.104 | 0.194 | 0.376 | 0.476 | 0.758 |
| 0.45 | 0.118 | 0.220 | 0.458 | 0.572 | 0.990 |
| 0.75 | 0.122 | 0.241 | 0.514 | 0.629 | 1.187 |
| 1.35 | 0.179 | 0.347 | 0.660 | 0.731 | 1.456 |
| 2.30 | 0.176 | 0.343 | 0.592 | 0.762 | 1.843 |
| 4.00 | 0.154 | 0.325 | 0.654 | 0.878 | 2.437 |
| 6.00 | 0.143 | 0.317 | 0.596 | 0.973 | 3.206 |
| 8.00 | 0.168 | 0.339 | 0.710 | 0.938 | 3.722 |
| 10.00 | 0.141 | 0.325 | 0.849 | 1.135 | 4.280 |
| 12.00 | 0.171 | 0.312 | 0.744 | 1.087 | 4.838 |
| 14.00 | 0.137 | 0.387 | 1.012 | 1.216 | 5.143 |
| 16.00 | 0.151 | 0.302 | 0.974 | 1.114 | 5.888 |

The mean squared displacement of Si, in Å²:

| Time (ps) | 300 K | 650 K | 975 K | 1300 K | 1650 K |
| --- | --- | --- | --- | --- | --- |
| 0.05 | 0.021 | 0.046 | 0.074 | 0.101 | 0.147 |
| 0.10 | 0.044 | 0.093 | 0.147 | 0.198 | 0.290 |
| 0.15 | 0.053 | 0.110 | 0.180 | 0.243 | 0.378 |
| 0.25 | 0.065 | 0.135 | 0.240 | 0.323 | 0.557 |
| 0.45 | 0.076 | 0.154 | 0.309 | 0.410 | 0.800 |
| 0.75 | 0.097 | 0.193 | 0.395 | 0.477 | 1.005 |
| 1.35 | 0.129 | 0.273 | 0.516 | 0.554 | 1.293 |
| 2.30 | 0.128 | 0.270 | 0.464 | 0.592 | 1.741 |
| 4.00 | 0.114 | 0.254 | 0.540 | 0.710 | 2.478 |
| 6.00 | 0.104 | 0.244 | 0.506 | 0.779 | 3.329 |
| 8.00 | 0.118 | 0.253 | 0.628 | 0.791 | 4.049 |
| 10.00 | 0.105 | 0.267 | 0.722 | 0.916 | 4.744 |
| 12.00 | 0.124 | 0.237 | 0.679 | 0.873 | 5.441 |
| 14.00 | 0.094 | 0.302 | 0.879 | 0.955 | 5.883 |
| 16.00 | 0.101 | 0.231 | 0.878 | 0.967 | 6.882 |

The mean squared displacement of S, in Å²:

| Time (ps) | 300 K | 650 K | 975 K | 1300 K | 1650 K |
| --- | --- | --- | --- | --- | --- |
| 0.05 | 0.036 | 0.077 | 0.120 | 0.162 | 0.223 |
| 0.10 | 0.070 | 0.153 | 0.250 | 0.354 | 0.513 |
| 0.15 | 0.087 | 0.192 | 0.341 | 0.492 | 0.761 |
| 0.25 | 0.097 | 0.222 | 0.445 | 0.661 | 1.155 |
| 0.45 | 0.109 | 0.238 | 0.541 | 0.859 | 1.696 |
| 0.75 | 0.129 | 0.267 | 0.632 | 1.020 | 2.208 |
| 1.35 | 0.170 | 0.367 | 0.776 | 1.259 | 2.974 |
| 2.30 | 0.176 | 0.379 | 0.762 | 1.517 | 4.079 |
| 4.00 | 0.169 | 0.375 | 0.877 | 1.906 | 5.790 |
| 6.00 | 0.167 | 0.362 | 0.886 | 2.333 | 7.842 |
| 8.00 | 0.177 | 0.366 | 1.021 | 2.624 | 9.662 |
| 10.00 | 0.162 | 0.392 | 1.132 | 3.056 | 11.598 |
| 12.00 | 0.186 | 0.368 | 1.142 | 3.214 | 13.650 |
| 14.00 | 0.150 | 0.404 | 1.380 | 3.587 | 15.213 |
| 16.00 | 0.152 | 0.343 | 1.396 | 3.825 | 17.211 |

The mean squared displacement of Mn, in Å²:

| Time (ps) | 300 K | 650 K | 975 K | 1300 K | 1650 K |
| --- | --- | --- | --- | --- | --- |
| 0.05 | 0.027 | 0.058 | 0.095 | 0.126 | 0.175 |
| 0.10 | 0.063 | 0.146 | 0.259 | 0.362 | 0.506 |
| 0.15 | 0.092 | 0.221 | 0.418 | 0.608 | 0.873 |
| 0.25 | 0.101 | 0.264 | 0.610 | 0.988 | 1.507 |
| 0.45 | 0.109 | 0.271 | 0.779 | 1.415 | 2.374 |
| 0.75 | 0.125 | 0.281 | 0.893 | 1.746 | 3.290 |
| 1.35 | 0.159 | 0.374 | 1.115 | 2.300 | 4.796 |
| 2.30 | 0.162 | 0.386 | 1.166 | 2.950 | 7.129 |
| 4.00 | 0.151 | 0.379 | 1.316 | 3.971 | 11.102 |
| 6.00 | 0.145 | 0.365 | 1.344 | 5.068 | 15.440 |
| 8.00 | 0.159 | 0.376 | 1.566 | 6.173 | 20.276 |
| 10.00 | 0.141 | 0.395 | 1.676 | 7.417 | 25.113 |
| 12.00 | 0.165 | 0.366 | 1.784 | 8.917 | 29.511 |
| 14.00 | 0.137 | 0.398 | 1.933 | 10.211 | 33.723 |
| 16.00 | 0.143 | 0.359 | 1.997 | 11.608 | 39.476 |

U is the variance of an atom's position along one direction, for the atoms that kept to one site, with their mean position over each picosecond within 1 Å of it, and B = 8π²U is the thermal factor that diffraction would measure. Their errors are from the scatter among copies of one site, and from how far the run was off its temperature, and are doubled, since the copies don't move independently. The counts and the furthest move compare an atom's mean position in the last picosecond with that in the first, so they leave out vibration and fast turning. D is a sixth of the slope of the mean squared displacement, between a tenth and four tenths of the run. It is resolved if it's over three times its error, from resampling the atoms, and ten atoms went beyond 2 Å, or if it's over twice its error and five went beyond 6 Å. The element then diffuses if two went beyond 6 Å, and otherwise D is an upper limit. Short of that, it changes place if any atom went beyond 2 Å, and strays if over a quarter of its atoms didn't keep to one site. Otherwise it vibrates, off its site if half its atoms ended over 0.5 Å from any. The box counts as shifted if a fifth of every element went beyond 2 Å, or lay off its sites once relaxed (half, if that changed the energy by over 1.5 meV per atom). U and B are then upper limits, and only an element that went half as far again as any other gets a D. A run that lost its order gets no D, which would not be this crystal's.

| T (K) | Element | Atoms | Kept one site | Median from a site (Å) | U (Å²) | B (Å²) | Over 2 Å | Over 6 Å | Furthest (Å) | D (cm²/s) | Verdict |
| --- | --- | --- | --- | --- | --- | --- | --- | --- | --- | --- | --- |
| 300 | O | 15 | 15 | 0.15 | 0.0242 ± 0.0006 | 1.91 ± 0.04 | 0 | 0 | 0.2 | not resolved | vibrates |
| 300 | Si | 45 | 45 | 0.15 | 0.0175 ± 0.0003 | 1.38 ± 0.02 | 0 | 0 | 0.3 | not resolved | vibrates |
| 300 | S | 135 | 135 | 0.19 | 0.0273 ± 0.0007 | 2.15 ± 0.05 | 0 | 0 | 0.8 | not resolved | vibrates |
| 300 | Mn | 30 | 30 | 0.18 | 0.0241 ± 0.0004 | 1.90 ± 0.04 | 0 | 0 | 0.3 | not resolved | vibrates |
| 650 | O | 15 | 15 | 0.09 | 0.0521 ± 0.0029 | 4.11 ± 0.23 | 0 | 0 | 0.3 | not resolved | vibrates |
| 650 | Si | 45 | 45 | 0.07 | 0.0406 ± 0.0017 | 3.20 ± 0.14 | 0 | 0 | 0.3 | not resolved | vibrates |
| 650 | S | 135 | 135 | 0.13 | 0.0592 ± 0.0021 | 4.68 ± 0.17 | 0 | 0 | 0.7 | not resolved | vibrates |
| 650 | Mn | 30 | 30 | 0.11 | 0.0597 ± 0.0026 | 4.71 ± 0.21 | 0 | 0 | 0.4 | not resolved | vibrates |
| 975 | O | 15 | 5 | 0.61 | at most 0.0702 | at most 5.54 | 0 | 0 | 1.0 | not given | box shifted |
| 975 | Si | 45 | 15 | 0.67 | at most 0.0475 | at most 3.75 | 0 | 0 | 1.1 | not given | box shifted |
| 975 | S | 135 | 29 | 0.75 | at most 0.0720 | at most 5.68 | 6 | 0 | 2.9 | not given | box shifted |
| 975 | Mn | 30 | 2 | 1.31 | none | none | 1 | 0 | 2.6 | not given | box shifted |
| 1300 | O | 15 | 3 | 1.24 | none | none | 0 | 0 | 1.5 | not given | box shifted |
| 1300 | Si | 45 | 11 | 1.14 | at most 0.0947 | at most 7.47 | 0 | 0 | 1.7 | not given | box shifted |
| 1300 | S | 135 | 19 | 1.45 | at most 0.1289 | at most 10.18 | 46 | 4 | 8.4 | not given | box shifted |
| 1300 | Mn | 30 | 0 | 1.72 | none | none | 20 | 7 | 15.7 | 1.07e-5 ± 3.17e-6 | diffuses |
| 1650 | O | 15 | 0 | 2.22 | none | none | 9 | 1 | 6.2 | not given | order lost |
| 1650 | Si | 45 | 0 | 1.89 | none | none | 35 | 4 | 9.1 | not given | order lost |
| 1650 | S | 135 | 0 | 1.55 | none | none | 117 | 48 | 16.0 | not given | order lost |
| 1650 | Mn | 30 | 0 | 2.48 | none | none | 30 | 23 | 18.0 | not given | order lost |

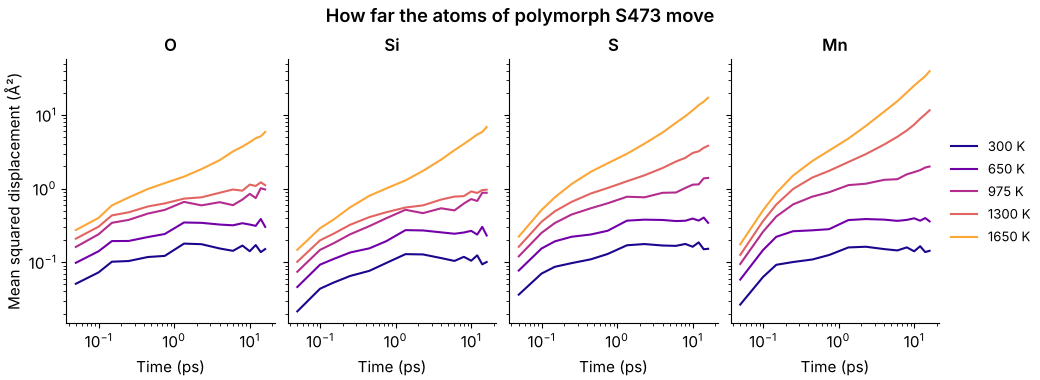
Each element's mean squared displacement against time in polymorph S473, with no defects put in. A level line is bounded motion, such as vibration or a group's turning, and one that keeps rising is hopping, diffusion or the sliding of layers or chains, or, in a run that lost its order, flow.

### Radial distributions

g(r) is the density of one element's atoms at a distance r from another's, over their mean density. It was gathered in the mean cell in steps of 0.05 Å, and is printed in steps of 0.1 Å from the first that isn't empty.

At 300 K:

| r (Å) | O–O | O–Si | O–S | O–Mn | Si–Si | Si–S | Si–Mn | S–S | S–Mn | Mn–Mn |
| --- | --- | --- | --- | --- | --- | --- | --- | --- | --- | --- |
| 1.55 | 0 | 14.08 | 0 | 0 | 0 | 0 | 0 | 0 | 0 | 0 |
| 1.65 | 0 | 49.59 | 0 | 0 | 0 | 0 | 0 | 0 | 0 | 0 |
| 1.75 | 0 | 0.57 | 0 | 0 | 0 | 0 | 0 | 0 | 0 | 0 |
| 1.85 | 0 | 0 | 0 | 0 | 0 | 0 | 0 | 0 | 0 | 0 |
| 1.95 | 0 | 0 | 0 | 0 | 0 | 0.05 | 0 | 0.75 | 0 | 0 |
| 2.05 | 0 | 0 | 0 | 0 | 0 | 4.82 | 0 | 0.79 | 0 | 0 |
| 2.15 | 0 | 0 | 0 | 0 | 0 | 13.65 | 0 | 0.02 | 0.07 | 0 |
| 2.25 | 0 | 0 | 0 | 0 | 0 | 2.07 | 0 | 0.06 | 2.01 | 0 |
| 2.35 | 0 | 0 | 0 | 0 | 0 | 0.03 | 0 | 0.09 | 6.49 | 0 |
| 2.45 | 0 | 0 | 0 | 0 | 0 | 0 | 0 | 0.09 | 7.40 | 0 |
| 2.55 | 0 | 0 | 0 | 0 | 0 | 0 | 0 | 0.08 | 4.70 | 0 |
| 2.65 | 0 | 0 | 0 | 0 | 0 | 0 | 0 | 0.03 | 2.04 | 0 |
| 2.75 | 0 | 0 | 0.16 | 0 | 0 | 0 | 0 | 0.02 | 0.66 | 0 |
| 2.85 | 0.17 | 0 | 1.57 | 0 | 0 | 0 | 0 | 0.03 | 0.32 | 0 |
| 2.95 | 0.69 | 0 | 4.25 | 0 | 0 | 0 | 0.01 | 0.09 | 0.30 | 0.04 |
| 3.05 | 3.12 | 0 | 5.94 | 0 | 1.26 | 0 | 0.17 | 0.23 | 0.30 | 0.29 |
| 3.15 | 6.80 | 0 | 4.92 | 0 | 4.14 | 0 | 0.77 | 0.64 | 0.33 | 1.70 |
| 3.25 | 8.85 | 0.01 | 1.28 | 0 | 4.51 | 0 | 2.10 | 1.56 | 0.28 | 5.54 |
| 3.35 | 9.97 | 0.13 | 0.08 | 0 | 8.95 | 0 | 2.38 | 2.67 | 0.32 | 7.58 |
| 3.45 | 7.81 | 1.08 | 0 | 0 | 5.39 | 0.04 | 1.63 | 3.11 | 0.53 | 5.56 |
| 3.55 | 5.33 | 3.40 | 0 | 0 | 1.32 | 0.23 | 0.87 | 3.29 | 0.85 | 2.87 |
| 3.65 | 1.84 | 6.71 | 0 | 0 | 0.06 | 0.53 | 1.53 | 2.81 | 0.94 | 3.11 |
| 3.75 | 0.87 | 7.02 | 0 | 0 | 0 | 1.10 | 2.39 | 2.22 | 1.02 | 5.09 |
| 3.85 | 0.14 | 4.29 | 0 | 0 | 0 | 1.58 | 1.41 | 1.85 | 1.07 | 4.90 |
| 3.95 | 0 | 1.61 | 0.01 | 0 | 0 | 2.08 | 0.36 | 1.58 | 1.11 | 2.71 |
| 4.05 | 0 | 0.25 | 0.05 | 0 | 0 | 1.87 | 0.03 | 1.17 | 1.07 | 0.74 |
| 4.15 | 0 | 0.04 | 0.20 | 0 | 0 | 1.29 | 0 | 0.82 | 0.90 | 0.13 |
| 4.25 | 0 | 0 | 0.69 | 0 | 0 | 0.91 | 0 | 0.58 | 0.76 | 0.03 |
| 4.35 | 0 | 0 | 1.41 | 0 | 0.08 | 0.72 | 0 | 0.46 | 0.69 | 0 |
| 4.45 | 0 | 0 | 1.88 | 0 | 0.77 | 0.84 | 0 | 0.47 | 0.74 | 0 |
| 4.55 | 0 | 0.03 | 1.68 | 0 | 2.35 | 1.02 | 0 | 0.53 | 0.76 | 0 |
| 4.65 | 0 | 0.67 | 1.16 | 0.53 | 2.58 | 0.63 | 0 | 0.57 | 0.74 | 0 |
| 4.75 | 0 | 1.73 | 0.63 | 2.13 | 2.10 | 0.45 | 0 | 0.52 | 0.77 | 0 |
| 4.85 | 0 | 1.04 | 0.31 | 3.74 | 1.62 | 0.70 | 0 | 0.58 | 0.88 | 0 |
| 4.95 | 0 | 0.25 | 0.21 | 3.10 | 0.67 | 1.30 | 0 | 0.70 | 1.03 | 0 |
| 5.05 | 0 | 0.04 | 0.17 | 1.03 | 0.12 | 1.53 | 0 | 0.75 | 1.45 | 0 |
| 5.15 | 0 | 0.04 | 0.26 | 0.17 | 0.09 | 1.76 | 0 | 0.78 | 2.02 | 0 |
| 5.25 | 0 | 0.14 | 0.52 | 0.01 | 0.20 | 1.51 | 0 | 0.75 | 2.42 | 0 |
| 5.35 | 0 | 0.21 | 0.83 | 0 | 0.35 | 1.04 | 0.01 | 0.76 | 2.19 | 0 |
| 5.45 | 0 | 0.39 | 1.10 | 0 | 0.40 | 1.07 | 0.06 | 0.64 | 1.60 | 0.03 |
| 5.55 | 0 | 0.57 | 1.67 | 0 | 0.36 | 1.26 | 0.39 | 0.58 | 0.99 | 0.04 |
| 5.65 | 0 | 1.12 | 1.87 | 0 | 0.51 | 1.28 | 1.10 | 0.64 | 0.76 | 0.17 |
| 5.75 | 0.04 | 1.68 | 1.62 | 0 | 0.90 | 1.09 | 1.77 | 0.83 | 0.71 | 0.58 |
| 5.85 | 0.02 | 1.77 | 1.05 | 0 | 1.07 | 0.89 | 1.82 | 1.14 | 0.75 | 1.29 |
| 5.95 | 0.19 | 1.16 | 0.84 | 0 | 0.60 | 0.79 | 1.63 | 1.37 | 0.91 | 2.49 |

At 650 K:

| r (Å) | O–O | O–Si | O–S | O–Mn | Si–Si | Si–S | Si–Mn | S–S | S–Mn | Mn–Mn |
| --- | --- | --- | --- | --- | --- | --- | --- | --- | --- | --- |
| 1.55 | 0 | 18.51 | 0 | 0 | 0 | 0 | 0 | 0 | 0 | 0 |
| 1.65 | 0 | 42.80 | 0 | 0 | 0 | 0 | 0 | 0 | 0 | 0 |
| 1.75 | 0 | 3.37 | 0 | 0 | 0 | 0 | 0 | 0 | 0 | 0 |
| 1.85 | 0 | 0.07 | 0 | 0 | 0 | 0 | 0 | 0.07 | 0 | 0 |
| 1.95 | 0 | 0 | 0 | 0 | 0 | 0.31 | 0 | 0.68 | 0 | 0 |
| 2.05 | 0 | 0 | 0 | 0 | 0 | 5.49 | 0 | 0.72 | 0 | 0 |
| 2.15 | 0 | 0 | 0 | 0 | 0 | 10.89 | 0 | 0.16 | 0.37 | 0 |
| 2.25 | 0 | 0 | 0 | 0 | 0 | 3.61 | 0 | 0.09 | 2.37 | 0 |
| 2.35 | 0 | 0 | 0 | 0 | 0 | 0.41 | 0 | 0.08 | 5.74 | 0 |
| 2.45 | 0 | 0 | 0 | 0 | 0 | 0.02 | 0 | 0.07 | 6.43 | 0 |
| 2.55 | 0 | 0 | 0 | 0 | 0 | 0 | 0 | 0.05 | 4.46 | 0 |
| 2.65 | 0.10 | 0 | 0.07 | 0 | 0 | 0 | 0 | 0.03 | 2.38 | 0 |
| 2.75 | 0.27 | 0 | 0.45 | 0 | 0 | 0 | 0 | 0.03 | 1.20 | 0 |
| 2.85 | 1.26 | 0 | 1.75 | 0 | 0.01 | 0 | 0.01 | 0.05 | 0.56 | 0.08 |
| 2.95 | 2.27 | 0 | 3.90 | 0 | 0.20 | 0 | 0.10 | 0.16 | 0.43 | 0.35 |
| 3.05 | 2.86 | 0 | 5.31 | 0 | 1.80 | 0 | 0.42 | 0.38 | 0.35 | 0.83 |
| 3.15 | 5.74 | 0.02 | 4.45 | 0 | 4.03 | 0 | 1.02 | 0.81 | 0.37 | 2.43 |
| 3.25 | 7.72 | 0.21 | 1.91 | 0 | 4.66 | 0.01 | 1.63 | 1.58 | 0.32 | 4.15 |
| 3.35 | 8.74 | 0.49 | 0.45 | 0 | 6.61 | 0.03 | 1.94 | 2.37 | 0.48 | 5.69 |
| 3.45 | 6.93 | 1.92 | 0.05 | 0 | 5.51 | 0.13 | 1.75 | 3.01 | 0.65 | 5.42 |
| 3.55 | 3.82 | 3.47 | 0.01 | 0 | 2.35 | 0.29 | 1.38 | 2.99 | 0.80 | 4.05 |
| 3.65 | 3.20 | 5.10 | 0 | 0 | 0.56 | 0.64 | 1.53 | 2.74 | 0.94 | 3.56 |
| 3.75 | 1.76 | 5.70 | 0 | 0 | 0.08 | 1.01 | 1.69 | 2.23 | 1.02 | 3.66 |
| 3.85 | 0.88 | 4.19 | 0.01 | 0 | 0.01 | 1.48 | 1.30 | 1.82 | 0.98 | 3.74 |
| 3.95 | 0.26 | 2.36 | 0.07 | 0 | 0 | 1.77 | 0.62 | 1.51 | 1.02 | 3.09 |
| 4.05 | 0.17 | 0.85 | 0.17 | 0 | 0 | 1.75 | 0.28 | 1.18 | 0.92 | 1.76 |
| 4.15 | 0.04 | 0.33 | 0.41 | 0 | 0.02 | 1.37 | 0.07 | 0.94 | 0.80 | 1.02 |
| 4.25 | 0 | 0.09 | 0.80 | 0.01 | 0.06 | 0.96 | 0.03 | 0.66 | 0.78 | 0.29 |
| 4.35 | 0 | 0.01 | 1.05 | 0.01 | 0.37 | 0.77 | 0 | 0.54 | 0.77 | 0.02 |
| 4.45 | 0 | 0.04 | 1.42 | 0.04 | 1.01 | 0.78 | 0 | 0.51 | 0.76 | 0.06 |
| 4.55 | 0 | 0.14 | 1.40 | 0.26 | 1.85 | 0.82 | 0 | 0.55 | 0.79 | 0.03 |
| 4.65 | 0 | 0.76 | 1.12 | 0.73 | 2.25 | 0.75 | 0 | 0.59 | 0.84 | 0.04 |
| 4.75 | 0 | 1.30 | 0.82 | 1.88 | 1.98 | 0.66 | 0 | 0.60 | 0.92 | 0.02 |
| 4.85 | 0 | 0.98 | 0.51 | 2.69 | 1.42 | 0.84 | 0 | 0.64 | 1.00 | 0.03 |
| 4.95 | 0 | 0.43 | 0.33 | 2.51 | 0.89 | 1.18 | 0 | 0.67 | 1.16 | 0.08 |
| 5.05 | 0 | 0.14 | 0.28 | 1.70 | 0.40 | 1.44 | 0 | 0.72 | 1.44 | 0.06 |
| 5.15 | 0 | 0.09 | 0.42 | 0.61 | 0.19 | 1.62 | 0.01 | 0.73 | 1.77 | 0.08 |
| 5.25 | 0 | 0.12 | 0.57 | 0.21 | 0.16 | 1.49 | 0.02 | 0.71 | 1.94 | 0.14 |
| 5.35 | 0 | 0.20 | 0.84 | 0.07 | 0.19 | 1.28 | 0.08 | 0.67 | 1.84 | 0.33 |
| 5.45 | 0 | 0.41 | 1.18 | 0.01 | 0.31 | 1.08 | 0.27 | 0.66 | 1.58 | 0.33 |
| 5.55 | 0 | 0.62 | 1.55 | 0.01 | 0.46 | 1.08 | 0.51 | 0.69 | 1.24 | 0.45 |
| 5.65 | 0.04 | 1.09 | 1.66 | 0 | 0.67 | 1.08 | 1.07 | 0.78 | 1.04 | 0.76 |
| 5.75 | 0.02 | 1.41 | 1.47 | 0 | 0.88 | 1.09 | 1.32 | 0.91 | 0.88 | 1.05 |
| 5.85 | 0.12 | 1.47 | 1.22 | 0 | 0.87 | 1.03 | 1.60 | 1.10 | 0.87 | 1.59 |
| 5.95 | 0.25 | 1.11 | 1.18 | 0 | 0.66 | 0.89 | 1.53 | 1.23 | 0.85 | 1.96 |

At 975 K:

| r (Å) | O–O | O–Si | O–S | O–Mn | Si–Si | Si–S | Si–Mn | S–S | S–Mn | Mn–Mn |
| --- | --- | --- | --- | --- | --- | --- | --- | --- | --- | --- |
| 1.45 | 0 | 0.16 | 0 | 0 | 0 | 0 | 0 | 0 | 0 | 0 |
| 1.55 | 0 | 23.41 | 0 | 0 | 0 | 0 | 0 | 0 | 0 | 0 |
| 1.65 | 0 | 37.22 | 0 | 0 | 0 | 0 | 0 | 0 | 0 | 0 |
| 1.75 | 0 | 6.29 | 0 | 0 | 0 | 0 | 0 | 0 | 0 | 0 |
| 1.85 | 0 | 0.14 | 0 | 0 | 0 | 0.01 | 0 | 0.03 | 0 | 0 |
| 1.95 | 0 | 0 | 0 | 0 | 0 | 0.84 | 0 | 0.53 | 0 | 0 |
| 2.05 | 0 | 0 | 0 | 0 | 0 | 5.97 | 0 | 1.11 | 0.02 | 0 |
| 2.15 | 0 | 0 | 0 | 0 | 0 | 8.69 | 0 | 0.72 | 0.40 | 0 |
| 2.25 | 0 | 0 | 0 | 0 | 0 | 4.47 | 0 | 0.26 | 1.81 | 0 |
| 2.35 | 0 | 0 | 0 | 0 | 0 | 1.15 | 0 | 0.07 | 4.03 | 0 |
| 2.45 | 0 | 0 | 0.01 | 0 | 0 | 0.19 | 0 | 0.02 | 5.00 | 0 |
| 2.55 | 0 | 0 | 0.05 | 0 | 0 | 0.03 | 0 | 0.01 | 4.07 | 0 |
| 2.65 | 0.61 | 0 | 0.28 | 0 | 0 | 0.01 | 0.01 | 0.01 | 2.86 | 0.08 |
| 2.75 | 0.76 | 0 | 0.87 | 0 | 0 | 0 | 0.03 | 0.05 | 1.72 | 0.12 |
| 2.85 | 2.01 | 0 | 2.09 | 0 | 0.03 | 0 | 0.12 | 0.09 | 1.20 | 0.31 |
| 2.95 | 3.10 | 0.04 | 3.75 | 0 | 0.38 | 0 | 0.31 | 0.22 | 0.80 | 0.41 |
| 3.05 | 4.21 | 0.11 | 4.57 | 0 | 1.55 | 0.02 | 0.60 | 0.50 | 0.71 | 1.22 |
| 3.15 | 4.50 | 0.26 | 3.83 | 0 | 4.22 | 0.02 | 0.84 | 0.96 | 0.60 | 1.34 |
| 3.25 | 6.27 | 0.64 | 2.30 | 0 | 4.60 | 0.05 | 0.98 | 1.54 | 0.64 | 1.86 |
| 3.35 | 5.90 | 1.23 | 0.98 | 0 | 5.23 | 0.11 | 1.37 | 2.16 | 0.68 | 2.25 |
| 3.45 | 6.10 | 2.50 | 0.23 | 0 | 5.02 | 0.21 | 1.48 | 2.47 | 0.81 | 2.79 |
| 3.55 | 3.61 | 2.99 | 0.09 | 0 | 3.26 | 0.37 | 1.64 | 2.66 | 0.90 | 2.49 |
| 3.65 | 3.64 | 3.65 | 0.06 | 0.01 | 1.45 | 0.56 | 1.49 | 2.33 | 0.94 | 2.82 |
| 3.75 | 2.63 | 3.94 | 0.13 | 0 | 0.46 | 0.86 | 1.43 | 1.92 | 0.92 | 2.66 |
| 3.85 | 1.68 | 3.69 | 0.13 | 0.05 | 0.13 | 1.11 | 1.09 | 1.51 | 0.88 | 3.01 |
| 3.95 | 1.09 | 3.04 | 0.23 | 0.02 | 0.03 | 1.36 | 0.81 | 1.24 | 0.81 | 2.86 |
| 4.05 | 0.17 | 1.76 | 0.34 | 0.02 | 0.06 | 1.44 | 0.68 | 1.09 | 0.89 | 2.60 |
| 4.15 | 0.41 | 1.03 | 0.52 | 0.08 | 0.11 | 1.28 | 0.53 | 0.98 | 0.76 | 2.13 |
| 4.25 | 0.32 | 0.39 | 0.66 | 0.35 | 0.22 | 1.21 | 0.24 | 0.88 | 0.81 | 1.92 |
| 4.35 | 0.08 | 0.23 | 0.79 | 0.43 | 0.50 | 1.07 | 0.22 | 0.82 | 0.85 | 1.65 |
| 4.45 | 0.07 | 0.21 | 0.90 | 0.80 | 1.00 | 0.96 | 0.14 | 0.74 | 0.82 | 1.40 |
| 4.55 | 0 | 0.31 | 0.92 | 1.09 | 1.49 | 0.96 | 0.11 | 0.74 | 0.85 | 1.35 |
| 4.65 | 0 | 0.77 | 0.87 | 1.22 | 1.82 | 0.83 | 0.14 | 0.73 | 0.91 | 1.31 |
| 4.75 | 0 | 1.04 | 0.79 | 1.53 | 1.64 | 0.80 | 0.12 | 0.73 | 0.97 | 1.06 |
| 4.85 | 0 | 0.74 | 0.66 | 1.58 | 1.47 | 0.89 | 0.10 | 0.75 | 1.04 | 0.80 |
| 4.95 | 0 | 0.54 | 0.64 | 1.41 | 1.06 | 1.04 | 0.12 | 0.77 | 1.12 | 0.78 |
| 5.05 | 0 | 0.31 | 0.67 | 1.05 | 0.65 | 1.26 | 0.13 | 0.80 | 1.14 | 0.79 |
| 5.15 | 0 | 0.16 | 0.62 | 0.85 | 0.36 | 1.48 | 0.23 | 0.83 | 1.33 | 0.60 |
| 5.25 | 0.03 | 0.21 | 0.78 | 0.48 | 0.24 | 1.51 | 0.31 | 0.81 | 1.26 | 0.64 |
| 5.35 | 0 | 0.36 | 0.81 | 0.26 | 0.24 | 1.43 | 0.43 | 0.82 | 1.41 | 0.53 |
| 5.45 | 0 | 0.45 | 1.07 | 0.14 | 0.26 | 1.22 | 0.51 | 0.81 | 1.32 | 0.71 |
| 5.55 | 0.05 | 0.72 | 1.14 | 0.09 | 0.32 | 1.04 | 0.68 | 0.84 | 1.30 | 0.65 |
| 5.65 | 0.07 | 0.88 | 1.31 | 0.06 | 0.57 | 0.97 | 0.86 | 0.88 | 1.17 | 0.74 |
| 5.75 | 0.13 | 0.94 | 1.33 | 0.02 | 0.62 | 0.91 | 0.90 | 0.94 | 1.19 | 0.91 |
| 5.85 | 0.31 | 1.16 | 1.41 | 0.05 | 0.73 | 0.88 | 1.16 | 1.04 | 1.14 | 0.85 |
| 5.95 | 0.34 | 1.10 | 1.29 | 0.06 | 0.76 | 0.81 | 1.13 | 1.09 | 1.02 | 1.06 |

At 1300 K:

| r (Å) | O–O | O–Si | O–S | O–Mn | Si–Si | Si–S | Si–Mn | S–S | S–Mn | Mn–Mn |
| --- | --- | --- | --- | --- | --- | --- | --- | --- | --- | --- |
| 1.45 | 0 | 1.00 | 0 | 0 | 0 | 0 | 0 | 0 | 0 | 0 |
| 1.55 | 0 | 19.49 | 0 | 0 | 0 | 0 | 0 | 0 | 0 | 0 |
| 1.65 | 0 | 35.91 | 0 | 0 | 0 | 0 | 0 | 0 | 0 | 0 |
| 1.75 | 0 | 10.02 | 0 | 0 | 0 | 0 | 0 | 0 | 0 | 0 |
| 1.85 | 0 | 0.96 | 0 | 0 | 0 | 0.04 | 0 | 0.07 | 0 | 0 |
| 1.95 | 0 | 0.03 | 0 | 0 | 0 | 1.19 | 0 | 0.48 | 0.01 | 0 |
| 2.05 | 0 | 0 | 0 | 0 | 0 | 5.96 | 0 | 1.05 | 0.02 | 0 |
| 2.15 | 0 | 0 | 0 | 0 | 0 | 7.87 | 0 | 0.77 | 0.42 | 0 |
| 2.25 | 0 | 0 | 0 | 0.07 | 0 | 4.58 | 0 | 0.34 | 1.80 | 0 |
| 2.35 | 0 | 0 | 0 | 0 | 0 | 1.46 | 0 | 0.12 | 3.68 | 0 |
| 2.45 | 0.12 | 0 | 0.01 | 0 | 0.08 | 0.35 | 0 | 0.03 | 4.05 | 0 |
| 2.55 | 0.11 | 0 | 0.10 | 0 | 0.17 | 0.11 | 0.03 | 0.02 | 3.79 | 0.08 |
| 2.65 | 0.21 | 0 | 0.30 | 0.03 | 0.28 | 0.04 | 0.01 | 0.03 | 2.84 | 0.03 |
| 2.75 | 1.05 | 0.03 | 0.83 | 0 | 0.43 | 0.01 | 0.10 | 0.09 | 1.94 | 0.21 |
| 2.85 | 2.04 | 0.01 | 1.96 | 0.02 | 0.65 | 0.01 | 0.21 | 0.17 | 1.37 | 0.38 |
| 2.95 | 2.82 | 0.12 | 3.37 | 0.04 | 1.08 | 0.04 | 0.24 | 0.32 | 0.98 | 0.54 |
| 3.05 | 2.96 | 0.26 | 4.06 | 0 | 2.03 | 0.05 | 0.45 | 0.62 | 0.78 | 0.99 |
| 3.15 | 4.37 | 0.65 | 3.90 | 0.04 | 3.21 | 0.09 | 0.69 | 1.14 | 0.70 | 1.38 |
| 3.25 | 3.63 | 0.94 | 2.81 | 0.09 | 3.33 | 0.14 | 0.80 | 1.55 | 0.74 | 1.51 |
| 3.35 | 4.32 | 1.41 | 1.44 | 0 | 3.76 | 0.21 | 0.87 | 1.96 | 0.69 | 1.94 |
| 3.45 | 4.01 | 2.18 | 0.80 | 0.08 | 3.61 | 0.31 | 1.09 | 2.32 | 0.77 | 2.06 |
| 3.55 | 3.49 | 2.50 | 0.51 | 0.09 | 3.09 | 0.42 | 1.21 | 2.24 | 0.78 | 2.22 |
| 3.65 | 2.82 | 3.06 | 0.27 | 0.10 | 1.97 | 0.55 | 1.03 | 2.10 | 0.87 | 2.46 |
| 3.75 | 3.44 | 3.14 | 0.33 | 0.10 | 1.12 | 0.73 | 1.11 | 1.78 | 0.77 | 2.43 |
| 3.85 | 3.22 | 2.70 | 0.39 | 0.12 | 0.75 | 0.93 | 1.07 | 1.54 | 0.81 | 2.28 |
| 3.95 | 2.32 | 2.52 | 0.32 | 0.31 | 0.44 | 1.02 | 0.97 | 1.29 | 0.79 | 2.76 |
| 4.05 | 1.72 | 1.95 | 0.41 | 0.24 | 0.41 | 1.12 | 0.86 | 1.10 | 0.78 | 2.73 |
| 4.15 | 1.09 | 1.64 | 0.47 | 0.29 | 0.49 | 1.22 | 0.62 | 0.96 | 0.82 | 2.40 |
| 4.25 | 0.40 | 1.22 | 0.50 | 0.70 | 0.58 | 1.21 | 0.59 | 0.90 | 0.79 | 2.40 |
| 4.35 | 0.34 | 0.93 | 0.53 | 0.68 | 0.74 | 1.21 | 0.48 | 0.87 | 0.81 | 2.10 |
| 4.45 | 0.22 | 0.73 | 0.65 | 0.83 | 0.85 | 1.19 | 0.41 | 0.81 | 0.86 | 1.87 |
| 4.55 | 0.17 | 0.66 | 0.58 | 0.87 | 1.14 | 1.14 | 0.36 | 0.79 | 0.88 | 1.72 |
| 4.65 | 0.10 | 0.68 | 0.67 | 1.03 | 1.24 | 1.07 | 0.32 | 0.76 | 0.92 | 1.75 |
| 4.75 | 0 | 0.87 | 0.64 | 1.11 | 1.22 | 1.02 | 0.26 | 0.76 | 0.94 | 1.61 |
| 4.85 | 0.15 | 0.83 | 0.60 | 1.20 | 1.06 | 1.01 | 0.31 | 0.77 | 0.96 | 1.31 |
| 4.95 | 0.06 | 0.86 | 0.67 | 1.12 | 1.08 | 1.10 | 0.29 | 0.81 | 1.01 | 1.30 |
| 5.05 | 0.11 | 0.79 | 0.69 | 1.04 | 0.78 | 1.25 | 0.33 | 0.81 | 1.01 | 1.24 |
| 5.15 | 0.05 | 0.56 | 0.77 | 0.90 | 0.81 | 1.35 | 0.40 | 0.80 | 1.07 | 1.04 |
| 5.25 | 0.18 | 0.50 | 0.86 | 0.63 | 0.66 | 1.35 | 0.39 | 0.80 | 1.12 | 1.11 |
| 5.35 | 0.18 | 0.48 | 0.93 | 0.68 | 0.58 | 1.32 | 0.48 | 0.84 | 1.20 | 1.04 |
| 5.45 | 0.34 | 0.50 | 1.03 | 0.47 | 0.68 | 1.20 | 0.55 | 0.86 | 1.22 | 1.08 |
| 5.55 | 0.33 | 0.70 | 1.18 | 0.44 | 0.71 | 1.06 | 0.57 | 0.90 | 1.27 | 1.02 |
| 5.65 | 0.38 | 0.62 | 1.25 | 0.46 | 0.85 | 0.91 | 0.71 | 0.93 | 1.26 | 0.92 |
| 5.75 | 0.37 | 0.82 | 1.23 | 0.38 | 0.93 | 0.85 | 0.78 | 0.98 | 1.28 | 0.85 |
| 5.85 | 0.57 | 0.86 | 1.30 | 0.44 | 0.90 | 0.77 | 0.93 | 1.07 | 1.19 | 1.07 |
| 5.95 | 1.06 | 0.84 | 1.27 | 0.42 | 0.96 | 0.79 | 0.91 | 1.09 | 1.18 | 0.86 |

At 1650 K:

| r (Å) | O–O | O–Si | O–S | O–Mn | Si–Si | Si–S | Si–Mn | S–S | S–Mn | Mn–Mn |
| --- | --- | --- | --- | --- | --- | --- | --- | --- | --- | --- |
| 1.45 | 0 | 1.70 | 0 | 0 | 0 | 0 | 0 | 0 | 0 | 0 |
| 1.55 | 0 | 23.89 | 0 | 0 | 0 | 0 | 0 | 0 | 0 | 0 |
| 1.65 | 0 | 33.19 | 0 | 0 | 0 | 0 | 0 | 0 | 0 | 0 |
| 1.75 | 0 | 14.67 | 0 | 0 | 0 | 0.01 | 0 | 0 | 0 | 0 |
| 1.85 | 0 | 2.19 | 0 | 0 | 0 | 0.20 | 0 | 0.16 | 0 | 0 |
| 1.95 | 0 | 0.26 | 0 | 0 | 0 | 2.21 | 0 | 0.55 | 0.02 | 0 |
| 2.05 | 0 | 0.03 | 0 | 0.05 | 0 | 6.46 | 0 | 1.02 | 0.14 | 0 |
| 2.15 | 0 | 0.03 | 0 | 0.04 | 0 | 7.87 | 0 | 0.86 | 0.81 | 0 |
| 2.25 | 0.16 | 0 | 0.01 | 0.08 | 0 | 4.57 | 0 | 0.38 | 2.53 | 0 |
| 2.35 | 0.45 | 0.03 | 0.01 | 0.26 | 0 | 1.92 | 0.01 | 0.12 | 3.76 | 0 |
| 2.45 | 0.54 | 0 | 0.04 | 0 | 0.16 | 0.70 | 0 | 0.04 | 3.97 | 0 |
| 2.55 | 1.00 | 0.02 | 0.16 | 0.09 | 0.43 | 0.27 | 0.06 | 0.04 | 3.58 | 0.13 |
| 2.65 | 1.51 | 0.06 | 0.56 | 0.12 | 0.62 | 0.07 | 0.14 | 0.06 | 2.57 | 0.15 |
| 2.75 | 1.18 | 0.16 | 1.17 | 0.19 | 0.83 | 0.07 | 0.32 | 0.12 | 1.87 | 0.22 |
| 2.85 | 1.23 | 0.35 | 2.34 | 0.13 | 1.36 | 0.06 | 0.62 | 0.25 | 1.31 | 0.58 |
| 2.95 | 1.99 | 0.33 | 3.60 | 0.21 | 1.89 | 0.08 | 0.94 | 0.45 | 0.99 | 0.54 |
| 3.05 | 2.82 | 0.66 | 4.10 | 0.15 | 2.90 | 0.16 | 1.07 | 0.74 | 0.86 | 0.93 |
| 3.15 | 3.14 | 0.80 | 4.16 | 0.12 | 3.12 | 0.23 | 1.14 | 1.13 | 0.78 | 1.01 |
| 3.25 | 1.78 | 1.18 | 3.08 | 0.27 | 2.79 | 0.27 | 1.23 | 1.51 | 0.72 | 1.44 |
| 3.35 | 2.26 | 1.51 | 2.07 | 0.33 | 2.19 | 0.36 | 1.28 | 1.80 | 0.71 | 1.35 |
| 3.45 | 2.35 | 1.36 | 1.19 | 0.43 | 2.38 | 0.42 | 1.48 | 1.98 | 0.68 | 1.41 |
| 3.55 | 2.54 | 1.84 | 0.80 | 0.41 | 1.63 | 0.49 | 1.23 | 2.04 | 0.69 | 1.84 |
| 3.65 | 1.73 | 2.19 | 0.59 | 0.43 | 1.44 | 0.60 | 1.41 | 1.89 | 0.72 | 1.60 |
| 3.75 | 1.69 | 2.10 | 0.44 | 0.50 | 1.15 | 0.67 | 1.39 | 1.66 | 0.69 | 1.69 |
| 3.85 | 1.94 | 2.06 | 0.45 | 0.57 | 0.75 | 0.74 | 1.37 | 1.38 | 0.68 | 1.62 |
| 3.95 | 1.74 | 1.65 | 0.37 | 0.57 | 0.60 | 0.89 | 1.09 | 1.23 | 0.74 | 1.85 |
| 4.05 | 1.80 | 1.60 | 0.37 | 0.62 | 0.66 | 0.95 | 1.17 | 1.08 | 0.79 | 1.62 |
| 4.15 | 0.86 | 1.42 | 0.42 | 0.57 | 0.57 | 1.03 | 0.97 | 0.97 | 0.82 | 1.68 |
| 4.25 | 0.73 | 1.31 | 0.51 | 0.84 | 0.60 | 1.14 | 0.90 | 0.92 | 0.82 | 1.91 |
| 4.35 | 0.65 | 1.21 | 0.48 | 0.90 | 0.59 | 1.18 | 0.73 | 0.95 | 0.85 | 1.82 |
| 4.45 | 0.91 | 1.02 | 0.51 | 0.95 | 0.68 | 1.26 | 0.68 | 0.86 | 0.87 | 1.65 |
| 4.55 | 0.87 | 1.15 | 0.54 | 1.15 | 0.66 | 1.18 | 0.72 | 0.86 | 0.89 | 1.56 |
| 4.65 | 0.91 | 0.96 | 0.60 | 0.99 | 0.64 | 1.19 | 0.65 | 0.85 | 0.97 | 1.43 |
| 4.75 | 0.69 | 0.89 | 0.59 | 1.06 | 0.66 | 1.16 | 0.59 | 0.83 | 0.96 | 1.39 |
| 4.85 | 0.70 | 0.94 | 0.62 | 0.97 | 0.75 | 1.14 | 0.57 | 0.80 | 1.02 | 1.05 |
| 4.95 | 0.40 | 0.85 | 0.77 | 1.03 | 0.66 | 1.11 | 0.56 | 0.84 | 1.08 | 1.04 |
| 5.05 | 0.61 | 0.73 | 0.84 | 1.00 | 0.58 | 1.14 | 0.61 | 0.82 | 1.06 | 1.12 |
| 5.15 | 0.71 | 0.58 | 0.87 | 1.09 | 0.70 | 1.18 | 0.61 | 0.80 | 1.07 | 0.78 |
| 5.25 | 0.92 | 0.53 | 0.93 | 0.98 | 0.76 | 1.15 | 0.63 | 0.80 | 1.10 | 0.84 |
| 5.35 | 0.54 | 0.54 | 1.04 | 0.88 | 0.81 | 1.10 | 0.66 | 0.90 | 1.07 | 0.87 |
| 5.45 | 0.75 | 0.52 | 1.05 | 1.00 | 0.83 | 1.02 | 0.72 | 0.89 | 1.19 | 0.67 |
| 5.55 | 0.82 | 0.60 | 1.16 | 0.73 | 0.87 | 1.00 | 0.78 | 0.93 | 1.14 | 0.74 |
| 5.65 | 1.10 | 0.56 | 1.16 | 0.68 | 0.95 | 0.94 | 0.82 | 0.98 | 1.14 | 0.92 |
| 5.75 | 0.77 | 0.65 | 1.12 | 0.72 | 1.06 | 0.89 | 0.81 | 1.00 | 1.20 | 0.81 |
| 5.85 | 0.89 | 0.67 | 1.14 | 0.71 | 1.05 | 0.89 | 0.97 | 1.06 | 1.12 | 1.01 |
| 5.95 | 0.93 | 0.75 | 1.24 | 0.72 | 1.11 | 0.90 | 0.95 | 1.03 | 1.06 | 0.84 |

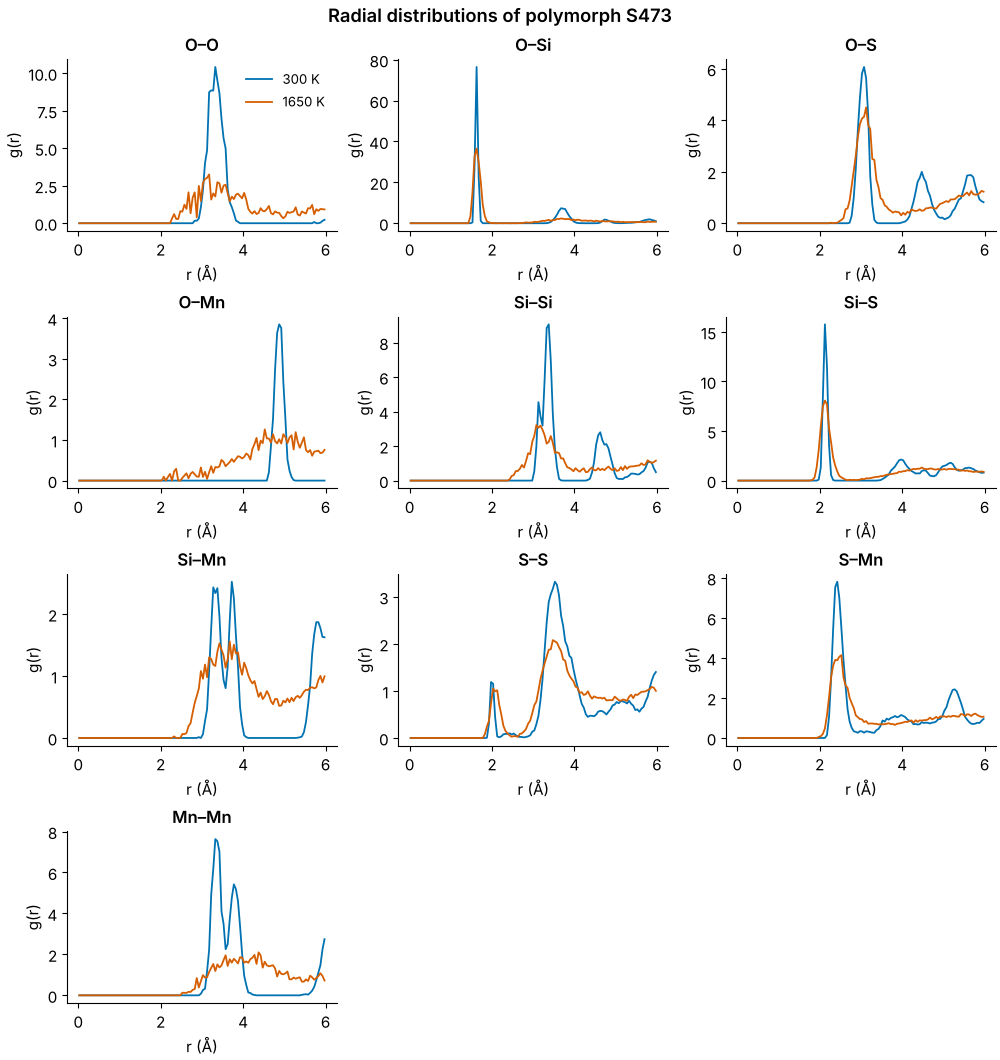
The radial distribution of each pair of elements in polymorph S473, at 300 and 1650 K.

The number of neighbours is the integral of 4πr²ρ g(r) out to the minimum after the first peak, on the finer steps. A peak under 0.8 doesn't count, and a pair is left out unless g(r), smoothed, then falls to under 1 and under 0.6 of the peak within the range gathered.

| T (K) | Pair | Peak (Å) | Height | Minimum (Å) | Of the second round the first | Of the first round the second |
| --- | --- | --- | --- | --- | --- | --- |
| 300 | O–O | 3.33 | 10.4 | 4.05 | 2.00 | 2.00 |
| 650 | O–O | 3.38 | 8.8 | 4.30 | 2.00 | 2.00 |
| 975 | O–O | 3.23 | 6.8 | 4.60 | 2.00 | 2.00 |
| 1300 | O–O | 3.38 | 4.3 | 4.75 | 2.00 | 2.00 |
| 300 | O–Si | 1.62 | 76.5 | 1.90 | 2.00 | 0.67 |
| 650 | O–Si | 1.62 | 54.6 | 2.00 | 2.00 | 0.67 |
| 975 | O–Si | 1.62 | 44.4 | 2.00 | 2.00 | 0.67 |
| 1300 | O–Si | 1.62 | 41.3 | 2.10 | 2.00 | 0.67 |
| 1650 | O–Si | 1.62 | 36.6 | 2.50 | 2.00 | 0.67 |
| 300 | O–S | 3.08 | 6.1 | 3.55 | 6.00 | 0.67 |
| 650 | O–S | 3.08 | 5.3 | 3.70 | 6.00 | 0.67 |
| 975 | O–S | 3.08 | 4.6 | 3.65 | 6.03 | 0.67 |
| 1300 | O–S | 3.12 | 4.2 | 3.70 | 6.51 | 0.72 |
| 1650 | O–S | 3.12 | 4.5 | 4.00 | 7.32 | 0.81 |
| 300 | O–Mn | 4.88 | 3.8 | 5.40 | 2.00 | 1.00 |
| 650 | O–Mn | 4.88 | 2.8 | 5.70 | 2.00 | 1.00 |
| 975 | O–Mn | 4.88 | 1.6 | 5.80 | 2.01 | 1.00 |
| 1300 | O–Mn | 4.83 | 1.2 | 5.80 | 2.42 | 1.21 |
| 300 | Si–Si | 3.38 | 9.1 | 3.85 | 3.33 | 3.33 |
| 650 | Si–Si | 3.38 | 6.7 | 4.00 | 3.33 | 3.33 |
| 975 | Si–Si | 3.38 | 5.6 | 4.00 | 3.33 | 3.33 |
| 1300 | Si–Si | 3.33 | 3.9 | 4.05 | 3.26 | 3.26 |
| 1650 | Si–Si | 3.08 | 3.2 | 4.30 | 2.83 | 2.83 |
| 300 | Si–S | 2.12 | 15.8 | 2.50 | 3.33 | 1.11 |
| 650 | Si–S | 2.12 | 11.6 | 2.65 | 3.33 | 1.11 |
| 975 | Si–S | 2.12 | 9.2 | 2.85 | 3.33 | 1.11 |
| 1300 | Si–S | 2.12 | 8.4 | 2.80 | 3.34 | 1.11 |
| 1650 | Si–S | 2.12 | 8.1 | 2.80 | 3.31 | 1.10 |
| 650 | Si–Mn | 3.33 | 2.2 | 4.45 | 1.33 | 2.00 |
| 975 | Si–Mn | 3.53 | 1.7 | 4.90 | 1.44 | 2.16 |
| 1300 | Si–Mn | 3.53 | 1.3 | 4.80 | 1.44 | 2.17 |
| 1650 | Si–Mn | 3.43 | 1.5 | 4.95 | 2.05 | 3.08 |
| 300 | S–S | 3.53 | 3.3 | 4.45 | 11.35 | 11.35 |
| 650 | S–S | 3.48 | 3.1 | 4.50 | 11.38 | 11.38 |
| 975 | S–S | 2.08 | 1.2 | 2.60 | 0.40 | 0.40 |
| 1300 | S–S | 2.08 | 1.1 | 2.55 | 0.42 | 0.42 |
| 1650 | S–S | 2.02 | 1.0 | 2.55 | 0.40 | 0.40 |
| 300 | S–Mn | 2.43 | 7.8 | 3.30 | 1.22 | 5.48 |
| 650 | S–Mn | 2.43 | 7.1 | 3.20 | 1.20 | 5.39 |
| 975 | S–Mn | 2.43 | 5.1 | 3.20 | 1.14 | 5.13 |
| 1300 | S–Mn | 2.38 | 4.2 | 3.35 | 1.18 | 5.33 |
| 1650 | S–Mn | 2.53 | 4.1 | 3.50 | 1.14 | 5.15 |
| 650 | Mn–Mn | 3.38 | 6.0 | 4.60 | 4.00 | 4.00 |
| 975 | Mn–Mn | 3.83 | 3.0 | 5.35 | 4.93 | 4.93 |
| 1300 | Mn–Mn | 4.03 | 2.9 | 5.75 | 6.44 | 6.44 |
| 1650 | Mn–Mn | 3.58 | 2.0 | 5.50 | 4.02 | 4.02 |

### Vibrational spectra

Each element's spectrum is the power of the Fourier transform of its velocities, in overlapping windows of 4 ps, with the frequencies corrected for the time step. For comparison the 675 harmonic modes of the same box were found at 0 K by finite displacements, up to 33.5 THz, and none is imaginary beyond 0.3i THz. The difference between the two is from expansion and anharmonic motion.

The spectrum of O in 1/THz, smoothed by a Gaussian of σ = 0.45 THz, up to 37.9 THz and without the empty rows:

| THz | Harmonic | 300 K | 650 K | 975 K | 1300 K | 1650 K |
| --- | --- | --- | --- | --- | --- | --- |
| 0.38 | 0.005 | 0.005 | 0.004 | 0.007 | 0.006 | 0.011 |
| 1.12 | 0.012 | 0.015 | 0.014 | 0.020 | 0.017 | 0.025 |
| 1.88 | 0.028 | 0.030 | 0.027 | 0.032 | 0.028 | 0.033 |
| 2.62 | 0.052 | 0.049 | 0.042 | 0.048 | 0.040 | 0.038 |
| 3.38 | 0.051 | 0.051 | 0.057 | 0.060 | 0.052 | 0.040 |
| 4.12 | 0.064 | 0.053 | 0.060 | 0.055 | 0.053 | 0.040 |
| 4.88 | 0.037 | 0.033 | 0.038 | 0.039 | 0.042 | 0.038 |
| 5.62 | 0.033 | 0.036 | 0.037 | 0.035 | 0.037 | 0.038 |
| 6.38 | 0.042 | 0.043 | 0.041 | 0.040 | 0.039 | 0.039 |
| 7.12 | 0.066 | 0.066 | 0.057 | 0.059 | 0.046 | 0.043 |
| 7.88 | 0.070 | 0.086 | 0.073 | 0.072 | 0.069 | 0.066 |
| 8.62 | 0.082 | 0.098 | 0.093 | 0.092 | 0.102 | 0.107 |
| 9.38 | 0.135 | 0.140 | 0.116 | 0.131 | 0.124 | 0.118 |
| 10.12 | 0.077 | 0.099 | 0.091 | 0.094 | 0.088 | 0.090 |
| 10.88 | 0.071 | 0.069 | 0.071 | 0.064 | 0.059 | 0.064 |
| 11.62 | 0.038 | 0.042 | 0.045 | 0.035 | 0.046 | 0.046 |
| 12.38 | 0.031 | 0.029 | 0.027 | 0.020 | 0.031 | 0.031 |
| 13.12 | 0.012 | 0.011 | 0.010 | 0.010 | 0.016 | 0.018 |
| 13.88 | 0.002 | 0.003 | 0.004 | 0.006 | 0.010 | 0.013 |
| 14.62 | 0.001 | 0.002 | 0.003 | 0.006 | 0.008 | 0.010 |
| 15.38 | 0.001 | 0.002 | 0.004 | 0.006 | 0.009 | 0.009 |
| 16.12 | 0.003 | 0.005 | 0.007 | 0.007 | 0.008 | 0.008 |
| 16.88 | 0.006 | 0.007 | 0.007 | 0.007 | 0.006 | 0.008 |
| 17.62 | 0.006 | 0.006 | 0.006 | 0.006 | 0.006 | 0.008 |
| 18.38 | 0.004 | 0.005 | 0.006 | 0.006 | 0.006 | 0.008 |
| 19.12 | 0.004 | 0.006 | 0.009 | 0.007 | 0.008 | 0.009 |
| 19.88 | 0.013 | 0.013 | 0.016 | 0.010 | 0.012 | 0.010 |
| 20.62 | 0.020 | 0.013 | 0.015 | 0.008 | 0.012 | 0.010 |
| 21.38 | 0.007 | 0.006 | 0.006 | 0.004 | 0.007 | 0.008 |
| 22.12 | 0.001 | 0.001 | 0.002 | 0.002 | 0.004 | 0.006 |
| 22.88 | 0.000 | 0.001 | 0.001 | 0.002 | 0.003 | 0.005 |
| 23.62 | 0.000 | 0.001 | 0.001 | 0.001 | 0.003 | 0.005 |
| 24.38 | 0.000 | 0.000 | 0.001 | 0.001 | 0.003 | 0.006 |
| 25.12 | 0.000 | 0.000 | 0.001 | 0.002 | 0.004 | 0.009 |
| 25.88 | 0.000 | 0.000 | 0.001 | 0.002 | 0.005 | 0.011 |
| 26.62 | 0.000 | 0.001 | 0.002 | 0.003 | 0.008 | 0.014 |
| 27.38 | 0.000 | 0.001 | 0.002 | 0.005 | 0.015 | 0.019 |
| 28.12 | 0.000 | 0.001 | 0.003 | 0.007 | 0.026 | 0.031 |
| 28.88 | 0.000 | 0.001 | 0.005 | 0.013 | 0.037 | 0.042 |
| 29.62 | 0.000 | 0.003 | 0.017 | 0.026 | 0.043 | 0.046 |
| 30.38 | 0.001 | 0.015 | 0.067 | 0.052 | 0.050 | 0.041 |
| 31.12 | 0.041 | 0.069 | 0.104 | 0.066 | 0.051 | 0.034 |
| 31.88 | 0.141 | 0.100 | 0.073 | 0.064 | 0.036 | 0.022 |
| 32.62 | 0.111 | 0.068 | 0.038 | 0.044 | 0.022 | 0.012 |
| 33.38 | 0.052 | 0.036 | 0.011 | 0.024 | 0.012 | 0.007 |
| 34.12 | 0.009 | 0.006 | 0.004 | 0.010 | 0.005 | 0.005 |
| 34.88 | 0.000 | 0.002 | 0.002 | 0.004 | 0.003 | 0.003 |
| 35.62 | 0.000 | 0.001 | 0.001 | 0.002 | 0.002 | 0.002 |
| 36.38 | 0.000 | 0.001 | 0.001 | 0.002 | 0.002 | 0.002 |
| 37.12 | 0.000 | 0.000 | 0.001 | 0.001 | 0.001 | 0.001 |
| 37.88 | 0.000 | 0.000 | 0.000 | 0.001 | 0.001 | 0.001 |

The spectrum of Si in 1/THz, smoothed by a Gaussian of σ = 0.45 THz, up to 37.9 THz and without the empty rows:

| THz | Harmonic | 300 K | 650 K | 975 K | 1300 K | 1650 K |
| --- | --- | --- | --- | --- | --- | --- |
| 0.38 | 0.007 | 0.007 | 0.005 | 0.009 | 0.009 | 0.017 |
| 1.12 | 0.015 | 0.020 | 0.019 | 0.023 | 0.024 | 0.032 |
| 1.88 | 0.033 | 0.036 | 0.035 | 0.033 | 0.033 | 0.036 |
| 2.62 | 0.034 | 0.036 | 0.035 | 0.036 | 0.037 | 0.038 |
| 3.38 | 0.046 | 0.048 | 0.048 | 0.046 | 0.046 | 0.041 |
| 4.12 | 0.058 | 0.052 | 0.051 | 0.052 | 0.051 | 0.047 |
| 4.88 | 0.042 | 0.041 | 0.045 | 0.045 | 0.051 | 0.055 |
| 5.62 | 0.043 | 0.045 | 0.047 | 0.045 | 0.056 | 0.058 |
| 6.38 | 0.052 | 0.052 | 0.057 | 0.055 | 0.058 | 0.055 |
| 7.12 | 0.059 | 0.057 | 0.056 | 0.053 | 0.049 | 0.047 |
| 7.88 | 0.039 | 0.041 | 0.035 | 0.034 | 0.035 | 0.037 |
| 8.62 | 0.021 | 0.026 | 0.024 | 0.023 | 0.027 | 0.032 |
| 9.38 | 0.022 | 0.022 | 0.019 | 0.020 | 0.023 | 0.027 |
| 10.12 | 0.009 | 0.012 | 0.012 | 0.016 | 0.020 | 0.026 |
| 10.88 | 0.007 | 0.008 | 0.010 | 0.019 | 0.024 | 0.030 |
| 11.62 | 0.007 | 0.011 | 0.016 | 0.028 | 0.035 | 0.036 |
| 12.38 | 0.015 | 0.024 | 0.033 | 0.044 | 0.047 | 0.042 |
| 13.12 | 0.030 | 0.032 | 0.041 | 0.058 | 0.056 | 0.050 |
| 13.88 | 0.043 | 0.051 | 0.061 | 0.071 | 0.066 | 0.061 |
| 14.62 | 0.073 | 0.091 | 0.095 | 0.087 | 0.082 | 0.068 |
| 15.38 | 0.110 | 0.112 | 0.111 | 0.100 | 0.094 | 0.076 |
| 16.12 | 0.136 | 0.127 | 0.125 | 0.094 | 0.087 | 0.078 |
| 16.88 | 0.137 | 0.118 | 0.100 | 0.080 | 0.071 | 0.074 |
| 17.62 | 0.084 | 0.072 | 0.056 | 0.058 | 0.054 | 0.059 |
| 18.38 | 0.036 | 0.033 | 0.030 | 0.039 | 0.036 | 0.040 |
| 19.12 | 0.017 | 0.024 | 0.028 | 0.034 | 0.031 | 0.032 |
| 19.88 | 0.040 | 0.040 | 0.041 | 0.041 | 0.033 | 0.029 |
| 20.62 | 0.060 | 0.041 | 0.038 | 0.030 | 0.026 | 0.023 |
| 21.38 | 0.024 | 0.017 | 0.014 | 0.010 | 0.012 | 0.015 |
| 22.12 | 0.002 | 0.003 | 0.003 | 0.004 | 0.006 | 0.009 |
| 22.88 | 0.000 | 0.001 | 0.001 | 0.002 | 0.004 | 0.006 |
| 23.62 | 0.000 | 0.001 | 0.001 | 0.002 | 0.003 | 0.004 |
| 24.38 | 0.000 | 0.000 | 0.001 | 0.002 | 0.003 | 0.003 |
| 25.12 | 0.000 | 0.000 | 0.001 | 0.002 | 0.002 | 0.003 |
| 25.88 | 0.000 | 0.000 | 0.001 | 0.002 | 0.002 | 0.003 |
| 26.62 | 0.000 | 0.000 | 0.001 | 0.002 | 0.002 | 0.003 |
| 27.38 | 0.000 | 0.000 | 0.001 | 0.002 | 0.003 | 0.003 |
| 28.12 | 0.000 | 0.000 | 0.001 | 0.002 | 0.004 | 0.004 |
| 28.88 | 0.000 | 0.000 | 0.001 | 0.002 | 0.004 | 0.005 |
| 29.62 | 0.000 | 0.001 | 0.002 | 0.003 | 0.005 | 0.005 |
| 30.38 | 0.000 | 0.001 | 0.006 | 0.005 | 0.005 | 0.005 |
| 31.12 | 0.003 | 0.006 | 0.009 | 0.006 | 0.005 | 0.004 |
| 31.88 | 0.011 | 0.009 | 0.007 | 0.006 | 0.004 | 0.003 |
| 32.62 | 0.009 | 0.006 | 0.004 | 0.004 | 0.002 | 0.002 |
| 33.38 | 0.005 | 0.004 | 0.001 | 0.002 | 0.001 | 0.001 |
| 34.12 | 0.001 | 0.001 | 0.001 | 0.001 | 0.001 | 0.001 |
| 34.88 | 0.000 | 0.000 | 0.000 | 0.001 | 0.001 | 0.001 |
| 35.62 | 0.000 | 0.000 | 0.000 | 0.000 | 0.000 | 0.001 |

The spectrum of S in 1/THz, smoothed by a Gaussian of σ = 0.45 THz, up to 37.9 THz and without the empty rows:

| THz | Harmonic | 300 K | 650 K | 975 K | 1300 K | 1650 K |
| --- | --- | --- | --- | --- | --- | --- |
| 0.38 | 0.009 | 0.010 | 0.009 | 0.018 | 0.025 | 0.042 |
| 1.12 | 0.023 | 0.030 | 0.034 | 0.048 | 0.058 | 0.081 |
| 1.88 | 0.051 | 0.059 | 0.064 | 0.077 | 0.084 | 0.097 |
| 2.62 | 0.082 | 0.087 | 0.089 | 0.093 | 0.099 | 0.101 |
| 3.38 | 0.108 | 0.104 | 0.106 | 0.099 | 0.106 | 0.098 |
| 4.12 | 0.114 | 0.099 | 0.100 | 0.095 | 0.098 | 0.092 |
| 4.88 | 0.080 | 0.078 | 0.085 | 0.081 | 0.086 | 0.087 |
| 5.62 | 0.075 | 0.090 | 0.094 | 0.080 | 0.084 | 0.079 |
| 6.38 | 0.099 | 0.107 | 0.107 | 0.086 | 0.080 | 0.072 |
| 7.12 | 0.106 | 0.109 | 0.100 | 0.083 | 0.072 | 0.066 |
| 7.88 | 0.092 | 0.096 | 0.081 | 0.074 | 0.063 | 0.058 |
| 8.62 | 0.070 | 0.064 | 0.063 | 0.060 | 0.055 | 0.051 |
| 9.38 | 0.058 | 0.052 | 0.048 | 0.051 | 0.048 | 0.045 |
| 10.12 | 0.035 | 0.039 | 0.037 | 0.045 | 0.043 | 0.042 |
| 10.88 | 0.045 | 0.040 | 0.046 | 0.051 | 0.044 | 0.042 |
| 11.62 | 0.044 | 0.041 | 0.042 | 0.048 | 0.044 | 0.041 |
| 12.38 | 0.033 | 0.035 | 0.036 | 0.043 | 0.043 | 0.039 |
| 13.12 | 0.027 | 0.024 | 0.024 | 0.040 | 0.041 | 0.036 |
| 13.88 | 0.015 | 0.017 | 0.019 | 0.040 | 0.039 | 0.035 |
| 14.62 | 0.019 | 0.022 | 0.026 | 0.032 | 0.031 | 0.029 |
| 15.38 | 0.032 | 0.032 | 0.036 | 0.025 | 0.024 | 0.022 |
| 16.12 | 0.052 | 0.044 | 0.041 | 0.020 | 0.019 | 0.018 |
| 16.88 | 0.035 | 0.031 | 0.023 | 0.015 | 0.014 | 0.015 |
| 17.62 | 0.014 | 0.012 | 0.010 | 0.010 | 0.009 | 0.011 |
| 18.38 | 0.005 | 0.005 | 0.004 | 0.005 | 0.005 | 0.006 |
| 19.12 | 0.002 | 0.002 | 0.002 | 0.003 | 0.003 | 0.004 |
| 19.88 | 0.001 | 0.001 | 0.002 | 0.002 | 0.002 | 0.003 |
| 20.62 | 0.001 | 0.001 | 0.001 | 0.001 | 0.001 | 0.002 |
| 21.38 | 0.001 | 0.001 | 0.001 | 0.001 | 0.001 | 0.002 |
| 22.12 | 0.000 | 0.000 | 0.000 | 0.001 | 0.001 | 0.001 |
| 22.88 | 0.000 | 0.000 | 0.000 | 0.000 | 0.001 | 0.001 |
| 23.62 | 0.000 | 0.000 | 0.000 | 0.000 | 0.001 | 0.001 |
| 24.38 | 0.000 | 0.000 | 0.000 | 0.000 | 0.001 | 0.001 |
| 25.12 | 0.000 | 0.000 | 0.000 | 0.000 | 0.001 | 0.001 |
| 25.88 | 0.000 | 0.000 | 0.000 | 0.000 | 0.001 | 0.001 |
| 26.62 | 0.000 | 0.000 | 0.000 | 0.000 | 0.001 | 0.001 |
| 27.38 | 0.000 | 0.000 | 0.000 | 0.000 | 0.000 | 0.001 |

The spectrum of Mn in 1/THz, smoothed by a Gaussian of σ = 0.45 THz, up to 37.9 THz and without the empty rows:

| THz | Harmonic | 300 K | 650 K | 975 K | 1300 K | 1650 K |
| --- | --- | --- | --- | --- | --- | --- |
| 0.38 | 0.016 | 0.016 | 0.018 | 0.052 | 0.085 | 0.110 |
| 1.12 | 0.052 | 0.059 | 0.079 | 0.132 | 0.171 | 0.193 |
| 1.88 | 0.105 | 0.122 | 0.148 | 0.183 | 0.204 | 0.208 |
| 2.62 | 0.154 | 0.175 | 0.187 | 0.206 | 0.189 | 0.171 |
| 3.38 | 0.178 | 0.207 | 0.197 | 0.168 | 0.143 | 0.127 |
| 4.12 | 0.163 | 0.145 | 0.138 | 0.105 | 0.101 | 0.091 |
| 4.88 | 0.081 | 0.071 | 0.067 | 0.071 | 0.072 | 0.068 |
| 5.62 | 0.033 | 0.048 | 0.048 | 0.060 | 0.060 | 0.056 |
| 6.38 | 0.029 | 0.054 | 0.057 | 0.060 | 0.054 | 0.048 |
| 7.12 | 0.066 | 0.074 | 0.070 | 0.062 | 0.050 | 0.043 |
| 7.88 | 0.113 | 0.093 | 0.080 | 0.059 | 0.047 | 0.043 |
| 8.62 | 0.109 | 0.071 | 0.073 | 0.049 | 0.041 | 0.039 |
| 9.38 | 0.081 | 0.062 | 0.057 | 0.040 | 0.033 | 0.032 |
| 10.12 | 0.074 | 0.070 | 0.050 | 0.028 | 0.022 | 0.023 |
| 10.88 | 0.059 | 0.040 | 0.027 | 0.017 | 0.013 | 0.016 |
| 11.62 | 0.010 | 0.010 | 0.011 | 0.009 | 0.009 | 0.010 |
| 12.38 | 0.001 | 0.004 | 0.006 | 0.006 | 0.006 | 0.007 |
| 13.12 | 0.000 | 0.002 | 0.004 | 0.004 | 0.004 | 0.005 |
| 13.88 | 0.000 | 0.002 | 0.003 | 0.003 | 0.003 | 0.004 |
| 14.62 | 0.000 | 0.002 | 0.003 | 0.003 | 0.003 | 0.003 |
| 15.38 | 0.001 | 0.002 | 0.002 | 0.002 | 0.002 | 0.003 |
| 16.12 | 0.001 | 0.001 | 0.002 | 0.002 | 0.002 | 0.002 |
| 16.88 | 0.000 | 0.001 | 0.001 | 0.001 | 0.001 | 0.002 |
| 17.62 | 0.000 | 0.001 | 0.001 | 0.001 | 0.001 | 0.001 |
| 18.38 | 0.000 | 0.000 | 0.001 | 0.001 | 0.001 | 0.001 |
| 19.12 | 0.000 | 0.000 | 0.000 | 0.000 | 0.000 | 0.001 |
| 19.88 | 0.000 | 0.000 | 0.000 | 0.000 | 0.000 | 0.001 |

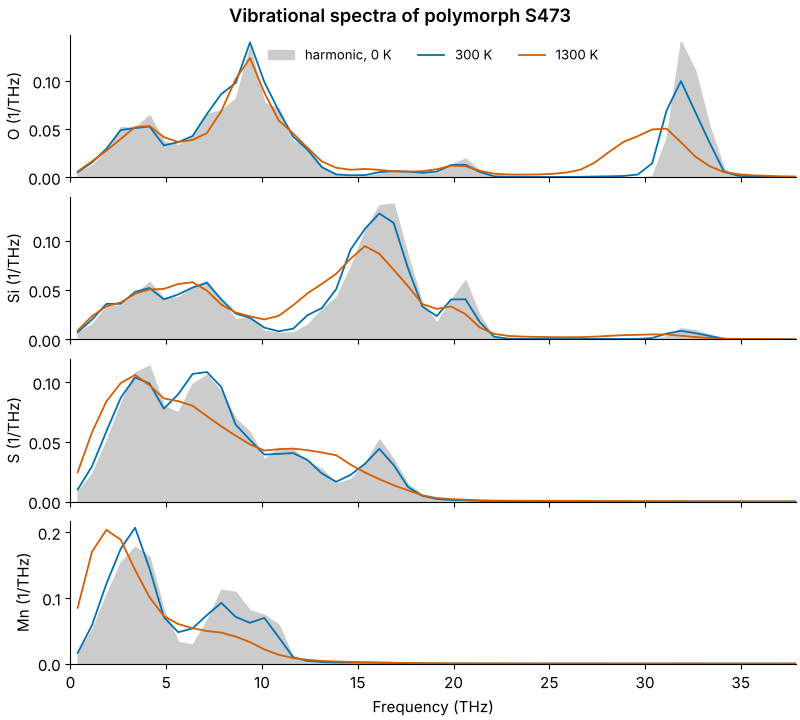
Each element's vibrational spectrum in polymorph S473, from its velocities at 300 and 1300 K, over the harmonic spectrum of the same box at 0 K (grey). Each curve has an area of 1.

Each element's mean frequency is the first moment of its spectrum before smoothing, from 0.2 THz to a quarter above the highest harmonic mode. Broad tails count in it, so it can rise while the peaks fall. The table has it in THz, with the error from the scatter between parts of the run, and its change from the harmonic one.

| Element | Harmonic | 300 K | 650 K | 975 K | 1300 K | 1650 K |
| --- | --- | --- | --- | --- | --- | --- |
| O | 14.69 | 13.79 ± 0.23 (−6.2%) | 14.32 ± 0.51 (−2.6%) | 14.00 ± 0.16 (−4.7%) | 14.07 ± 0.41 (−4.3%) | 13.86 ± 0.36 (−5.7%) |
| Si | 12.87 | 12.58 ± 0.07 (−2.2%) | 12.56 ± 0.14 (−2.4%) | 12.40 ± 0.09 (−3.6%) | 12.16 ± 0.08 (−5.5%) | 12.00 ± 0.10 (−6.7%) |
| S | 7.68 | 7.53 ± 0.07 (−1.9%) | 7.48 ± 0.07 (−2.7%) | 7.43 ± 0.06 (−3.3%) | 7.20 ± 0.04 (−6.2%) | 6.96 ± 0.05 (−9.4%) |
| Mn | 5.50 | 5.21 ± 0.05 (−5.2%) | 4.97 ± 0.03 (−9.6%) | 4.33 ± 0.07 (−21.3%) | 3.96 ± 0.07 (−27.9%) | 3.89 ± 0.07 (−29.3%) |

In the heating the potential warned, for 38% of the configurations, that its answers are less reliable.

In the runs beside the melt the potential warned, for 74% of the configurations, that its answers are less reliable.

In the runs at fixed temperatures the potential warned, for 53% of the configurations, that its answers are less reliable.

## Field gradients and hyperfine fields at the nuclei of Mn2Si3S9O, polymorph S473

A nucleus with a spin above 1/2 isn't spherical, so its energy depends on its direction in the gradient of the electric field at its site. That gradient is a traceless tensor, zero at a cubic site, and comes mostly from the atom's own p and d electrons close to the nucleus. It is therefore a sensitive mark of how a site is bonded. Its principal values are ordered so that |Vxx| ≤ |Vyy| ≤ |Vzz|, and it is described by Vzz and the asymmetry η = |Vxx − Vyy|/|Vzz|. The sign of Vzz means little where η is near 1.

VASP finds the tensor from the all-electron density that the PAW method rebuilds inside each atom. The structures are held as they were relaxed in r²SCAN+rVV10, and the dispersion term, which hardly touches the density, is left out here. Each run is made in r²SCAN+U and again in LAK, a meta-GGA of another design, and the difference is the error bar. Each functional has its own zero of total energy, so the two energies can't be compared. The bar shows how far a value hangs on the functional, and leaves out the error of the structure, vibrations and spin–orbit coupling. Like atoms' values are averaged. A gradient under 0.005×10²¹ V/m² is within the numerical noise, and gets no η or coupling.

The coupling C_Q = eQVzz/h sets the levels of H = h C_Q [3Iz² − I(I + 1) + η(Ix² − Iy²)]/(4I(2I − 1)), whose transitions in no magnetic field are the lines of quadrupole resonance. Nuclear constants, which are inputs: ¹⁷O, spin 5/2, Q = -25.6 mb; ³³S, spin 3/2, Q = -69.4 mb; ⁵⁵Mn, spin 5/2, Q = 330 mb. The usual NMR nuclei of Si have no quadrupole moment, so their gradients split no NMR line.

In a magnet, the spin density at and around a nucleus gives it a field. The contact part has a share from the valence electrons and one from the core, which their exchange polarises. VASP estimates the core's share afterwards, and in PBE whatever the valence's functional. The field at an ion with a large moment also hangs strongly on how exchange is treated, so it is far less sure than the change between two meta-GGAs says. The core here is only what the PAW file freezes, so a semicore s shell that the file treats as valence counts in the valence share. The two shares have opposite signs at an ion with a large moment. The dipolar part, from the spin density round the nucleus, is a traceless tensor, of which the principal value of largest size is given. The orbital part is left out.

Polymorph S473 has the space group Cm and 15 atoms in its cell.

Spins in S473 are parallel (ferromagnetic), the lowest order found in this cell; in Mn2SiS4 are parallel (ferromagnetic), as relaxed, which need not be the lowest order. U − J is 1.8 eV on Mn (set by HSE06's moment), in r²SCAN and LAK alike. The orbitals' filling isn't controlled, so a shell that can be filled in several ways need not be in the lowest, or in the same one in every run.

For reference, Mn2SiS4, SiS2, S and SiO2 are relaxed in the same way and put through the same calculation. They made up the lowest mixture of competing phases at 0 K in the learned potential of the structure search. DFT may favour another mixture, so a sample that split could hold other phases, with other spectra.

### Mn2Si3S9O, polymorph S473

Within 0.02 Å its space group is Cm, and its cell of 15 atoms has these vectors in Å, which fix x, y and z: a₁ = (0.0000, 3.3567, 0.0000); a₂ = (-0.6792, 0.0000, 6.3335); a₃ = (14.6289, -1.6783, -0.1309). Each atom's number in VASP's tables for this cell (a supercell has its own), its site and its fractional coordinates are:

```
  1 O1    0.74970 0.64146 0.49940
  2 Si1   0.90462 0.98258 0.80923
  3 Si2   0.70622 0.77959 0.41245
  4 Si3   0.80509 0.63348 0.61017
  5 S1    0.32460 0.45610 0.64919
  6 S2    0.42922 0.17814 0.85845
  7 S3    0.83155 0.95743 0.66309
  8 S4    0.03047 0.03900 0.06093
  9 S5    0.93457 0.69676 0.86914
 10 S6    0.64818 0.54621 0.29636
 11 S7    0.54069 0.52595 0.08139
 12 S8    0.20964 0.99128 0.41928
 13 S9    0.09794 0.00894 0.19588
 14 Mn1   0.49325 0.81197 0.98650
 15 Mn2   0.09417 0.62582 0.18833
```

| Site | Atoms in the cell | Neighbours (within 1.2 times either atom's nearest, as they are or scaled by covalent radii, with no atom but hydrogen between; a cation among anions lists only those) |
| --- | --- | --- |
| O1 | 1 | 2 Si at 1.63 Å |
| Si1 | 1 | 4 S at 2.11–2.16 Å |
| Si2 | 1 | 1 O at 1.63 Å; 3 S at 2.12–2.15 Å |
| Si3 | 1 | 1 O at 1.63 Å; 3 S at 2.12–2.14 Å |
| S1 | 1 | 2 Si at 2.14 Å |
| S2 | 1 | 2 Si at 2.16 Å |
| S3 | 1 | 2 Si at 2.12–2.13 Å |
| S4 | 1 | 1 S at 2.01 Å; 2 Mn at 2.39 Å |
| S5 | 1 | 1 Si at 2.11 Å; 2 Mn at 2.45 Å |
| S6 | 1 | 1 Si at 2.12 Å; 2 Mn at 2.40 Å |
| S7 | 1 | 3 Mn at 2.33–2.41 Å |
| S8 | 1 | 2 Si at 2.15 Å |
| S9 | 1 | 1 S at 2.01 Å; 1 Mn at 2.43 Å |
| Mn1 | 1 | 5 S at 2.39–2.45 Å |
| Mn2 | 1 | 5 S at 2.33–2.43 Å |

The main run is in r²SCAN+U, on a 7×4×2 mesh of k-points. Its settings, its last cycles and its gradients are:

```
ENCUT = 600
LASPH = True
EDIFF = 3e-06
ISMEAR = 0
SIGMA = 0.03
ISPIN = 2
LDAU = True
LDAUL = -1 -1 -1 2
LDAUU = 0.0 0.0 0.0 1.8
METAGGA = R2SCAN
LEFG = True
LHYPERFINE = True
NGYROMAG = 1 1 1 1

       N       E                     dE             d eps       ncg     rms          rms(c)
DAV:  17    -0.149188015338E+03    0.90276E-06   -0.14308E-04 14248   0.144E-01    0.239E-02
DAV:  18    -0.149188008622E+03    0.67163E-05   -0.59926E-05 14632   0.892E-02    0.145E-02
DAV:  19    -0.149188007441E+03    0.11802E-05   -0.11847E-05  9288   0.719E-02
   1 F= -.14918801E+03 E0= -.14918728E+03  d E =-.145622E-02  mag=     8.2855

Electric field gradients (V/A^2)
---------------------------------------------------------------------
 ion       V_xx      V_yy      V_zz      V_xy      V_xz      V_yz
---------------------------------------------------------------------
   1      83.147   -50.951   -32.196    -0.002   -41.963    -0.000
   2      -6.172     9.139    -2.967     0.000     9.588     0.000
   3      -9.154     8.015     1.139    -0.000    -2.498     0.000
   4      -2.903     2.126     0.777    -0.002     4.034    -0.000
   5    -103.572   121.375   -17.803     0.000   -64.035     0.000
   6     -96.896   109.322   -12.425    -0.000    59.965    -0.000
   7      86.828  -143.639    56.811    -0.000    43.536    -0.000
   8     153.996   -54.131   -99.865    -0.000     2.719     0.000
   9      36.556   -68.892    32.337     0.000   -64.594    -0.000
  10      47.571   -42.565    -5.006     0.000    64.666     0.000
  11      10.770    49.412   -60.182    -0.000    25.980    -0.000
  12    -134.906   116.400    18.507    -0.000     4.512    -0.000
  13     207.495   -86.989  -120.506     0.000   -42.284     0.000
  14      -4.186     2.154     2.031     0.000    -7.812    -0.000
  15       3.498    -5.543     2.045     0.001    -1.526     0.000
```

For an error bar it is repeated in LAK+U, on a 7×4×2 mesh of k-points. Its settings, its last cycles and its gradients are:

```
ENCUT = 600
LASPH = True
EDIFF = 3e-06
ISMEAR = 0
SIGMA = 0.03
ISPIN = 2
LDAU = True
LDAUL = -1 -1 -1 2
LDAUU = 0.0 0.0 0.0 1.8
METAGGA = LAK
LEFG = True
LHYPERFINE = True
NGYROMAG = 1 1 1 1

       N       E                     dE             d eps       ncg     rms          rms(c)
DAV:  20    -0.500162249474E+02    0.51308E-05   -0.22831E-05 11920   0.331E-02    0.990E-03
DAV:  21    -0.500162170280E+02    0.79194E-05   -0.29908E-06  7320   0.504E-02    0.465E-03
DAV:  22    -0.500162153822E+02    0.16458E-05   -0.37526E-06  7516   0.371E-02
   1 F= -.50016215E+02 E0= -.50015469E+02  d E =-.149202E-02  mag=     8.2857

Electric field gradients (V/A^2)
---------------------------------------------------------------------
 ion       V_xx      V_yy      V_zz      V_xy      V_xz      V_yz
---------------------------------------------------------------------
   1      84.582   -52.163   -32.419    -0.002   -42.616    -0.000
   2      -6.397     9.081    -2.684    -0.000     9.402     0.000
   3      -9.087     7.603     1.484    -0.000    -2.788     0.000
   4      -2.346     1.700     0.646    -0.001     4.491    -0.000
   5    -105.773   123.795   -18.022     0.000   -64.759    -0.000
   6    -102.176   113.167   -10.991    -0.000    62.476    -0.000
   7      90.405  -149.695    59.291    -0.000    45.305    -0.000
   8     158.020   -55.306  -102.714    -0.000     3.021    -0.000
   9      34.292   -72.264    37.972     0.000   -68.472    -0.000
  10      48.921   -46.398    -2.523     0.000    67.794     0.000
  11      13.178    48.561   -61.739    -0.000    26.919    -0.000
  12    -139.722   119.284    20.438     0.000     4.939    -0.000
  13     209.445   -89.314  -120.131     0.000   -42.911     0.000
  14      -4.228     2.352     1.876     0.000    -7.694    -0.000
  15       5.328    -4.426    -0.901     0.002    -0.633     0.000
```

In r²SCAN, every nucleus was given a gyromagnetic ratio of 1 MHz/T, so a coupling in MHz, times half of the cell's moment of 8.286 μB, is a field in tesla.

```
Fermi contact (isotropic) hyperfine coupling parameter (MHz)
 -------------------------------------------------------------
  ion      A_pw      A_1PS     A_1AE     A_1c      A_tot
 -------------------------------------------------------------
   1      -0.004    -0.004    -0.029     0.003    -0.029
   2      -0.002    -0.002     0.562     0.003     0.562
   3      -0.002    -0.002     0.491     0.004     0.491
   4      -0.000    -0.000     0.025     0.000     0.025
   5      -0.000    -0.000     0.045     0.000     0.045
   6      -0.009    -0.008     0.346    -0.015     0.346
   7      -0.000    -0.000    -0.022    -0.001    -0.022
   8       0.045     0.045     1.419     0.131     1.420
   9       0.003     0.003     1.143     0.024     1.144
  10       0.018     0.018     1.028     0.058     1.028
  11       0.041     0.040     1.347     0.116     1.347
  12      -0.003    -0.003     0.093    -0.005     0.093
  13       0.010     0.010     0.652     0.033     0.653
  14      12.958    12.958    18.459   -21.500    18.459
  15      12.389    12.388    17.884   -20.584    17.885

Dipolar hyperfine coupling parameters (MHz)
 ---------------------------------------------------------------------
  ion      A_xx      A_yy      A_zz      A_xy      A_xz      A_yz
 ---------------------------------------------------------------------
   1       0.051    -0.020    -0.030     0.000    -0.000     0.000
   2       0.041    -0.029    -0.012    -0.000    -0.060     0.000
   3       0.089    -0.040    -0.049     0.000     0.060     0.000
   4       0.050    -0.025    -0.025     0.000     0.010     0.000
   5       0.050    -0.026    -0.024     0.000     0.010     0.000
   6       0.055    -0.122     0.067     0.000    -0.221    -0.000
   7       0.055    -0.024    -0.030     0.000    -0.005    -0.000
   8       0.679    -0.332    -0.347    -0.000    -0.266    -0.000
   9      -0.344     0.318     0.027    -0.000    -0.091     0.000
  10      -0.207     0.040     0.167    -0.000     0.244    -0.000
  11      -0.105    -0.818     0.923     0.000    -0.756     0.000
  12       0.059    -0.051    -0.007     0.000     0.055     0.000
  13       0.305    -0.232    -0.072    -0.000    -0.223     0.000
  14       0.042    -0.416     0.374     0.000    -0.664     0.000
  15      -0.675    -0.661     1.336     0.000    -0.275     0.000
```

In LAK, every nucleus was given a gyromagnetic ratio of 1 MHz/T, so a coupling in MHz, times half of the cell's moment of 8.286 μB, is a field in tesla.

```
Fermi contact (isotropic) hyperfine coupling parameter (MHz)
 -------------------------------------------------------------
  ion      A_pw      A_1PS     A_1AE     A_1c      A_tot
 -------------------------------------------------------------
   1      -0.005    -0.005    -0.032     0.004    -0.032
   2      -0.002    -0.002     0.523     0.005     0.523
   3      -0.002    -0.002     0.490     0.006     0.490
   4      -0.000    -0.000     0.021     0.000     0.021
   5      -0.000    -0.000     0.053     0.000     0.052
   6      -0.008    -0.008     0.368    -0.015     0.367
   7       0.000     0.000    -0.016    -0.000    -0.016
   8       0.048     0.046     0.789     0.126     0.791
   9       0.004     0.003     1.023     0.021     1.024
  10       0.019     0.018     0.777     0.055     0.779
  11       0.043     0.041     0.843     0.109     0.845
  12      -0.002    -0.002     0.102    -0.004     0.102
  13       0.009     0.009     0.538     0.030     0.539
  14      13.161    13.153    20.220   -21.717    20.229
  15      12.583    12.574    19.596   -20.795    19.605

Dipolar hyperfine coupling parameters (MHz)
 ---------------------------------------------------------------------
  ion      A_xx      A_yy      A_zz      A_xy      A_xz      A_yz
 ---------------------------------------------------------------------
   1       0.051    -0.020    -0.031     0.000    -0.001     0.000
   2       0.042    -0.028    -0.014    -0.000    -0.059    -0.000
   3       0.090    -0.039    -0.051     0.000     0.060     0.000
   4       0.050    -0.025    -0.025     0.000     0.010     0.000
   5       0.051    -0.027    -0.024     0.000     0.011     0.000
   6       0.063    -0.122     0.059     0.000    -0.212    -0.000
   7       0.052    -0.024    -0.028    -0.000    -0.002    -0.000
   8       0.657    -0.320    -0.337    -0.000    -0.246    -0.000
   9      -0.291     0.301    -0.010    -0.000    -0.073     0.000
  10      -0.192     0.058     0.134     0.000     0.230    -0.000
  11      -0.094    -0.793     0.888     0.000    -0.770     0.000
  12       0.055    -0.046    -0.009     0.000     0.050     0.000
  13       0.272    -0.262    -0.010    -0.000    -0.213     0.000
  14       0.048    -0.408     0.360     0.000    -0.658     0.000
  15      -0.683    -0.664     1.347     0.000    -0.273     0.000
```

At Mn1, atom 14 of the table, the tensor's principal values are 2.15, 7.33 and -9.49 V/Å². As 1 V/Å² is 10²⁰ V/m², Vzz = -0.949×10²¹ V/m², and η = |0.215 − (0.733)|/0.949 = 0.55. Its coupling is C_Q = eQVzz/h = 0.02418 × (330) × (-0.949) = -7.569 MHz.

| Site | Atoms | Vzz (10²¹ V/m²) | η |
| --- | --- | --- | --- |
| O1 | 1 | +9.680 ± 0.166 | 0.05 ± 0.01 |
| Si1 | 1 | -1.429 ± 0.017 | 0.28 ± 0.01 |
| Si2 | 1 | -0.973 ± 0.005 | 0.65 ± 0.09 |
| Si3 | 1 | -0.550 ± 0.009 | 0.23 ± 0.16 |
| S1 | 1 | -13.776 ± 0.236 | 0.76 ± <0.01 |
| S2 | 1 | -12.801 ± 0.592 | 0.71 ± 0.02 |
| S3 | 1 | -14.364 ± 0.606 | 0.64 ± <0.01 |
| S4 | 1 | +15.403 ± 0.403 | 0.30 ± <0.01 |
| S5 | 1 | +9.907 ± 0.555 | 0.39 ± 0.01 |
| S6 | 1 | +9.109 ± 0.462 | 0.07 ± 0.03 |
| S7 | 1 | -6.868 ± 0.173 | 0.44 ± 0.06 |
| S8 | 1 | -13.504 ± 0.484 | 0.72 ± 0.02 |
| S9 | 1 | +21.286 ± 0.208 | 0.18 ± 0.01 |
| Mn1 | 1 | -0.949 ± 0.003 | 0.55 ± 0.04 |
| Mn2 | 1 | -0.554 ± 1.093 | 0.61 ± 0.03 |

| Site | Nucleus | C_Q (MHz) | Lines with no applied or hyperfine field (MHz) |
| --- | --- | --- | --- |
| O1 | ¹⁷O | -5.99 ± 0.10 | 0.90, 1.80 |
| S1 | ³³S | +23.12 ± 0.40 | 12.63 |
| S2 | ³³S | +21.48 ± 0.99 | 11.60 |
| S3 | ³³S | +24.10 ± 1.02 | 12.85 |
| S4 | ³³S | -25.85 ± 0.68 | 13.11 |
| S5 | ³³S | -16.63 ± 0.93 | 8.52 |
| S6 | ³³S | -15.29 ± 0.78 | 7.65 |
| S7 | ³³S | +11.52 ± 0.29 | 5.94 |
| S8 | ³³S | +22.66 ± 0.81 | 12.28 |
| S9 | ³³S | -35.7 ± 0.3 | 18.0 |
| Mn1 | ⁵⁵Mn | -7.57 ± 0.03 | 1.46, 2.16 |
| Mn2 | ⁵⁵Mn | -4.42 ± 8.73 | 0.89, 1.25 |

A contact field is the valence coupling A_tot and the core's A_1c together. The table's values are r²SCAN's, but for its last column. At Mn1 the field is (18.459 + (-21.500)) × 4.143 = -12.60 T. A negative field opposes the cell's net magnetic moment. Moments are those inside a sphere round each atom.

| Site | Moment (μB) | Valence part (T) | Core part (T) | Contact field (T) | Largest dipolar part (T) | Contact field in LAK (T) |
| --- | --- | --- | --- | --- | --- | --- |
| O1 | -0.001 | -0.12 | +0.01 | -0.11 ± 0.01 | +0.21 | -0.12 |
| Si1 | +0.004 | +2.33 | +0.01 | +2.34 ± 0.15 | +0.33 | +2.19 |
| Si2 | +0.003 | +2.03 | +0.02 | +2.05 ± <0.01 | +0.46 | +2.05 |
| Si3 | +0.000 | +0.10 | +0.00 | +0.10 ± 0.02 | +0.21 | +0.09 |
| S1 | +0.001 | +0.19 | +0.00 | +0.19 ± 0.03 | +0.21 | +0.22 |
| S2 | +0.018 | +1.43 | -0.06 | +1.37 ± 0.09 | +1.17 | +1.46 |
| S3 | +0.000 | -0.09 | +0.00 | -0.10 ± 0.03 | +0.23 | -0.07 |
| S4 | -0.091 | +5.88 | +0.54 | +6.43 ± 2.63 | +3.08 | +3.80 |
| S5 | -0.005 | +4.74 | +0.10 | +4.84 ± 0.51 | -1.51 | +4.33 |
| S6 | -0.037 | +4.26 | +0.24 | +4.50 ± 1.04 | -1.36 | +3.46 |
| S7 | -0.087 | +5.58 | +0.48 | +6.06 ± 2.11 | +5.48 | +3.95 |
| S8 | +0.006 | +0.39 | -0.02 | +0.36 ± 0.04 | +0.37 | +0.41 |
| S9 | -0.019 | +2.71 | +0.14 | +2.84 ± 0.48 | +1.69 | +2.36 |
| Mn1 | +4.017 | +76.47 | -89.07 | -12.60 ± 6.43 | +3.70 | -6.16 |
| Mn2 | +3.823 | +74.09 | -85.27 | -11.18 ± 6.25 | +5.69 | -4.93 |

### Mn2SiS4, a competing phase

Within 0.02 Å its space group is Pnma, and its cell of 28 atoms has these vectors in Å, which fix x, y and z: a₁ = (0.0000, 0.0000, -5.9063); a₂ = (0.0000, -7.4166, 0.0000); a₃ = (-12.6132, 0.0000, 0.0000). Each atom's number in VASP's tables for this cell (a supercell has its own), its site and its fractional coordinates are:

```
  1 Si1   0.09322 0.75000 0.58999
  2 Si1   0.90678 0.25000 0.41001
  3 Si1   0.40678 0.75000 0.08999
  4 Si1   0.59322 0.25000 0.91001
  5 S1    0.75409 0.47655 0.33294
  6 S1    0.25409 0.52345 0.16706
  7 S1    0.24591 0.97655 0.66706
  8 S1    0.74591 0.02345 0.83294
  9 S1    0.25409 0.97655 0.16706
 10 S1    0.24591 0.52345 0.66706
 11 S1    0.75409 0.02345 0.33294
 12 S1    0.74591 0.47655 0.83294
 13 S2    0.23718 0.25000 0.90766
 14 S2    0.73718 0.75000 0.59234
 15 S2    0.76282 0.75000 0.09234
 16 S2    0.26282 0.25000 0.40766
 17 S3    0.73742 0.25000 0.06599
 18 S3    0.23742 0.75000 0.43401
 19 S3    0.26258 0.75000 0.93401
 20 S3    0.76257 0.25000 0.56599
 21 Mn1   0.48966 0.25000 0.23093
 22 Mn1   0.98966 0.75000 0.26907
 23 Mn1   0.51034 0.75000 0.76907
 24 Mn1   0.01034 0.25000 0.73093
 25 Mn2   0.00000 0.50000 0.00000
 26 Mn2   0.50000 0.50000 0.50000
 27 Mn2   0.00000 0.00000 0.00000
 28 Mn2   0.50000 0.00000 0.50000
```

| Site | Atoms in the cell | Neighbours (within 1.2 times either atom's nearest, as they are or scaled by covalent radii, with no atom but hydrogen between; a cation among anions lists only those) |
| --- | --- | --- |
| Si1 | 4 | 4 S at 2.10–2.14 Å |
| S1 | 8 | 1 Si at 2.14 Å; 3 Mn at 2.59–2.63 Å |
| S2 | 4 | 1 Si at 2.10 Å; 3 Mn at 2.60 Å |
| S3 | 4 | 1 Si at 2.14 Å; 3 Mn at 2.54–2.56 Å |
| Mn1 | 4 | 6 S at 2.54–2.63 Å |
| Mn2 | 4 | 6 S at 2.56–2.60 Å |

The main run is in r²SCAN+U, on a 4×3×2 mesh of k-points. Its settings, its last cycles and its gradients are:

```
ENCUT = 600
LASPH = True
EDIFF = 5.6e-06
ISMEAR = 0
SIGMA = 0.03
ISPIN = 2
LDAU = True
LDAUL = -1 -1 2
LDAUU = 0.0 0.0 1.8
METAGGA = R2SCAN
LEFG = True
LHYPERFINE = True
NGYROMAG = 1 1 1

       N       E                     dE             d eps       ncg     rms          rms(c)
DAV:  19    -0.317157748002E+03   -0.41898E-04   -0.74525E-06  6952   0.414E-02    0.426E-03
DAV:  20    -0.317157759999E+03   -0.11997E-04   -0.60792E-06  6576   0.360E-02    0.265E-03
DAV:  21    -0.317157755939E+03    0.40601E-05   -0.37080E-06  6432   0.347E-02
   1 F= -.31715776E+03 E0= -.31715776E+03  d E =-.152881E-16  mag=    40.0004

Electric field gradients (V/A^2)
---------------------------------------------------------------------
 ion       V_xx      V_yy      V_zz      V_xy      V_xz      V_yz
---------------------------------------------------------------------
   1       6.008     3.288    -9.297     0.000    -0.614     0.000
   2       6.008     3.288    -9.297     0.000    -0.614    -0.000
   3       6.008     3.288    -9.297     0.000     0.614    -0.000
   4       6.008     3.288    -9.297    -0.000     0.614    -0.000
   5     -30.592    38.473    -7.880   -50.464    29.241   -45.487
   6     -30.592    38.473    -7.880   -50.464   -29.241    45.487
   7     -30.592    38.473    -7.880    50.464    29.241    45.487
   8     -30.592    38.473    -7.880    50.464   -29.241   -45.487
   9     -30.592    38.473    -7.880    50.464   -29.241   -45.487
  10     -30.592    38.473    -7.880   -50.464    29.241   -45.487
  11     -30.592    38.473    -7.880    50.464    29.241    45.487
  12     -30.592    38.473    -7.880   -50.464   -29.241    45.487
  13     -43.945   -64.012   107.958     0.000     1.463    -0.000
  14     -43.945   -64.012   107.958    -0.000    -1.463     0.000
  15     -43.945   -64.012   107.958    -0.000     1.463    -0.000
  16     -43.945   -64.012   107.958     0.000    -1.463    -0.000
  17      66.677   -66.374    -0.303    -0.000    49.728    -0.000
  18      66.677   -66.374    -0.303    -0.000   -49.728    -0.000
  19      66.677   -66.374    -0.303    -0.000    49.728    -0.000
  20      66.677   -66.374    -0.303    -0.000   -49.728    -0.000
  21      -2.581    -6.775     9.356     0.000     6.592    -0.000
  22      -2.581    -6.775     9.356    -0.000    -6.592     0.000
  23      -2.581    -6.775     9.356    -0.000     6.592    -0.000
  24      -2.581    -6.775     9.356    -0.000    -6.592     0.000
  25       0.439     4.020    -4.459     2.020     0.369   -12.185
  26       0.439     4.020    -4.459     2.020    -0.369    12.185
  27       0.439     4.020    -4.459    -2.020     0.369    12.185
  28       0.439     4.020    -4.459    -2.020    -0.369   -12.185
```

For an error bar it is repeated in LAK+U, on a 4×3×2 mesh of k-points. Its settings, its last cycles and its gradients are:

```
ENCUT = 600
LASPH = True
EDIFF = 5.6e-06
ISMEAR = 0
SIGMA = 0.03
ISPIN = 2
LDAU = True
LDAUL = -1 -1 2
LDAUU = 0.0 0.0 1.8
METAGGA = LAK
LEFG = True
LHYPERFINE = True
NGYROMAG = 1 1 1

       N       E                     dE             d eps       ncg     rms          rms(c)
DAV:  19    -0.808371000709E+02   -0.16401E-03   -0.23241E-05  7720   0.539E-02    0.874E-03
DAV:  20    -0.808372180850E+02   -0.11801E-03   -0.58564E-06  6624   0.372E-02    0.406E-03
DAV:  21    -0.808372224674E+02   -0.43824E-05   -0.50610E-06  6480   0.386E-02
   1 F= -.80837222E+02 E0= -.80837222E+02  d E =-.129690E-68  mag=    40.0002

Electric field gradients (V/A^2)
---------------------------------------------------------------------
 ion       V_xx      V_yy      V_zz      V_xy      V_xz      V_yz
---------------------------------------------------------------------
   1       6.236     3.421    -9.657    -0.000    -0.692     0.000
   2       6.236     3.421    -9.657     0.000    -0.692     0.000
   3       6.236     3.421    -9.657     0.000     0.692    -0.000
   4       6.236     3.421    -9.657    -0.000     0.692    -0.000
   5     -31.072    41.412   -10.340   -53.646    30.943   -49.443
   6     -31.072    41.412   -10.340   -53.646   -30.943    49.443
   7     -31.072    41.412   -10.340    53.646    30.943    49.443
   8     -31.072    41.412   -10.340    53.646   -30.943   -49.443
   9     -31.072    41.412   -10.340    53.646   -30.943   -49.443
  10     -31.072    41.412   -10.340   -53.646    30.943   -49.443
  11     -31.072    41.412   -10.340    53.646    30.943    49.443
  12     -31.072    41.412   -10.340   -53.646   -30.943    49.443
  13     -46.849   -66.679   113.529    -0.000     1.539     0.000
  14     -46.849   -66.679   113.529    -0.000    -1.539    -0.000
  15     -46.849   -66.679   113.529    -0.000     1.539     0.000
  16     -46.849   -66.679   113.529    -0.000    -1.539    -0.000
  17      71.696   -68.979    -2.717     0.000    53.704    -0.000
  18      71.696   -68.979    -2.717     0.000   -53.704     0.000
  19      71.696   -68.979    -2.717    -0.000    53.704    -0.000
  20      71.696   -68.979    -2.717    -0.000   -53.704     0.000
  21      -2.588    -6.477     9.065     0.000     6.482     0.000
  22      -2.588    -6.477     9.065    -0.000    -6.482     0.000
  23      -2.588    -6.477     9.065    -0.000     6.482    -0.000
  24      -2.588    -6.477     9.065    -0.000    -6.482     0.000
  25       0.404     4.357    -4.761     2.563     0.283   -12.690
  26       0.404     4.357    -4.761     2.563    -0.283    12.690
  27       0.404     4.357    -4.761    -2.563     0.283    12.690
  28       0.404     4.357    -4.761    -2.563    -0.283   -12.690
```

In r²SCAN, every nucleus was given a gyromagnetic ratio of 1 MHz/T, so a coupling in MHz, times half of the cell's moment of 40.000 μB, is a field in tesla.

```
Fermi contact (isotropic) hyperfine coupling parameter (MHz)
 -------------------------------------------------------------
  ion      A_pw      A_1PS     A_1AE     A_1c      A_tot
 -------------------------------------------------------------
   1      -0.001    -0.001     0.267     0.001     0.266
   2      -0.001    -0.001     0.267     0.001     0.266
   3      -0.001    -0.001     0.267     0.001     0.266
   4      -0.001    -0.001     0.267     0.001     0.266
   5      -0.004    -0.005     0.661    -0.001     0.662
   6      -0.004    -0.005     0.661    -0.001     0.662
   7      -0.004    -0.005     0.661    -0.001     0.662
   8      -0.004    -0.005     0.661    -0.001     0.662
   9      -0.004    -0.005     0.661    -0.001     0.662
  10      -0.004    -0.005     0.661    -0.001     0.662
  11      -0.004    -0.005     0.661    -0.001     0.662
  12      -0.004    -0.005     0.661    -0.001     0.662
  13      -0.004    -0.004     0.749     0.002     0.749
  14      -0.004    -0.004     0.749     0.002     0.749
  15      -0.004    -0.004     0.749     0.002     0.749
  16      -0.004    -0.004     0.749     0.002     0.749
  17      -0.004    -0.004     0.658    -0.001     0.658
  18      -0.004    -0.004     0.658    -0.001     0.658
  19      -0.004    -0.004     0.658    -0.001     0.658
  20      -0.004    -0.004     0.658    -0.001     0.658
  21       2.892     2.892     3.706    -4.792     3.706
  22       2.892     2.892     3.706    -4.792     3.706
  23       2.892     2.892     3.706    -4.792     3.706
  24       2.892     2.892     3.706    -4.792     3.706
  25       2.880     2.880     3.661    -4.772     3.661
  26       2.880     2.880     3.661    -4.772     3.661
  27       2.880     2.880     3.661    -4.772     3.661
  28       2.880     2.880     3.661    -4.772     3.661

Dipolar hyperfine coupling parameters (MHz)
 ---------------------------------------------------------------------
  ion      A_xx      A_yy      A_zz      A_xy      A_xz      A_yz
 ---------------------------------------------------------------------
   1      -0.010    -0.010     0.020     0.000    -0.001    -0.000
   2      -0.010    -0.010     0.020     0.000    -0.001    -0.000
   3      -0.010    -0.010     0.020     0.000     0.001    -0.000
   4      -0.010    -0.010     0.020     0.000     0.001     0.000
   5       0.016    -0.017     0.001     0.022    -0.020     0.034
   6       0.016    -0.017     0.001     0.022     0.020    -0.034
   7       0.016    -0.017     0.001    -0.022    -0.020    -0.034
   8       0.016    -0.017     0.001    -0.022     0.020     0.034
   9       0.016    -0.017     0.001    -0.022     0.020     0.034
  10       0.016    -0.017     0.001     0.022    -0.020     0.034
  11       0.016    -0.017     0.001    -0.022    -0.020    -0.034
  12       0.016    -0.017     0.001     0.022     0.020    -0.034
  13       0.016     0.025    -0.041    -0.000    -0.004     0.000
  14       0.016     0.025    -0.041    -0.000     0.004    -0.000
  15       0.016     0.025    -0.041     0.000    -0.004     0.000
  16       0.016     0.025    -0.041    -0.000     0.004    -0.000
  17      -0.029     0.032    -0.004     0.000    -0.038    -0.000
  18      -0.029     0.032    -0.004     0.000     0.038     0.000
  19      -0.029     0.032    -0.004     0.000    -0.038    -0.000
  20      -0.029     0.032    -0.004     0.000     0.038     0.000
  21       0.008     0.010    -0.018     0.000    -0.005     0.000
  22       0.008     0.010    -0.018     0.000     0.005     0.000
  23       0.008     0.010    -0.018     0.000    -0.005     0.000
  24       0.008     0.010    -0.018     0.000     0.005    -0.000
  25       0.005     0.001    -0.006    -0.004    -0.002     0.006
  26       0.005     0.001    -0.006    -0.004     0.002    -0.006
  27       0.005     0.001    -0.006     0.004    -0.002    -0.006
  28       0.005     0.001    -0.006     0.004     0.002     0.006
```

In LAK, every nucleus was given a gyromagnetic ratio of 1 MHz/T, so a coupling in MHz, times half of the cell's moment of 40.000 μB, is a field in tesla.

```
Fermi contact (isotropic) hyperfine coupling parameter (MHz)
 -------------------------------------------------------------
  ion      A_pw      A_1PS     A_1AE     A_1c      A_tot
 -------------------------------------------------------------
   1      -0.001    -0.001     0.246     0.002     0.246
   2      -0.001    -0.001     0.246     0.002     0.246
   3      -0.001    -0.001     0.246     0.002     0.246
   4      -0.001    -0.001     0.246     0.002     0.246
   5      -0.005    -0.005     0.690    -0.003     0.690
   6      -0.005    -0.005     0.690    -0.003     0.690
   7      -0.005    -0.005     0.690    -0.003     0.690
   8      -0.005    -0.005     0.690    -0.003     0.690
   9      -0.005    -0.005     0.690    -0.003     0.690
  10      -0.005    -0.005     0.690    -0.003     0.690
  11      -0.005    -0.005     0.690    -0.003     0.690
  12      -0.005    -0.005     0.690    -0.003     0.690
  13      -0.005    -0.005     0.765     0.000     0.765
  14      -0.005    -0.005     0.765     0.000     0.765
  15      -0.005    -0.005     0.765     0.000     0.765
  16      -0.005    -0.005     0.765     0.000     0.765
  17      -0.005    -0.005     0.681    -0.003     0.681
  18      -0.005    -0.005     0.681    -0.003     0.681
  19      -0.005    -0.005     0.681    -0.003     0.681
  20      -0.005    -0.005     0.681    -0.003     0.681
  21       2.918     2.917     4.005    -4.813     4.006
  22       2.918     2.917     4.005    -4.813     4.006
  23       2.918     2.917     4.005    -4.813     4.006
  24       2.918     2.917     4.005    -4.813     4.006
  25       2.909     2.907     4.006    -4.795     4.007
  26       2.909     2.907     4.006    -4.795     4.007
  27       2.909     2.907     4.006    -4.795     4.007
  28       2.909     2.907     4.006    -4.795     4.007

Dipolar hyperfine coupling parameters (MHz)
 ---------------------------------------------------------------------
  ion      A_xx      A_yy      A_zz      A_xy      A_xz      A_yz
 ---------------------------------------------------------------------
   1      -0.010    -0.010     0.020     0.000    -0.001     0.000
   2      -0.010    -0.010     0.020    -0.000    -0.001     0.000
   3      -0.010    -0.010     0.020     0.000     0.001    -0.000
   4      -0.010    -0.010     0.020    -0.000     0.001    -0.000
   5       0.015    -0.018     0.003     0.027    -0.023     0.041
   6       0.015    -0.018     0.003     0.027     0.023    -0.041
   7       0.015    -0.018     0.003    -0.027    -0.023    -0.041
   8       0.015    -0.018     0.003    -0.027     0.023     0.041
   9       0.015    -0.018     0.003    -0.027     0.023     0.041
  10       0.015    -0.018     0.003     0.027    -0.023     0.041
  11       0.015    -0.018     0.003    -0.027    -0.023    -0.041
  12       0.015    -0.018     0.003     0.027     0.023    -0.041
  13       0.022     0.026    -0.048    -0.000    -0.004     0.000
  14       0.022     0.026    -0.048    -0.000     0.004    -0.000
  15       0.022     0.026    -0.048    -0.000    -0.004    -0.000
  16       0.022     0.026    -0.048     0.000     0.004     0.000
  17      -0.034     0.032     0.002     0.000    -0.046     0.000
  18      -0.034     0.032     0.002     0.000     0.046     0.000
  19      -0.034     0.032     0.002     0.000    -0.046    -0.000
  20      -0.034     0.032     0.002     0.000     0.046    -0.000
  21       0.008     0.014    -0.022     0.000    -0.007     0.000
  22       0.008     0.014    -0.022     0.000     0.007    -0.000
  23       0.008     0.014    -0.022     0.000    -0.007     0.000
  24       0.008     0.014    -0.022     0.000     0.007    -0.000
  25       0.003     0.001    -0.004    -0.001    -0.002     0.010
  26       0.003     0.001    -0.004    -0.001     0.002    -0.010
  27       0.003     0.001    -0.004     0.001    -0.002    -0.010
  28       0.003     0.001    -0.004     0.001     0.002     0.010
```

At Mn2, atom 25 of the table, the tensor's principal values are 0.43, 12.85 and -13.28 V/Å². As 1 V/Å² is 10²⁰ V/m², Vzz = -1.328×10²¹ V/m², and η = |0.043 − (1.285)|/1.328 = 0.94. Its coupling is C_Q = eQVzz/h = 0.02418 × (330) × (-1.328) = -10.596 MHz.

| Site | Atoms | Vzz (10²¹ V/m²) | η |
| --- | --- | --- | --- |
| Si1 | 4 | -0.932 ± 0.037 | 0.29 ± <0.01 |
| S1 | 8 | +9.370 ± 0.678 | 0.24 ± 0.04 |
| S2 | 4 | +10.797 ± 0.557 | 0.19 ± 0.01 |
| S3 | 4 | +9.314 ± 0.668 | 0.43 ± 0.04 |
| Mn1 | 4 | +1.228 ± 0.033 | 0.10 ± 0.02 |
| Mn2 | 4 | -1.328 ± 0.061 | 0.94 ± 0.02 |

| Site | Nucleus | C_Q (MHz) | Lines with no applied or hyperfine field (MHz) |
| --- | --- | --- | --- |
| S1 | ³³S | -15.72 ± 1.14 | 7.94 |
| S2 | ³³S | -18.12 ± 0.93 | 9.11 |
| S3 | ³³S | -15.63 ± 1.12 | 8.05 |
| Mn1 | ⁵⁵Mn | +9.80 ± 0.26 | 1.49, 2.93 |
| Mn2 | ⁵⁵Mn | -10.60 ± 0.49 | 2.69, 2.83 |

A contact field is the valence coupling A_tot and the core's A_1c together. The table's values are r²SCAN's, but for its last column. At Mn1 the field is (3.706 + (-4.792)) × 20.000 = -21.72 T. A negative field opposes the cell's net magnetic moment. Moments are those inside a sphere round each atom.

| Site | Moment (μB) | Valence part (T) | Core part (T) | Contact field (T) | Largest dipolar part (T) | Contact field in LAK (T) |
| --- | --- | --- | --- | --- | --- | --- |
| Si1 | +0.025 | +5.32 | +0.02 | +5.34 ± 0.38 | +0.40 | +4.96 |
| S1 | +0.058 | +13.24 | -0.02 | +13.22 ± 0.52 | -1.11 | +13.74 |
| S2 | +0.053 | +14.98 | +0.04 | +15.02 ± 0.28 | -0.83 | +15.30 |
| S3 | +0.057 | +13.16 | -0.02 | +13.14 ± 0.42 | -1.13 | +13.56 |
| Mn1 | +4.470 | +74.12 | -95.84 | -21.72 ± 5.58 | -0.38 | -16.14 |
| Mn2 | +4.449 | +73.22 | -95.44 | -22.22 ± 6.46 | -0.19 | -15.76 |

### SiS2, a competing phase

Within 0.02 Å its space group is P21/c, and its cell of 12 atoms has these vectors in Å, which fix x, y and z: a₁ = (-1.4122, 0.0000, 5.6612); a₂ = (6.1742, 0.0000, 0.0276); a₃ = (0.0000, 7.8369, 0.0000). Each atom's number in VASP's tables for this cell (a supercell has its own), its site and its fractional coordinates are:

```
  1 Si1   0.61724 0.62208 0.36484
  2 Si1   0.88276 0.37792 0.86484
  3 Si1   0.38276 0.37792 0.63516
  4 Si1   0.11724 0.62208 0.13516
  5 S1    0.51262 0.72932 0.60576
  6 S1    0.98738 0.27068 0.10576
  7 S1    0.48738 0.27068 0.39424
  8 S1    0.01262 0.72932 0.89424
  9 S2    0.49074 0.75136 0.14160
 10 S2    0.00926 0.24864 0.64160
 11 S2    0.50926 0.24864 0.85840
 12 S2    0.99074 0.75136 0.35840
```

| Site | Atoms in the cell | Neighbours (within 1.2 times either atom's nearest, as they are or scaled by covalent radii, with no atom but hydrogen between; a cation among anions lists only those) |
| --- | --- | --- |
| Si1 | 4 | 4 S at 2.13–2.14 Å |
| S1 | 4 | 2 Si at 2.13 Å |
| S2 | 4 | 2 Si at 2.13–2.14 Å |

The main run is in r²SCAN, on a 4×4×3 mesh of k-points. Its settings, its last cycles and its gradients are:

```
ENCUT = 600
LASPH = True
EDIFF = 2.4e-06
ISMEAR = 0
SIGMA = 0.03
METAGGA = R2SCAN
LEFG = True

       N       E                     dE             d eps       ncg     rms          rms(c)
DAV:   5    -0.108128767400E+03   -0.33713E-04   -0.83101E-04  2312   0.106E-01    0.739E-02
DAV:   6    -0.108128764014E+03    0.33856E-05   -0.85054E-05  2168   0.392E-02    0.362E-02
DAV:   7    -0.108128765865E+03   -0.18506E-05   -0.13694E-05  2144   0.202E-02
   1 F= -.10812877E+03 E0= -.10812877E+03  d E =-.231290E-17

Electric field gradients (V/A^2)
---------------------------------------------------------------------
 ion       V_xx      V_yy      V_zz      V_xy      V_xz      V_yz
---------------------------------------------------------------------
   1       2.784    -3.786     1.002     4.054    -4.853    -0.657
   2       2.784    -3.786     1.002    -4.054    -4.853     0.657
   3       2.784    -3.786     1.002     4.054    -4.853    -0.657
   4       2.784    -3.786     1.002    -4.054    -4.853     0.657
   5      23.290    48.531   -71.821   -11.025    54.564   -77.279
   6      23.290    48.531   -71.821    11.025    54.564    77.279
   7      23.290    48.531   -71.821   -11.025    54.564   -77.279
   8      23.290    48.531   -71.821    11.025    54.564    77.279
   9     -84.067     1.796    82.271   -75.825    -0.617    50.486
  10     -84.067     1.796    82.271    75.825    -0.617   -50.486
  11     -84.067     1.796    82.271   -75.825    -0.617    50.486
  12     -84.067     1.796    82.271    75.825    -0.617   -50.486
```

For an error bar it is repeated in LAK, on a 4×4×3 mesh of k-points. Its settings, its last cycles and its gradients are:

```
ENCUT = 600
LASPH = True
EDIFF = 2.4e-06
ISMEAR = 0
SIGMA = 0.03
METAGGA = LAK
LEFG = True

       N       E                     dE             d eps       ncg     rms          rms(c)
DAV:   6    -0.430667765262E+02   -0.98085E-04   -0.22777E-04  2068   0.726E-02    0.666E-02
DAV:   7    -0.430668303790E+02   -0.53853E-04   -0.15858E-04  1932   0.720E-02    0.194E-02
DAV:   8    -0.430668288923E+02    0.14867E-05   -0.83144E-06  1888   0.138E-02
   1 F= -.43066829E+02 E0= -.43066829E+02  d E =-.193294E-12

Electric field gradients (V/A^2)
---------------------------------------------------------------------
 ion       V_xx      V_yy      V_zz      V_xy      V_xz      V_yz
---------------------------------------------------------------------
   1       3.391    -4.026     0.635     4.382    -4.919    -0.664
   2       3.391    -4.026     0.635    -4.382    -4.919     0.664
   3       3.391    -4.026     0.635     4.382    -4.919    -0.664
   4       3.391    -4.026     0.635    -4.382    -4.919     0.664
   5      26.956    49.391   -76.347    -8.434    56.416   -78.888
   6      26.956    49.391   -76.347     8.434    56.416    78.888
   7      26.956    49.391   -76.347    -8.434    56.416   -78.888
   8      26.956    49.391   -76.347     8.434    56.416    78.888
   9     -86.240     2.081    84.159   -78.641    -0.093    52.818
  10     -86.240     2.081    84.159    78.641    -0.093   -52.818
  11     -86.240     2.081    84.159   -78.641    -0.093    52.818
  12     -86.240     2.081    84.159    78.641    -0.093   -52.818
```

At S2, atom 9 of the table, the tensor's principal values are 17.88, 113.44 and -131.33 V/Å². As 1 V/Å² is 10²⁰ V/m², Vzz = -13.133×10²¹ V/m², and η = |1.788 − (11.344)|/13.133 = 0.73. Its coupling is C_Q = eQVzz/h = 0.02418 × (-69.4) × (-13.133) = 22.038 MHz.

| Site | Atoms | Vzz (10²¹ V/m²) | η |
| --- | --- | --- | --- |
| Si1 | 4 | +0.793 ± 0.045 | 0.55 ± 0.01 |
| S1 | 4 | -12.341 ± 0.565 | 0.66 ± 0.07 |
| S2 | 4 | -13.133 ± 0.434 | 0.73 ± <0.01 |

| Site | Nucleus | C_Q (MHz) | Lines with no applied or hyperfine field (MHz) |
| --- | --- | --- | --- |
| S1 | ³³S | +20.71 ± 0.95 | 11.09 |
| S2 | ³³S | +22.04 ± 0.73 | 11.95 |

### S, a competing phase

Within 0.02 Å its space group is Fddd, and its cell of 32 atoms has these vectors in Å, which fix x, y and z: a₁ = (5.1717, 6.3596, 0.0000); a₂ = (-5.1717, 6.3596, 0.0000); a₃ = (5.1717, 0.0000, 12.1862). Each atom's number in VASP's tables for this cell (a supercell has its own), its site and its fractional coordinates are:

```
  1 S1    0.57675 0.76540 0.64918
  2 S1    0.88378 0.77407 0.35082
  3 S1    0.76540 0.57675 0.35082
  4 S1    0.77407 0.88378 0.64918
  5 S1    0.67325 0.48460 0.85082
  6 S1    0.36622 0.47593 0.14918
  7 S1    0.48460 0.67325 0.14918
  8 S1    0.47593 0.36622 0.85082
  9 S2    0.34425 0.93890 0.75613
 10 S2    0.81723 0.89962 0.24387
 11 S2    0.93890 0.34426 0.24387
 12 S2    0.89961 0.81723 0.75613
 13 S2    0.90574 0.31110 0.74387
 14 S2    0.43277 0.35038 0.25613
 15 S2    0.31110 0.90574 0.25613
 16 S2    0.35038 0.43277 0.74387
 17 S3    0.29896 0.88418 0.90218
 18 S3    0.01800 0.79887 0.09782
 19 S3    0.88418 0.29896 0.09782
 20 S3    0.79887 0.01800 0.90218
 21 S3    0.95104 0.36582 0.59782
 22 S3    0.23200 0.45113 0.40218
 23 S3    0.36582 0.95104 0.40218
 24 S3    0.45113 0.23200 0.59782
 25 S4    0.36991 0.05979 0.01093
 26 S4    0.95114 0.61917 0.98907
 27 S4    0.05979 0.36991 0.98907
 28 S4    0.61917 0.95114 0.01093
 29 S4    0.88009 0.19021 0.48907
 30 S4    0.29886 0.63083 0.51093
 31 S4    0.19021 0.88009 0.51093
 32 S4    0.63083 0.29886 0.48907
```

| Site | Atoms in the cell | Neighbours (within 1.2 times either atom's nearest, as they are or scaled by covalent radii, with no atom but hydrogen between; a cation among anions lists only those) |
| --- | --- | --- |
| S1 | 8 | 2 S at 2.05–2.06 Å |
| S2 | 8 | 2 S at 2.05 Å |
| S3 | 8 | 2 S at 2.05 Å |
| S4 | 8 | 2 S at 2.05 Å |

The main run is in r²SCAN, on a 3×3×2 mesh of k-points. Its settings, its last cycles and its gradients are:

```
ENCUT = 600
LASPH = True
EDIFF = 6.4e-06
ISMEAR = 0
SIGMA = 0.03
METAGGA = R2SCAN
LEFG = True

       N       E                     dE             d eps       ncg     rms          rms(c)
DAV:   6    -0.255790456739E+03   -0.35323E-05   -0.12890E-04  2448   0.305E-02    0.378E-02
DAV:   7    -0.255790473646E+03   -0.16906E-04   -0.32689E-05  2168   0.162E-02    0.147E-02
DAV:   8    -0.255790471184E+03    0.24620E-05   -0.40970E-06  1384   0.642E-03
   1 F= -.25579047E+03 E0= -.25579047E+03  d E =-.575743E-18

Electric field gradients (V/A^2)
---------------------------------------------------------------------
 ion       V_xx      V_yy      V_zz      V_xy      V_xz      V_yz
---------------------------------------------------------------------
   1     -48.795   108.747   -59.952   108.649  -182.096     7.780
   2     -48.795   108.748   -59.953  -108.649   182.097     7.780
   3     -48.795   108.747   -59.952  -108.649  -182.096    -7.780
   4     -48.795   108.748   -59.953   108.649   182.097    -7.780
   5     -48.795   108.747   -59.952   108.649  -182.096     7.780
   6     -48.795   108.748   -59.953  -108.649   182.097     7.780
   7     -48.795   108.747   -59.952  -108.649  -182.096    -7.780
   8     -48.795   108.748   -59.953   108.649   182.097    -7.780
   9      59.367  -211.984   152.617    34.343   -17.383  -127.335
  10      59.367  -211.984   152.617   -34.343    17.385  -127.334
  11      59.367  -211.984   152.617   -34.343   -17.383   127.335
  12      59.367  -211.984   152.617    34.343    17.385   127.334
  13      59.367  -211.984   152.617    34.343   -17.383  -127.335
  14      59.367  -211.984   152.617   -34.343    17.385  -127.334
  15      59.367  -211.984   152.617   -34.343   -17.383   127.335
  16      59.367  -211.984   152.617    34.343    17.385   127.334
  17    -213.188    63.722   149.466   -29.012   120.493    49.553
  18    -213.188    63.721   149.467    29.012  -120.491    49.553
  19    -213.188    63.722   149.466    29.012   120.493   -49.553
  20    -213.188    63.721   149.467   -29.012  -120.491   -49.553
  21    -213.188    63.722   149.466   -29.012   120.493    49.553
  22    -213.188    63.721   149.467    29.012  -120.491    49.553
  23    -213.188    63.722   149.466    29.012   120.493   -49.553
  24    -213.188    63.721   149.467   -29.012  -120.491   -49.553
  25      51.622     3.360   -54.982   135.512   -49.791   172.399
  26      51.622     3.360   -54.982  -135.512    49.793   172.400
  27      51.622     3.360   -54.982  -135.512   -49.791  -172.399
  28      51.622     3.360   -54.982   135.512    49.793  -172.400
  29      51.622     3.360   -54.982   135.512   -49.791   172.399
  30      51.622     3.360   -54.982  -135.512    49.793   172.400
  31      51.622     3.360   -54.982  -135.512   -49.791  -172.399
  32      51.622     3.360   -54.982   135.512    49.793  -172.400
```

For an error bar it is repeated in LAK, on a 3×3×2 mesh of k-points. Its settings, its last cycles and its gradients are:

```
ENCUT = 600
LASPH = True
EDIFF = 6.4e-06
ISMEAR = 0
SIGMA = 0.03
METAGGA = LAK
LEFG = True

       N       E                     dE             d eps       ncg     rms          rms(c)
DAV:   7    -0.671256738155E+02   -0.59921E-04   -0.18400E-04  2328   0.405E-02    0.249E-02
DAV:   8    -0.671256673157E+02    0.64998E-05   -0.14976E-05  1656   0.122E-02    0.716E-03
DAV:   9    -0.671256710241E+02   -0.37084E-05   -0.92892E-06  1352   0.973E-03
   1 F= -.67125671E+02 E0= -.67125671E+02  d E =-.275534E-13

Electric field gradients (V/A^2)
---------------------------------------------------------------------
 ion       V_xx      V_yy      V_zz      V_xy      V_xz      V_yz
---------------------------------------------------------------------
   1     -47.651   110.641   -62.989   110.104  -184.437     5.397
   2     -47.651   110.641   -62.990  -110.104   184.438     5.397
   3     -47.651   110.641   -62.989  -110.104  -184.437    -5.397
   4     -47.651   110.641   -62.990   110.104   184.438    -5.397
   5     -47.651   110.641   -62.989   110.104  -184.437     5.397
   6     -47.651   110.641   -62.990  -110.104   184.438     5.397
   7     -47.651   110.641   -62.989  -110.104  -184.437    -5.397
   8     -47.651   110.641   -62.990   110.104   184.438    -5.397
   9      59.063  -214.552   155.489    33.017   -19.341  -129.881
  10      59.062  -214.552   155.489   -33.017    19.342  -129.881
  11      59.063  -214.552   155.489   -33.017   -19.341   129.881
  12      59.062  -214.552   155.489    33.017    19.342   129.881
  13      59.063  -214.552   155.489    33.017   -19.341  -129.881
  14      59.062  -214.552   155.489   -33.017    19.342  -129.881
  15      59.063  -214.552   155.489   -33.017   -19.341   129.881
  16      59.062  -214.552   155.489    33.017    19.342   129.881
  17    -214.493    61.969   152.525   -30.549   122.940    51.907
  18    -214.493    61.968   152.525    30.549  -122.939    51.907
  19    -214.493    61.969   152.525    30.549   122.940   -51.907
  20    -214.493    61.968   152.525   -30.549  -122.939   -51.907
  21    -214.493    61.969   152.525   -30.549   122.940    51.907
  22    -214.493    61.968   152.525    30.549  -122.939    51.907
  23    -214.493    61.969   152.525    30.549   122.940   -51.907
  24    -214.493    61.968   152.525   -30.549  -122.939   -51.907
  25      52.017     5.203   -57.220   138.069   -48.571   175.101
  26      52.017     5.203   -57.220  -138.069    48.572   175.102
  27      52.017     5.203   -57.220  -138.069   -48.571  -175.101
  28      52.017     5.203   -57.220   138.069    48.572  -175.102
  29      52.017     5.203   -57.220   138.069   -48.571   175.101
  30      52.017     5.203   -57.220  -138.069    48.572   175.102
  31      52.017     5.203   -57.220  -138.069   -48.571  -175.101
  32      52.017     5.203   -57.220   138.069    48.572  -175.102
```

At S1, atom 1 of the table, the tensor's principal values are 56.92, 198.46 and -255.39 V/Å². As 1 V/Å² is 10²⁰ V/m², Vzz = -25.539×10²¹ V/m², and η = |5.692 − (19.846)|/25.539 = 0.55. Its coupling is C_Q = eQVzz/h = 0.02418 × (-69.4) × (-25.539) = 42.856 MHz.

| Site | Atoms | Vzz (10²¹ V/m²) | η |
| --- | --- | --- | --- |
| S1 | 8 | -25.539 ± 0.267 | 0.55 ± 0.02 |
| S2 | 8 | -25.448 ± 0.320 | 0.56 ± 0.01 |
| S3 | 8 | -25.519 ± 0.289 | 0.55 ± 0.02 |
| S4 | 8 | -25.435 ± 0.309 | 0.55 ± 0.02 |

| Site | Nucleus | C_Q (MHz) | Lines with no applied or hyperfine field (MHz) |
| --- | --- | --- | --- |
| S1 | ³³S | +42.9 ± 0.4 | 22.5 |
| S2 | ³³S | +42.7 ± 0.5 | 22.4 |
| S3 | ³³S | +42.8 ± 0.5 | 22.5 |
| S4 | ³³S | +42.7 ± 0.5 | 22.4 |

### SiO2, a competing phase

Within 0.02 Å its space group is P3221, and its cell of 9 atoms has these vectors in Å, which fix x, y and z: a₁ = (4.8643, 0.0000, 0.0000); a₂ = (-2.4322, 4.2126, 0.0000); a₃ = (0.0000, 0.0000, 5.3741). Each atom's number in VASP's tables for this cell (a supercell has its own), its site and its fractional coordinates are:

```
  1 O1    0.13230 0.72212 0.55596
  2 O1    0.58982 0.86770 0.88929
  3 O1    0.27788 0.41018 0.22262
  4 O1    0.41018 0.27788 0.77738
  5 O1    0.86770 0.58982 0.11071
  6 O1    0.72212 0.13230 0.44404
  7 Si1   0.00000 0.46366 0.33333
  8 Si1   0.53635 0.53634 0.00000
  9 Si1   0.46366 0.00000 0.66667
```

| Site | Atoms in the cell | Neighbours (within 1.2 times either atom's nearest, as they are or scaled by covalent radii, with no atom but hydrogen between; a cation among anions lists only those) |
| --- | --- | --- |
| O1 | 6 | 2 Si at 1.61–1.62 Å |
| Si1 | 3 | 4 O at 1.61–1.62 Å |

The main run is in r²SCAN, on a 6×6×4 mesh of k-points. Its settings, its last cycles and its gradients are:

```
ENCUT = 600
LASPH = True
EDIFF = 1.8e-06
ISMEAR = 0
SIGMA = 0.03
METAGGA = R2SCAN
LEFG = True

       N       E                     dE             d eps       ncg     rms          rms(c)
DAV:   6    -0.895703131305E+02   -0.10003E-04   -0.15507E-05  2320   0.345E-02    0.173E-02
DAV:   7    -0.895703165666E+02   -0.34361E-05   -0.18066E-06  1712   0.173E-02    0.278E-03
DAV:   8    -0.895703172917E+02   -0.72511E-06   -0.12185E-06  1496   0.112E-02
   1 F= -.89570317E+02 E0= -.89570317E+02  d E =-.226963E-13

Electric field gradients (V/A^2)
---------------------------------------------------------------------
 ion       V_xx      V_yy      V_zz      V_xy      V_xz      V_yz
---------------------------------------------------------------------
   1     -25.454    24.003     1.451    34.951    17.614    63.957
   2     -18.629    17.180     1.449   -38.903    46.581   -47.236
   3      41.919   -43.367     1.448     3.933   -64.198   -16.727
   4     -25.452    24.003     1.448   -34.963   -17.616    63.956
   5      41.919   -43.368     1.449    -3.946    64.196   -16.726
   6     -18.630    17.178     1.451    38.890   -46.583   -47.236
   7      -2.050     4.073    -2.023    -5.301     2.202     1.271
   8      -2.050     4.072    -2.022     5.301    -2.202     1.271
   9       7.132    -5.110    -2.022    -0.000    -0.000    -2.544
```

For an error bar it is repeated in LAK, on a 6×6×4 mesh of k-points. Its settings, its last cycles and its gradients are:

```
ENCUT = 600
LASPH = True
EDIFF = 1.8e-06
ISMEAR = 0
SIGMA = 0.03
METAGGA = LAK
LEFG = True

       N       E                     dE             d eps       ncg     rms          rms(c)
DAV:   6    -0.686809743814E+02   -0.33164E-04   -0.10084E-04  2824   0.969E-02    0.273E-02
DAV:   7    -0.686809866265E+02   -0.12245E-04   -0.39256E-05  2768   0.746E-02    0.667E-03
DAV:   8    -0.686809858036E+02    0.82289E-06   -0.23919E-06  1712   0.161E-02
   1 F= -.68680986E+02 E0= -.68680986E+02  d E =-.837318E-19

Electric field gradients (V/A^2)
---------------------------------------------------------------------
 ion       V_xx      V_yy      V_zz      V_xy      V_xz      V_yz
---------------------------------------------------------------------
   1     -25.590    24.169     1.420    35.169    17.631    64.480
   2     -18.726    17.308     1.419   -39.140    47.026   -47.512
   3      42.195   -43.614     1.419     3.956   -64.659   -16.974
   4     -25.588    24.169     1.418   -35.179   -17.632    64.480
   5      42.196   -43.614     1.418    -3.966    64.657   -16.974
   6     -18.727    17.307     1.421    39.130   -47.028   -47.512
   7      -2.243     4.389    -2.145    -5.742     2.273     1.313
   8      -2.244     4.388    -2.145     5.742    -2.274     1.313
   9       7.703    -5.558    -2.145    -0.000    -0.000    -2.626
```

At O1, atom 1 of the table, the tensor's principal values are -34.02, -56.25 and 90.28 V/Å². As 1 V/Å² is 10²⁰ V/m², Vzz = 9.028×10²¹ V/m², and η = |-3.402 − (-5.625)|/9.028 = 0.25. Its coupling is C_Q = eQVzz/h = 0.02418 × (-25.6) × (9.028) = -5.588 MHz.

| Site | Atoms | Vzz (10²¹ V/m²) | η |
| --- | --- | --- | --- |
| O1 | 6 | +9.028 ± 0.063 | 0.25 ± <0.01 |
| Si1 | 3 | +0.713 ± 0.057 | 0.83 ± 0.02 |

| Site | Nucleus | C_Q (MHz) | Lines with no applied or hyperfine field (MHz) |
| --- | --- | --- | --- |
| O1 | ¹⁷O | -5.59 ± 0.04 | 0.89, 1.66 |

### Pictures

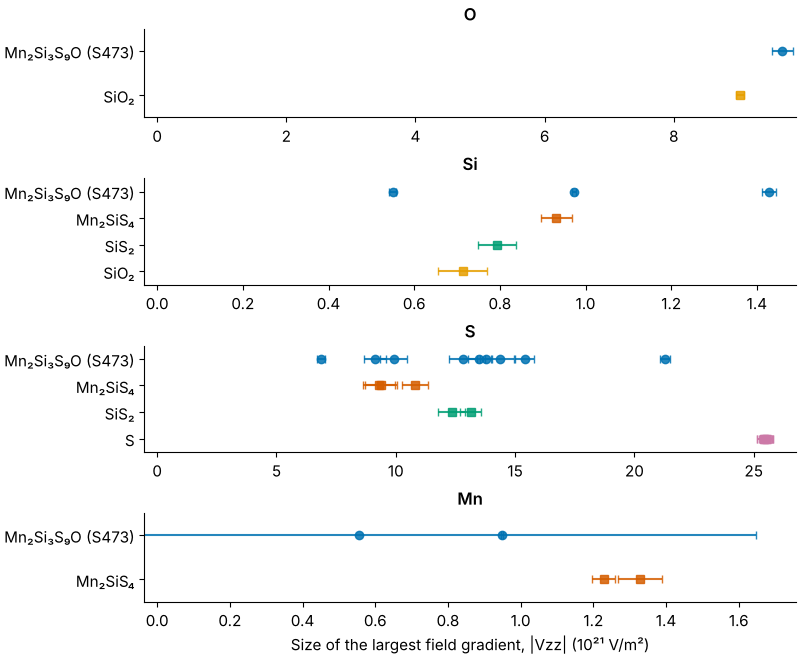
The size of the largest principal field gradient, |Vzz|, at each site of Mn2Si3S9O (S473), as circles, and of its competing phases, as squares, in VASP's r²SCAN+U. A bar is the change to LAK. Each element has its own scale.


Each is the whole time from the start to the converged result. Like runs can differ several times over from one machine to another.

```
```

Further known sources of error: the PAW files or their frozen cores.

## Valence photoemission of Mn2Si3S9O, polymorph S473

An X-ray ejects a valence electron from close to a nucleus, where its orbital is much as in the free atom. So the spectrum is the density of filled states, with each element's s, p, d and f parts weighted by that atomic shell's cross-section: I(E) = Σ (σ/s) × D(E), with s the share that is explained below. The weights fall at different rates as the photons harden, so two photon energies tell the orbitals apart.

The states are from r²SCAN+U, at a cutoff of 500 eV, on the structure that r²SCAN+rVV10 relaxed, and are repeated in LAK, a meta-GGA of another design, for an error bar. Their energies are Kohn–Sham levels, which put localised bands at too small a binding energy. Spin–orbit splitting, satellites, lifetimes and the angle of emission are left out. Spectra are broadened to 0.6 eV at half height.

A cross-section is for a whole electron, while D(E) counts only the part of each state that lies inside the atoms' spheres. So each cross-section is divided by the share of the free atom's orbital that lies inside the same sphere. That is rough where the share is small, as for a cation's empty outer shells.

Nothing bound by more than 34 eV is shown.

Polymorph S473 has the space group Cm and 15 atoms in its cell.

Spins in S473 are parallel (ferromagnetic), the lowest order found in this cell; in Mn2SiS4 are parallel (ferromagnetic), as relaxed, which need not be the lowest order. U − J is 1.8 eV on Mn (set by HSE06's moment), in r²SCAN and LAK alike. The orbitals' filling isn't controlled, so a shell that can be filled in several ways need not be in the lowest, or in the same one in every run.

For reference, Mn2SiS4, SiS2, S and SiO2 are relaxed in the same way and put through the same calculation. They made up the lowest mixture of competing phases at 0 K in the learned potential of the structure search. DFT may favour another mixture, so a sample that split could hold other phases, with other spectra.

The cross-sections are calculated for free atoms in their ground configurations, in the Hartree–Fock–Slater model, without relativity. For each electron of a shell l they are σ = (4π²αω/3)[l R(l − 1)² + (l + 1) R(l + 1)²]/(2l + 1), with R the radial dipole integral to the continuum. Each orbital is given the cross-section of the element's outermost shell of that kind. Where the filled s or p shell beneath is in the valence too, states within 6 eV of that deep band's peak are given the deep shell's cross-section instead. A d or f part with no such shell in the valence is mostly the neighbours' tails, and gets no weight.

| Shell | Level in the free atom (eV) | Barns per electron at 1.5 keV | Barns per electron at 6 keV | Radius set for the sphere (Å) | Share inside it |
| --- | --- | --- | --- | --- | --- |
| O 2s | -29.2 | 934 | 18.3 | 0.85 | 0.85 |
| O 2p | -14.2 | 63.5 | 0.31 | 0.85 | 0.778 |
| Si 3s | -13.6 | 538 | 16.4 | 1.11 | 0.571 |
| Si 3p | -6.5 | 92.5 | 0.771 | 1.11 | 0.358 |
| S 3s | -20.8 | 975 | 33.4 | 1.1 | 0.783 |
| S 3p | -10.3 | 255 | 2.46 | 1.1 | 0.62 |
| Mn 4s | -7.2 | 308 | 14.9 | 1.39 | 0.402 |
| Mn 4p | -3.6 | 81 | 1.36 | 1.39 | 0.135 |
| Mn 3d | -12.1 | 278 | 1.03 | 1.39 | 0.973 |

### Mn2Si3S9O, polymorph S473

In r²SCAN+U, on a 8×5×2 mesh, the highest filled level is at 4.4986 eV. The settings and the last cycles are below, and then, as a sample of VASP's projections, those of the highest filled band of spin up at the first k-point. The atoms are 1 O, 3 Si, 9 S, 2 Mn, in that order.

```
ENCUT = 500
ISMEAR = 0
SIGMA = 0.03
ISPIN = 2
LDAU = True
LDAUL = -1 -1 -1 2
LDAUU = 0.0 0.0 0.0 1.8
METAGGA = R2SCAN
LORBIT = 1
RWIGS = 0.85 1.11 1.1 1.39

       N       E                     dE             d eps       ncg     rms          rms(c)
DAV:  17    -0.149166944198E+03   -0.22975E-04   -0.13886E-04 15208   0.139E-01    0.228E-02
DAV:  18    -0.149166947581E+03   -0.33833E-05   -0.55005E-05 11592   0.900E-02
   1 F= -.14916695E+03 E0= -.14916624E+03  d E =-.140855E-02  mag=     8.2500

band    55 # energy    4.09663259 # occ.  1.00000000
ion      s     py     pz     px    dxy    dyz    dz2    dxz  x2-y2  fy3x2   fxyz   fyz2    fz3   fxz2   fzx2    fx3    tot
    1  0.000  0.000  0.000  0.000  0.000  0.000  0.000  0.000  0.000  0.000  0.000  0.000  0.000  0.000  0.000  0.000  0.000
    2  0.000  0.001  0.000  0.000  0.001  0.007  0.000  0.000  0.000  0.000  0.001  0.000  0.000  0.000  0.000  0.000  0.010
    3  0.000  0.000  0.000  0.000  0.000  0.000  0.000  0.000  0.000  0.000  0.000  0.000  0.000  0.000  0.000  0.000  0.000
    4  0.000  0.000  0.000  0.000  0.000  0.000  0.000  0.000  0.000  0.000  0.000  0.000  0.000  0.000  0.000  0.000  0.000
    5  0.000  0.000  0.000  0.000  0.000  0.000  0.000  0.000  0.000  0.000  0.000  0.000  0.000  0.000  0.000  0.000  0.000
    6  0.000  0.014  0.000  0.000  0.000  0.000  0.000  0.000  0.000  0.000  0.000  0.000  0.000  0.000  0.000  0.000  0.014
    7  0.000  0.011  0.000  0.000  0.000  0.000  0.000  0.000  0.000  0.000  0.000  0.000  0.000  0.000  0.000  0.000  0.011
    8  0.000  0.005  0.000  0.000  0.005  0.001  0.000  0.000  0.000  0.000  0.000  0.000  0.000  0.000  0.000  0.000  0.012
    9  0.000  0.308  0.000  0.000  0.001  0.001  0.000  0.000  0.000  0.000  0.000  0.000  0.000  0.000  0.000  0.000  0.310
   10  0.000  0.007  0.000  0.000  0.000  0.000  0.000  0.000  0.000  0.000  0.000  0.000  0.000  0.000  0.000  0.000  0.007
   11  0.000  0.006  0.000  0.000  0.000  0.000  0.000  0.000  0.000  0.000  0.000  0.000  0.000  0.000  0.000  0.000  0.006
   12  0.000  0.000  0.000  0.000  0.000  0.000  0.000  0.000  0.000  0.000  0.000  0.000  0.000  0.000  0.000  0.000  0.000
   13  0.000  0.149  0.000  0.000  0.001  0.000  0.000  0.000  0.000  0.000  0.000  0.000  0.000  0.000  0.000  0.000  0.150
   14  0.000  0.014  0.000  0.000  0.115  0.028  0.000  0.000  0.000  0.002  0.001  0.000  0.000  0.000  0.000  0.000  0.161
   15  0.000  0.000  0.000  0.000  0.000  0.009  0.000  0.000  0.000  0.000  0.000  0.001  0.000  0.000  0.000  0.000  0.010
tot    0.000  0.517  0.000  0.000  0.124  0.047  0.000  0.000  0.000  0.003  0.002  0.001  0.000  0.000  0.000  0.000  0.694
```

In LAK+U, on a 8×5×2 mesh, the highest filled level is at 4.5576 eV. The settings and the last cycles are below, and then, as a sample of VASP's projections, those of the highest filled band of spin up at the first k-point. The atoms are 1 O, 3 Si, 9 S, 2 Mn, in that order.

```
ENCUT = 500
ISMEAR = 0
SIGMA = 0.03
ISPIN = 2
LDAU = True
LDAUL = -1 -1 -1 2
LDAUU = 0.0 0.0 0.0 1.8
METAGGA = LAK
LORBIT = 1
RWIGS = 0.85 1.11 1.1 1.39

       N       E                     dE             d eps       ncg     rms          rms(c)
DAV:  18    -0.499893627994E+02   -0.87741E-04   -0.28481E-04 18392   0.251E-01    0.220E-02
DAV:  19    -0.499893686731E+02   -0.58738E-05   -0.95985E-05 13240   0.126E-01
   1 F= -.49989369E+02 E0= -.49988685E+02  d E =-.136761E-02  mag=     8.2499

band    55 # energy    4.11494020 # occ.  1.00000000
ion      s     py     pz     px    dxy    dyz    dz2    dxz  x2-y2  fy3x2   fxyz   fyz2    fz3   fxz2   fzx2    fx3    tot
    1  0.000  0.000  0.000  0.000  0.000  0.000  0.000  0.000  0.000  0.000  0.000  0.000  0.000  0.000  0.000  0.000  0.000
    2  0.002  0.000  0.001  0.001  0.000  0.000  0.000  0.000  0.000  0.000  0.000  0.000  0.000  0.000  0.000  0.000  0.003
    3  0.002  0.000  0.000  0.001  0.000  0.000  0.000  0.000  0.000  0.000  0.000  0.000  0.000  0.000  0.000  0.000  0.004
    4  0.000  0.000  0.000  0.000  0.000  0.000  0.000  0.000  0.000  0.000  0.000  0.000  0.000  0.000  0.000  0.000  0.000
    5  0.000  0.000  0.000  0.000  0.000  0.000  0.000  0.000  0.000  0.000  0.000  0.000  0.000  0.000  0.000  0.000  0.001
    6  0.000  0.000  0.000  0.001  0.000  0.000  0.000  0.000  0.000  0.000  0.000  0.000  0.000  0.000  0.000  0.000  0.002
    7  0.000  0.000  0.000  0.001  0.000  0.000  0.000  0.000  0.000  0.000  0.000  0.000  0.000  0.000  0.000  0.000  0.002
    8  0.003  0.000  0.225  0.002  0.000  0.000  0.000  0.000  0.000  0.000  0.000  0.000  0.000  0.000  0.000  0.000  0.230
    9  0.000  0.000  0.003  0.000  0.000  0.000  0.000  0.001  0.000  0.000  0.000  0.000  0.000  0.000  0.000  0.000  0.005
   10  0.001  0.000  0.017  0.002  0.000  0.000  0.000  0.001  0.000  0.000  0.000  0.000  0.000  0.000  0.000  0.000  0.021
   11  0.002  0.000  0.171  0.015  0.000  0.000  0.000  0.001  0.000  0.000  0.000  0.000  0.000  0.000  0.000  0.000  0.188
   12  0.000  0.000  0.003  0.002  0.000  0.000  0.000  0.000  0.000  0.000  0.000  0.000  0.000  0.000  0.000  0.000  0.005
   13  0.002  0.000  0.023  0.000  0.000  0.000  0.001  0.003  0.000  0.000  0.000  0.000  0.000  0.000  0.000  0.000  0.030
   14  0.006  0.000  0.023  0.001  0.000  0.000  0.017  0.057  0.044  0.000  0.000  0.000  0.002  0.001  0.000  0.002  0.152
   15  0.004  0.000  0.016  0.001  0.000  0.000  0.001  0.009  0.001  0.000  0.000  0.000  0.000  0.001  0.000  0.000  0.034
tot    0.022  0.000  0.482  0.027  0.000  0.000  0.019  0.073  0.046  0.000  0.000  0.000  0.002  0.002  0.001  0.002  0.677
```

The filled states of r²SCAN+U, per eV and atom, summed from VASP's projections with a Gaussian of standard deviation 0.15 eV, and the two spectra in barns per eV and atom, are below. Rows with next to no filled states are left out.

| Binding energy (eV) | O s | O p | Si s | Si p | Si d | S s | S p | S d | Mn s | Mn p | Mn d | At 1.5 keV | At 6 keV |
| --- | --- | --- | --- | --- | --- | --- | --- | --- | --- | --- | --- | --- | --- |
| -0.2 | 0.000 | 0.000 | 0.000 | 0.000 | 0.000 | 0.000 | 0.003 | 0.000 | 0.000 | 0.000 | 0.003 | 4.44 | 0.0495 |
| 0.0 | 0.000 | 0.000 | 0.000 | 0.000 | 0.000 | 0.001 | 0.011 | 0.000 | 0.000 | 0.000 | 0.008 | 11.7 | 0.131 |
| 0.2 | 0.000 | 0.000 | 0.000 | 0.000 | 0.000 | 0.001 | 0.039 | 0.001 | 0.001 | 0.002 | 0.012 | 22.8 | 0.257 |
| 0.4 | 0.000 | 0.000 | 0.000 | 0.000 | 0.000 | 0.001 | 0.070 | 0.002 | 0.002 | 0.004 | 0.019 | 33.2 | 0.37 |
| 0.6 | 0.000 | 0.000 | 0.000 | 0.000 | 0.000 | 0.001 | 0.060 | 0.001 | 0.001 | 0.004 | 0.021 | 41.1 | 0.442 |
| 0.8 | 0.000 | 0.000 | 0.000 | 0.000 | 0.001 | 0.001 | 0.084 | 0.001 | 0.001 | 0.005 | 0.034 | 51.6 | 0.536 |
| 1.0 | 0.000 | 0.000 | 0.000 | 0.001 | 0.002 | 0.001 | 0.119 | 0.002 | 0.001 | 0.006 | 0.040 | 66.1 | 0.696 |
| 1.2 | 0.000 | 0.001 | 0.000 | 0.001 | 0.002 | 0.003 | 0.137 | 0.002 | 0.002 | 0.007 | 0.039 | 83.7 | 0.917 |
| 1.4 | 0.000 | 0.001 | 0.000 | 0.001 | 0.003 | 0.004 | 0.200 | 0.003 | 0.003 | 0.011 | 0.051 | 103 | 1.15 |
| 1.6 | 0.000 | 0.002 | 0.000 | 0.001 | 0.003 | 0.004 | 0.214 | 0.003 | 0.004 | 0.012 | 0.047 | 119 | 1.34 |
| 1.8 | 0.000 | 0.005 | 0.000 | 0.001 | 0.004 | 0.003 | 0.255 | 0.002 | 0.004 | 0.010 | 0.032 | 137 | 1.54 |
| 2.0 | 0.000 | 0.008 | 0.001 | 0.003 | 0.006 | 0.005 | 0.344 | 0.003 | 0.004 | 0.012 | 0.037 | 158 | 1.77 |
| 2.2 | 0.000 | 0.008 | 0.001 | 0.004 | 0.006 | 0.005 | 0.339 | 0.003 | 0.004 | 0.012 | 0.051 | 170 | 1.92 |
| 2.4 | 0.000 | 0.007 | 0.001 | 0.005 | 0.008 | 0.006 | 0.331 | 0.004 | 0.005 | 0.012 | 0.062 | 174 | 1.97 |
| 2.6 | 0.001 | 0.008 | 0.001 | 0.006 | 0.009 | 0.007 | 0.315 | 0.004 | 0.004 | 0.013 | 0.068 | 172 | 1.98 |
| 2.8 | 0.001 | 0.011 | 0.001 | 0.008 | 0.008 | 0.008 | 0.295 | 0.004 | 0.004 | 0.013 | 0.075 | 170 | 1.97 |
| 3.0 | 0.000 | 0.018 | 0.001 | 0.011 | 0.008 | 0.010 | 0.275 | 0.003 | 0.005 | 0.009 | 0.082 | 171 | 2.02 |
| 3.2 | 0.000 | 0.028 | 0.001 | 0.017 | 0.010 | 0.013 | 0.279 | 0.004 | 0.006 | 0.008 | 0.113 | 180 | 2.13 |
| 3.4 | 0.000 | 0.031 | 0.002 | 0.020 | 0.010 | 0.013 | 0.286 | 0.004 | 0.007 | 0.009 | 0.137 | 188 | 2.21 |
| 3.6 | 0.000 | 0.025 | 0.002 | 0.019 | 0.009 | 0.013 | 0.264 | 0.004 | 0.007 | 0.008 | 0.167 | 192 | 2.21 |
| 3.8 | 0.000 | 0.028 | 0.002 | 0.022 | 0.009 | 0.013 | 0.228 | 0.004 | 0.007 | 0.006 | 0.226 | 195 | 2.15 |
| 4.0 | 0.000 | 0.033 | 0.002 | 0.028 | 0.010 | 0.013 | 0.216 | 0.005 | 0.006 | 0.005 | 0.276 | 195 | 2.1 |
| 4.2 | 0.001 | 0.036 | 0.003 | 0.026 | 0.009 | 0.013 | 0.198 | 0.005 | 0.006 | 0.006 | 0.243 | 189 | 2.06 |
| 4.4 | 0.001 | 0.038 | 0.003 | 0.021 | 0.007 | 0.013 | 0.188 | 0.004 | 0.007 | 0.007 | 0.194 | 187 | 2.1 |
| 4.6 | 0.000 | 0.034 | 0.003 | 0.025 | 0.007 | 0.014 | 0.222 | 0.005 | 0.009 | 0.008 | 0.239 | 197 | 2.24 |
| 4.8 | 0.000 | 0.030 | 0.003 | 0.031 | 0.007 | 0.015 | 0.243 | 0.006 | 0.008 | 0.007 | 0.267 | 203 | 2.33 |
| 5.0 | 0.000 | 0.028 | 0.004 | 0.032 | 0.006 | 0.016 | 0.234 | 0.006 | 0.007 | 0.007 | 0.212 | 192 | 2.27 |
| 5.2 | 0.000 | 0.027 | 0.005 | 0.029 | 0.005 | 0.015 | 0.200 | 0.005 | 0.006 | 0.007 | 0.135 | 169 | 2.13 |
| 5.4 | 0.000 | 0.046 | 0.005 | 0.030 | 0.004 | 0.014 | 0.173 | 0.004 | 0.007 | 0.007 | 0.090 | 150 | 2.05 |
| 5.6 | 0.001 | 0.058 | 0.007 | 0.030 | 0.005 | 0.016 | 0.168 | 0.004 | 0.009 | 0.006 | 0.080 | 141 | 2.05 |
| 5.8 | 0.001 | 0.053 | 0.006 | 0.029 | 0.004 | 0.015 | 0.173 | 0.004 | 0.012 | 0.006 | 0.068 | 133 | 2.03 |
| 6.0 | 0.000 | 0.041 | 0.003 | 0.026 | 0.003 | 0.011 | 0.162 | 0.004 | 0.013 | 0.006 | 0.047 | 121 | 1.92 |
| 6.2 | 0.000 | 0.032 | 0.004 | 0.022 | 0.003 | 0.011 | 0.128 | 0.003 | 0.012 | 0.004 | 0.029 | 112 | 1.86 |
| 6.4 | 0.001 | 0.067 | 0.009 | 0.037 | 0.005 | 0.017 | 0.130 | 0.004 | 0.008 | 0.004 | 0.027 | 112 | 1.94 |
| 6.6 | 0.001 | 0.089 | 0.014 | 0.048 | 0.006 | 0.022 | 0.128 | 0.004 | 0.006 | 0.003 | 0.022 | 105 | 1.89 |
| 6.8 | 0.001 | 0.046 | 0.011 | 0.025 | 0.003 | 0.015 | 0.070 | 0.002 | 0.003 | 0.001 | 0.014 | 80.8 | 1.55 |
| 7.0 | 0.001 | 0.009 | 0.010 | 0.009 | 0.001 | 0.009 | 0.034 | 0.001 | 0.002 | 0.001 | 0.007 | 56.6 | 1.17 |
| 7.2 | 0.001 | 0.008 | 0.015 | 0.010 | 0.001 | 0.009 | 0.034 | 0.001 | 0.001 | 0.000 | 0.003 | 44.8 | 0.955 |
| 7.4 | 0.001 | 0.018 | 0.013 | 0.019 | 0.002 | 0.006 | 0.039 | 0.002 | 0.000 | 0.000 | 0.001 | 38.2 | 0.779 |
| 7.6 | 0.000 | 0.017 | 0.005 | 0.016 | 0.002 | 0.002 | 0.024 | 0.001 | 0.000 | 0.000 | 0.000 | 33.6 | 0.678 |
| 7.8 | 0.000 | 0.012 | 0.010 | 0.011 | 0.001 | 0.006 | 0.022 | 0.001 | 0.000 | 0.000 | 0.000 | 40.3 | 0.916 |
| 8.0 | 0.001 | 0.009 | 0.025 | 0.009 | 0.001 | 0.015 | 0.037 | 0.002 | 0.001 | 0.000 | 0.001 | 56.8 | 1.4 |
| 8.2 | 0.002 | 0.007 | 0.038 | 0.011 | 0.002 | 0.018 | 0.049 | 0.002 | 0.001 | 0.000 | 0.001 | 63.7 | 1.61 |
| 8.4 | 0.001 | 0.003 | 0.024 | 0.007 | 0.001 | 0.010 | 0.031 | 0.002 | 0.000 | 0.000 | 0.001 | 51.3 | 1.29 |
| 8.6 | 0.000 | 0.001 | 0.010 | 0.003 | 0.000 | 0.003 | 0.013 | 0.001 | 0.000 | 0.000 | 0.000 | 35.4 | 0.889 |
| 8.8 | 0.001 | 0.001 | 0.016 | 0.004 | 0.000 | 0.005 | 0.018 | 0.001 | 0.000 | 0.000 | 0.000 | 31.1 | 0.786 |
| 9.0 | 0.001 | 0.002 | 0.021 | 0.004 | 0.001 | 0.007 | 0.021 | 0.001 | 0.000 | 0.000 | 0.000 | 30.5 | 0.782 |
| 9.2 | 0.000 | 0.001 | 0.012 | 0.002 | 0.000 | 0.004 | 0.012 | 0.001 | 0.000 | 0.000 | 0.000 | 24.9 | 0.643 |
| 9.4 | 0.000 | 0.001 | 0.011 | 0.002 | 0.000 | 0.003 | 0.010 | 0.001 | 0.000 | 0.000 | 0.000 | 16.9 | 0.436 |
| 9.6 | 0.000 | 0.000 | 0.004 | 0.001 | 0.000 | 0.001 | 0.004 | 0.000 | 0.000 | 0.000 | 0.000 | 10.3 | 0.265 |
| 9.8 | 0.000 | 0.001 | 0.001 | 0.000 | 0.000 | 0.000 | 0.000 | 0.000 | 0.000 | 0.000 | 0.000 | 10.5 | 0.28 |
| 10.0 | 0.000 | 0.016 | 0.006 | 0.004 | 0.001 | 0.004 | 0.001 | 0.000 | 0.000 | 0.000 | 0.000 | 24 | 0.649 |
| 10.2 | 0.000 | 0.069 | 0.025 | 0.017 | 0.004 | 0.018 | 0.005 | 0.000 | 0.000 | 0.000 | 0.000 | 43.1 | 1.17 |
| 10.4 | 0.000 | 0.067 | 0.027 | 0.016 | 0.004 | 0.018 | 0.005 | 0.000 | 0.000 | 0.000 | 0.000 | 50.5 | 1.38 |
| 10.6 | 0.000 | 0.035 | 0.020 | 0.007 | 0.002 | 0.010 | 0.005 | 0.000 | 0.000 | 0.000 | 0.000 | 47.9 | 1.34 |
| 10.8 | 0.000 | 0.031 | 0.023 | 0.005 | 0.002 | 0.012 | 0.006 | 0.000 | 0.000 | 0.000 | 0.001 | 53.5 | 1.59 |
| 11.0 | 0.000 | 0.018 | 0.015 | 0.003 | 0.001 | 0.036 | 0.006 | 0.000 | 0.000 | 0.001 | 0.002 | 76.9 | 2.43 |
| 11.2 | 0.000 | 0.005 | 0.004 | 0.001 | 0.000 | 0.090 | 0.007 | 0.001 | 0.001 | 0.002 | 0.004 | 108 | 3.55 |
| 11.4 | 0.000 | 0.001 | 0.001 | 0.000 | 0.000 | 0.104 | 0.007 | 0.001 | 0.002 | 0.002 | 0.004 | 125 | 4.17 |
| 11.6 | 0.000 | 0.000 | 0.000 | 0.000 | 0.000 | 0.104 | 0.007 | 0.001 | 0.003 | 0.002 | 0.003 | 115 | 3.85 |
| 11.8 | 0.000 | 0.000 | 0.000 | 0.000 | 0.000 | 0.062 | 0.004 | 0.000 | 0.002 | 0.001 | 0.001 | 77.7 | 2.61 |
| 12.0 | 0.000 | 0.000 | 0.000 | 0.000 | 0.000 | 0.011 | 0.001 | 0.000 | 0.000 | 0.000 | 0.000 | 35.5 | 1.19 |
| 12.2 | 0.000 | 0.000 | 0.000 | 0.000 | 0.000 | 0.001 | 0.000 | 0.000 | 0.000 | 0.000 | 0.000 | 15.3 | 0.513 |
| 12.4 | 0.000 | 0.000 | 0.000 | 0.000 | 0.000 | 0.005 | 0.000 | 0.000 | 0.000 | 0.000 | 0.000 | 26.4 | 0.883 |
| 12.6 | 0.000 | 0.000 | 0.000 | 0.000 | 0.000 | 0.043 | 0.000 | 0.000 | 0.001 | 0.002 | 0.003 | 65.3 | 2.19 |
| 12.8 | 0.000 | 0.000 | 0.000 | 0.000 | 0.000 | 0.101 | 0.001 | 0.000 | 0.002 | 0.004 | 0.006 | 111 | 3.72 |
| 13.0 | 0.000 | 0.000 | 0.000 | 0.001 | 0.000 | 0.118 | 0.001 | 0.000 | 0.003 | 0.005 | 0.005 | 133 | 4.49 |
| 13.2 | 0.000 | 0.000 | 0.000 | 0.001 | 0.000 | 0.104 | 0.001 | 0.000 | 0.003 | 0.004 | 0.003 | 130 | 4.38 |
| 13.4 | 0.000 | 0.000 | 0.000 | 0.001 | 0.000 | 0.057 | 0.001 | 0.000 | 0.001 | 0.002 | 0.001 | 149 | 5.01 |
| 13.6 | 0.000 | 0.000 | 0.001 | 0.007 | 0.002 | 0.143 | 0.002 | 0.000 | 0.001 | 0.002 | 0.002 | 255 | 8.61 |
| 13.8 | 0.000 | 0.001 | 0.003 | 0.022 | 0.005 | 0.386 | 0.007 | 0.001 | 0.003 | 0.004 | 0.003 | 410 | 13.8 |
| 14.0 | 0.000 | 0.001 | 0.004 | 0.027 | 0.006 | 0.456 | 0.008 | 0.001 | 0.005 | 0.004 | 0.003 | 470 | 15.9 |
| 14.2 | 0.000 | 0.001 | 0.005 | 0.018 | 0.004 | 0.310 | 0.006 | 0.000 | 0.005 | 0.002 | 0.002 | 389 | 13.1 |
| 14.4 | 0.001 | 0.001 | 0.009 | 0.009 | 0.002 | 0.158 | 0.004 | 0.000 | 0.002 | 0.001 | 0.001 | 258 | 8.68 |
| 14.6 | 0.001 | 0.001 | 0.012 | 0.004 | 0.001 | 0.093 | 0.004 | 0.000 | 0.000 | 0.000 | 0.000 | 174 | 5.81 |
| 14.8 | 0.001 | 0.001 | 0.015 | 0.004 | 0.001 | 0.093 | 0.004 | 0.000 | 0.000 | 0.000 | 0.000 | 155 | 5.16 |
| 15.0 | 0.002 | 0.002 | 0.024 | 0.005 | 0.001 | 0.128 | 0.006 | 0.001 | 0.000 | 0.000 | 0.000 | 166 | 5.52 |
| 15.2 | 0.002 | 0.001 | 0.022 | 0.004 | 0.001 | 0.119 | 0.005 | 0.001 | 0.000 | 0.000 | 0.000 | 170 | 5.62 |
| 15.4 | 0.001 | 0.002 | 0.022 | 0.003 | 0.001 | 0.101 | 0.005 | 0.000 | 0.000 | 0.000 | 0.000 | 167 | 5.53 |
| 15.6 | 0.001 | 0.002 | 0.025 | 0.002 | 0.000 | 0.116 | 0.006 | 0.001 | 0.001 | 0.001 | 0.000 | 176 | 5.84 |
| 15.8 | 0.000 | 0.001 | 0.015 | 0.001 | 0.000 | 0.139 | 0.011 | 0.002 | 0.001 | 0.001 | 0.001 | 193 | 6.43 |
| 16.0 | 0.000 | 0.000 | 0.015 | 0.000 | 0.000 | 0.166 | 0.013 | 0.002 | 0.001 | 0.002 | 0.001 | 196 | 6.53 |
| 16.2 | 0.000 | 0.000 | 0.008 | 0.000 | 0.000 | 0.132 | 0.011 | 0.002 | 0.002 | 0.001 | 0.001 | 163 | 5.44 |
| 16.4 | 0.000 | 0.000 | 0.002 | 0.000 | 0.000 | 0.076 | 0.006 | 0.001 | 0.002 | 0.001 | 0.000 | 102 | 3.42 |
| 16.6 | 0.000 | 0.000 | 0.000 | 0.000 | 0.000 | 0.016 | 0.001 | 0.000 | 0.000 | 0.000 | 0.000 | 44.5 | 1.5 |
| 16.8 | 0.000 | 0.000 | 0.000 | 0.000 | 0.000 | 0.001 | 0.000 | 0.000 | 0.000 | 0.000 | 0.000 | 12.4 | 0.416 |
| 22.0 | 0.009 | 0.000 | 0.001 | 0.001 | 0.000 | 0.000 | 0.000 | 0.000 | 0.000 | 0.000 | 0.000 | 49.9 | 1 |
| 22.2 | 0.100 | 0.001 | 0.008 | 0.007 | 0.003 | 0.000 | 0.000 | 0.000 | 0.000 | 0.000 | 0.000 | 123 | 2.48 |
| 22.4 | 0.231 | 0.002 | 0.018 | 0.016 | 0.007 | 0.001 | 0.000 | 0.000 | 0.000 | 0.000 | 0.000 | 169 | 3.4 |
| 22.6 | 0.109 | 0.001 | 0.009 | 0.007 | 0.003 | 0.000 | 0.000 | 0.000 | 0.000 | 0.000 | 0.000 | 128 | 2.57 |
| 22.8 | 0.010 | 0.000 | 0.001 | 0.001 | 0.000 | 0.000 | 0.000 | 0.000 | 0.000 | 0.000 | 0.000 | 53.3 | 1.07 |

The peaks at 1.5 keV are below. A peak's place in LAK is the energy that has the same share of the electrons above it.

| Phase | Binding energy (eV) | In LAK (eV) | Height (b/eV per atom) | Made of |
| --- | --- | --- | --- | --- |
| S473 | 4.8 ± 0.1 | 4.9 | 203 | S p 46%, Mn d 33% |
| S473 | 8.2 ± 0.1 | 8.3 | 63.7 | Si s 41%, S s 27%, S p 24% |
| S473 | 11.4 ± 0.1 | 11.5 | 125 | S s 93% |
| S473 | 14.0 ± 0.2 | 14.2 | 470 | S s 96% |
| S473 | 15.9 ± 0.2 | 16.1 | 198 | S s 89% |
| S473 | 22.4 ± 0.5 | 22.9 | 169 | O s 92% |

### Mn2SiS4, a competing phase

In r²SCAN+U, on a 5×4×2 mesh, the highest filled level is at 5.2332 eV. The settings and the last cycles are below, and then, as a sample of VASP's projections, those of the highest filled band of spin up at the first k-point. The atoms are 4 Si, 16 S, 8 Mn, in that order.

```
ENCUT = 500
ISMEAR = 0
SIGMA = 0.03
ISPIN = 2
LDAU = True
LDAUL = -1 -1 2
LDAUU = 0.0 0.0 1.8
METAGGA = R2SCAN
LORBIT = 1
RWIGS = 1.11 1.1 1.39

       N       E                     dE             d eps       ncg     rms          rms(c)
DAV:  18    -0.317109530538E+03   -0.30580E-04   -0.50717E-05 10904   0.656E-02    0.105E-02
DAV:  19    -0.317109556540E+03   -0.26002E-04   -0.18995E-05  9840   0.584E-02
   1 F= -.31710956E+03 E0= -.31710956E+03  d E =-.176072E-81  mag=    39.9983

band   136 # energy    5.23321972 # occ.  1.00000000
ion      s     py     pz     px    dxy    dyz    dz2    dxz  x2-y2  fy3x2   fxyz   fyz2    fz3   fxz2   fzx2    fx3    tot
    1  0.000  0.000  0.000  0.000  0.000  0.000  0.000  0.000  0.000  0.000  0.000  0.000  0.000  0.000  0.000  0.000  0.001
    2  0.000  0.000  0.000  0.000  0.000  0.000  0.000  0.000  0.000  0.000  0.000  0.000  0.000  0.000  0.000  0.000  0.001
    3  0.000  0.000  0.000  0.000  0.000  0.000  0.000  0.000  0.000  0.000  0.000  0.000  0.000  0.000  0.000  0.000  0.001
    4  0.000  0.000  0.000  0.000  0.000  0.000  0.000  0.000  0.000  0.000  0.000  0.000  0.000  0.000  0.000  0.000  0.001
    5  0.000  0.003  0.000  0.025  0.000  0.000  0.000  0.000  0.000  0.000  0.000  0.000  0.000  0.000  0.000  0.000  0.029
    6  0.000  0.003  0.000  0.025  0.000  0.000  0.000  0.000  0.000  0.000  0.000  0.000  0.000  0.000  0.000  0.000  0.029
    7  0.000  0.003  0.000  0.025  0.000  0.000  0.000  0.000  0.000  0.000  0.000  0.000  0.000  0.000  0.000  0.000  0.029
    8  0.000  0.003  0.000  0.025  0.000  0.000  0.000  0.000  0.000  0.000  0.000  0.000  0.000  0.000  0.000  0.000  0.029
    9  0.000  0.003  0.000  0.025  0.000  0.000  0.000  0.000  0.000  0.000  0.000  0.000  0.000  0.000  0.000  0.000  0.029
   10  0.000  0.003  0.000  0.025  0.000  0.000  0.000  0.000  0.000  0.000  0.000  0.000  0.000  0.000  0.000  0.000  0.029
   11  0.000  0.003  0.000  0.025  0.000  0.000  0.000  0.000  0.000  0.000  0.000  0.000  0.000  0.000  0.000  0.000  0.029
   12  0.000  0.003  0.000  0.025  0.000  0.000  0.000  0.000  0.000  0.000  0.000  0.000  0.000  0.000  0.000  0.000  0.029
   13  0.000  0.003  0.000  0.000  0.000  0.000  0.000  0.000  0.000  0.000  0.000  0.000  0.000  0.000  0.000  0.000  0.003
   14  0.000  0.003  0.000  0.000  0.000  0.000  0.000  0.000  0.000  0.000  0.000  0.000  0.000  0.000  0.000  0.000  0.003
   15  0.000  0.003  0.000  0.000  0.000  0.000  0.000  0.000  0.000  0.000  0.000  0.000  0.000  0.000  0.000  0.000  0.003
   16  0.000  0.003  0.000  0.000  0.000  0.000  0.000  0.000  0.000  0.000  0.000  0.000  0.000  0.000  0.000  0.000  0.003
   17  0.000  0.057  0.000  0.000  0.000  0.000  0.000  0.000  0.000  0.000  0.000  0.000  0.000  0.000  0.000  0.000  0.058
   18  0.000  0.057  0.000  0.000  0.000  0.000  0.000  0.000  0.000  0.000  0.000  0.000  0.000  0.000  0.000  0.000  0.058
   19  0.000  0.057  0.000  0.000  0.000  0.000  0.000  0.000  0.000  0.000  0.000  0.000  0.000  0.000  0.000  0.000  0.058
   20  0.000  0.057  0.000  0.000  0.000  0.000  0.000  0.000  0.000  0.000  0.000  0.000  0.000  0.000  0.000  0.000  0.058
   21  0.000  0.000  0.000  0.000  0.000  0.004  0.000  0.000  0.000  0.000  0.001  0.000  0.000  0.000  0.000  0.000  0.005
   22  0.000  0.000  0.000  0.000  0.000  0.004  0.000  0.000  0.000  0.000  0.001  0.000  0.000  0.000  0.000  0.000  0.005
   23  0.000  0.000  0.000  0.000  0.000  0.004  0.000  0.000  0.000  0.000  0.001  0.000  0.000  0.000  0.000  0.000  0.005
   24  0.000  0.000  0.000  0.000  0.000  0.004  0.000  0.000  0.000  0.000  0.001  0.000  0.000  0.000  0.000  0.000  0.005
   25  0.000  0.000  0.000  0.000  0.005  0.018  0.001  0.024  0.006  0.000  0.000  0.000  0.000  0.000  0.000  0.000  0.054
   26  0.000  0.000  0.000  0.000  0.005  0.018  0.001  0.024  0.006  0.000  0.000  0.000  0.000  0.000  0.000  0.000  0.054
   27  0.000  0.000  0.000  0.000  0.005  0.018  0.001  0.024  0.006  0.000  0.000  0.000  0.000  0.000  0.000  0.000  0.054
   28  0.000  0.000  0.000  0.000  0.005  0.018  0.001  0.024  0.006  0.000  0.000  0.000  0.000  0.000  0.000  0.000  0.054
tot    0.000  0.268  0.002  0.201  0.023  0.088  0.004  0.096  0.025  0.001  0.002  0.000  0.000  0.000  0.000  0.000  0.711
```

In LAK+U, on a 5×4×2 mesh, the highest filled level is at 5.2620 eV. The settings and the last cycles are below, and then, as a sample of VASP's projections, those of the highest filled band of spin up at the first k-point. The atoms are 4 Si, 16 S, 8 Mn, in that order.

```
ENCUT = 500
ISMEAR = 0
SIGMA = 0.03
ISPIN = 2
LDAU = True
LDAUL = -1 -1 2
LDAUU = 0.0 0.0 1.8
METAGGA = LAK
LORBIT = 1
RWIGS = 1.11 1.1 1.39

       N       E                     dE             d eps       ncg     rms          rms(c)
DAV:  20    -0.807197612603E+02   -0.12991E-03   -0.28214E-05  9720   0.598E-02    0.560E-03
DAV:  21    -0.807197654115E+02   -0.41513E-05   -0.17293E-05  9168   0.799E-02
   1 F= -.80719765E+02 E0= -.80719765E+02  d E =-.111562E-41  mag=    40.0000

band   136 # energy    5.26196943 # occ.  1.00000000
ion      s     py     pz     px    dxy    dyz    dz2    dxz  x2-y2  fy3x2   fxyz   fyz2    fz3   fxz2   fzx2    fx3    tot
    1  0.000  0.000  0.000  0.000  0.000  0.000  0.000  0.000  0.001  0.000  0.000  0.000  0.000  0.000  0.000  0.000  0.001
    2  0.000  0.000  0.000  0.000  0.000  0.000  0.000  0.000  0.001  0.000  0.000  0.000  0.000  0.000  0.000  0.000  0.001
    3  0.000  0.000  0.000  0.000  0.000  0.000  0.000  0.000  0.001  0.000  0.000  0.000  0.000  0.000  0.000  0.000  0.001
    4  0.000  0.000  0.000  0.000  0.000  0.000  0.000  0.000  0.001  0.000  0.000  0.000  0.000  0.000  0.000  0.000  0.001
    5  0.000  0.000  0.012  0.018  0.000  0.000  0.000  0.000  0.000  0.000  0.000  0.000  0.000  0.000  0.000  0.000  0.031
    6  0.000  0.000  0.012  0.018  0.000  0.000  0.000  0.000  0.000  0.000  0.000  0.000  0.000  0.000  0.000  0.000  0.031
    7  0.000  0.000  0.012  0.018  0.000  0.000  0.000  0.000  0.000  0.000  0.000  0.000  0.000  0.000  0.000  0.000  0.031
    8  0.000  0.000  0.012  0.018  0.000  0.000  0.000  0.000  0.000  0.000  0.000  0.000  0.000  0.000  0.000  0.000  0.031
    9  0.000  0.000  0.012  0.018  0.000  0.000  0.000  0.000  0.000  0.000  0.000  0.000  0.000  0.000  0.000  0.000  0.031
   10  0.000  0.000  0.012  0.018  0.000  0.000  0.000  0.000  0.000  0.000  0.000  0.000  0.000  0.000  0.000  0.000  0.031
   11  0.000  0.000  0.012  0.018  0.000  0.000  0.000  0.000  0.000  0.000  0.000  0.000  0.000  0.000  0.000  0.000  0.031
   12  0.000  0.000  0.012  0.018  0.000  0.000  0.000  0.000  0.000  0.000  0.000  0.000  0.000  0.000  0.000  0.000  0.031
   13  0.000  0.000  0.001  0.018  0.000  0.000  0.000  0.000  0.000  0.000  0.000  0.000  0.000  0.000  0.000  0.000  0.020
   14  0.000  0.000  0.001  0.018  0.000  0.000  0.000  0.000  0.000  0.000  0.000  0.000  0.000  0.000  0.000  0.000  0.020
   15  0.000  0.000  0.001  0.018  0.000  0.000  0.000  0.000  0.000  0.000  0.000  0.000  0.000  0.000  0.000  0.000  0.020
   16  0.000  0.000  0.001  0.018  0.000  0.000  0.000  0.000  0.000  0.000  0.000  0.000  0.000  0.000  0.000  0.000  0.020
   17  0.000  0.000  0.010  0.011  0.000  0.000  0.000  0.000  0.000  0.000  0.000  0.000  0.000  0.000  0.000  0.000  0.022
   18  0.000  0.000  0.010  0.011  0.000  0.000  0.000  0.000  0.000  0.000  0.000  0.000  0.000  0.000  0.000  0.000  0.022
   19  0.000  0.000  0.010  0.011  0.000  0.000  0.000  0.000  0.000  0.000  0.000  0.000  0.000  0.000  0.000  0.000  0.022
   20  0.000  0.000  0.010  0.011  0.000  0.000  0.000  0.000  0.000  0.000  0.000  0.000  0.000  0.000  0.000  0.000  0.022
   21  0.001  0.000  0.000  0.000  0.000  0.000  0.000  0.004  0.021  0.000  0.000  0.000  0.000  0.000  0.000  0.000  0.027
   22  0.001  0.000  0.000  0.000  0.000  0.000  0.000  0.004  0.021  0.000  0.000  0.000  0.000  0.000  0.000  0.000  0.027
   23  0.001  0.000  0.000  0.000  0.000  0.000  0.000  0.004  0.021  0.000  0.000  0.000  0.000  0.000  0.000  0.000  0.027
   24  0.001  0.000  0.000  0.000  0.000  0.000  0.000  0.004  0.021  0.000  0.000  0.000  0.000  0.000  0.000  0.000  0.027
   25  0.000  0.000  0.000  0.000  0.001  0.000  0.000  0.019  0.033  0.000  0.000  0.000  0.000  0.000  0.000  0.000  0.053
   26  0.000  0.000  0.000  0.000  0.001  0.000  0.000  0.019  0.033  0.000  0.000  0.000  0.000  0.000  0.000  0.000  0.053
   27  0.000  0.000  0.000  0.000  0.001  0.000  0.000  0.019  0.033  0.000  0.000  0.000  0.000  0.000  0.000  0.000  0.053
   28  0.000  0.000  0.000  0.000  0.001  0.000  0.000  0.019  0.033  0.000  0.000  0.000  0.000  0.000  0.000  0.000  0.053
tot    0.004  0.000  0.144  0.267  0.003  0.002  0.004  0.093  0.220  0.000  0.000  0.000  0.001  0.001  0.001  0.000  0.739
```

The filled states of r²SCAN+U, per eV and atom, summed from VASP's projections with a Gaussian of standard deviation 0.15 eV, and the two spectra in barns per eV and atom, are below. Rows with next to no filled states are left out.

| Binding energy (eV) | Si s | Si p | Si d | S s | S p | S d | Mn s | Mn p | Mn d | At 1.5 keV | At 6 keV |
| --- | --- | --- | --- | --- | --- | --- | --- | --- | --- | --- | --- |
| -0.2 | 0.000 | 0.000 | 0.000 | 0.000 | 0.007 | 0.000 | 0.000 | 0.000 | 0.004 | 15.2 | 0.127 |
| 0.0 | 0.000 | 0.000 | 0.000 | 0.000 | 0.054 | 0.000 | 0.000 | 0.000 | 0.037 | 39.9 | 0.337 |
| 0.2 | 0.000 | 0.001 | 0.001 | 0.001 | 0.131 | 0.001 | 0.001 | 0.001 | 0.093 | 67 | 0.577 |
| 0.4 | 0.000 | 0.001 | 0.002 | 0.002 | 0.133 | 0.001 | 0.001 | 0.002 | 0.097 | 80.4 | 0.715 |
| 0.6 | 0.000 | 0.001 | 0.002 | 0.003 | 0.119 | 0.001 | 0.001 | 0.003 | 0.088 | 81.4 | 0.755 |
| 0.8 | 0.000 | 0.002 | 0.003 | 0.004 | 0.114 | 0.001 | 0.001 | 0.003 | 0.087 | 79.7 | 0.778 |
| 1.0 | 0.000 | 0.002 | 0.002 | 0.005 | 0.102 | 0.001 | 0.001 | 0.004 | 0.084 | 81.3 | 0.834 |
| 1.2 | 0.000 | 0.003 | 0.003 | 0.006 | 0.112 | 0.001 | 0.001 | 0.005 | 0.089 | 91.4 | 0.968 |
| 1.4 | 0.000 | 0.003 | 0.004 | 0.006 | 0.156 | 0.001 | 0.001 | 0.008 | 0.094 | 114 | 1.21 |
| 1.6 | 0.000 | 0.004 | 0.005 | 0.007 | 0.239 | 0.002 | 0.002 | 0.013 | 0.103 | 145 | 1.54 |
| 1.8 | 0.001 | 0.005 | 0.005 | 0.006 | 0.321 | 0.002 | 0.003 | 0.017 | 0.103 | 173 | 1.83 |
| 2.0 | 0.001 | 0.005 | 0.006 | 0.005 | 0.348 | 0.002 | 0.003 | 0.018 | 0.097 | 190 | 2.01 |
| 2.2 | 0.001 | 0.006 | 0.006 | 0.005 | 0.360 | 0.002 | 0.004 | 0.019 | 0.107 | 202 | 2.13 |
| 2.4 | 0.001 | 0.008 | 0.007 | 0.005 | 0.361 | 0.003 | 0.005 | 0.022 | 0.119 | 213 | 2.27 |
| 2.6 | 0.002 | 0.011 | 0.009 | 0.006 | 0.381 | 0.003 | 0.007 | 0.026 | 0.154 | 222 | 2.38 |
| 2.8 | 0.002 | 0.011 | 0.008 | 0.007 | 0.322 | 0.003 | 0.008 | 0.025 | 0.192 | 227 | 2.38 |
| 3.0 | 0.002 | 0.012 | 0.006 | 0.007 | 0.251 | 0.003 | 0.009 | 0.021 | 0.294 | 243 | 2.4 |
| 3.2 | 0.002 | 0.016 | 0.006 | 0.008 | 0.255 | 0.003 | 0.011 | 0.021 | 0.481 | 278 | 2.55 |
| 3.4 | 0.003 | 0.016 | 0.005 | 0.009 | 0.235 | 0.004 | 0.013 | 0.019 | 0.677 | 316 | 2.71 |
| 3.6 | 0.003 | 0.014 | 0.004 | 0.009 | 0.194 | 0.004 | 0.014 | 0.014 | 0.836 | 330 | 2.75 |
| 3.8 | 0.002 | 0.012 | 0.004 | 0.008 | 0.181 | 0.004 | 0.015 | 0.012 | 0.755 | 310 | 2.67 |
| 4.0 | 0.002 | 0.015 | 0.004 | 0.009 | 0.205 | 0.004 | 0.019 | 0.011 | 0.486 | 270 | 2.57 |
| 4.2 | 0.002 | 0.019 | 0.004 | 0.008 | 0.216 | 0.003 | 0.020 | 0.011 | 0.332 | 236 | 2.45 |
| 4.4 | 0.001 | 0.022 | 0.004 | 0.007 | 0.208 | 0.003 | 0.015 | 0.011 | 0.315 | 223 | 2.35 |
| 4.6 | 0.001 | 0.034 | 0.004 | 0.007 | 0.249 | 0.004 | 0.013 | 0.013 | 0.338 | 225 | 2.36 |
| 4.8 | 0.001 | 0.039 | 0.004 | 0.007 | 0.259 | 0.004 | 0.016 | 0.012 | 0.293 | 224 | 2.45 |
| 5.0 | 0.001 | 0.041 | 0.003 | 0.007 | 0.257 | 0.003 | 0.020 | 0.011 | 0.228 | 212 | 2.53 |
| 5.2 | 0.001 | 0.046 | 0.003 | 0.009 | 0.258 | 0.003 | 0.023 | 0.011 | 0.161 | 190 | 2.48 |
| 5.4 | 0.001 | 0.039 | 0.002 | 0.008 | 0.205 | 0.003 | 0.020 | 0.009 | 0.093 | 159 | 2.23 |
| 5.6 | 0.001 | 0.033 | 0.001 | 0.007 | 0.165 | 0.002 | 0.018 | 0.008 | 0.069 | 129 | 1.91 |
| 5.8 | 0.001 | 0.029 | 0.001 | 0.007 | 0.140 | 0.002 | 0.016 | 0.007 | 0.056 | 101 | 1.57 |
| 6.0 | 0.001 | 0.019 | 0.000 | 0.005 | 0.090 | 0.001 | 0.011 | 0.005 | 0.031 | 73.7 | 1.19 |
| 6.2 | 0.001 | 0.012 | 0.000 | 0.004 | 0.056 | 0.001 | 0.007 | 0.003 | 0.018 | 49.6 | 0.837 |
| 6.4 | 0.001 | 0.008 | 0.000 | 0.003 | 0.037 | 0.000 | 0.006 | 0.002 | 0.012 | 32 | 0.574 |
| 6.6 | 0.000 | 0.004 | 0.000 | 0.002 | 0.019 | 0.000 | 0.004 | 0.001 | 0.006 | 19.2 | 0.367 |
| 6.8 | 0.000 | 0.002 | 0.000 | 0.001 | 0.009 | 0.000 | 0.002 | 0.000 | 0.003 | 11.6 | 0.246 |
| 7.0 | 0.000 | 0.000 | 0.000 | 0.000 | 0.003 | 0.000 | 0.001 | 0.000 | 0.001 | 16 | 0.416 |
| 7.2 | 0.008 | 0.000 | 0.000 | 0.006 | 0.009 | 0.000 | 0.000 | 0.000 | 0.001 | 46.7 | 1.28 |
| 7.4 | 0.043 | 0.000 | 0.000 | 0.032 | 0.051 | 0.002 | 0.002 | 0.002 | 0.003 | 105 | 2.89 |
| 7.6 | 0.080 | 0.000 | 0.000 | 0.057 | 0.095 | 0.003 | 0.005 | 0.004 | 0.010 | 155 | 4.26 |
| 7.8 | 0.080 | 0.000 | 0.000 | 0.054 | 0.094 | 0.003 | 0.007 | 0.004 | 0.014 | 154 | 4.23 |
| 8.0 | 0.043 | 0.000 | 0.000 | 0.026 | 0.050 | 0.002 | 0.005 | 0.002 | 0.007 | 105 | 2.88 |
| 8.2 | 0.014 | 0.000 | 0.000 | 0.007 | 0.016 | 0.001 | 0.002 | 0.000 | 0.002 | 49.8 | 1.37 |
| 8.4 | 0.002 | 0.000 | 0.000 | 0.001 | 0.003 | 0.000 | 0.000 | 0.000 | 0.000 | 16.4 | 0.452 |
| 12.6 | 0.000 | 0.000 | 0.000 | 0.003 | 0.000 | 0.000 | 0.000 | 0.000 | 0.000 | 53.3 | 1.8 |
| 12.8 | 0.000 | 0.002 | 0.001 | 0.060 | 0.000 | 0.000 | 0.000 | 0.001 | 0.001 | 209 | 7.07 |
| 13.0 | 0.000 | 0.014 | 0.003 | 0.369 | 0.003 | 0.000 | 0.001 | 0.004 | 0.006 | 506 | 17.1 |
| 13.2 | 0.001 | 0.030 | 0.007 | 0.789 | 0.006 | 0.000 | 0.004 | 0.010 | 0.013 | 782 | 26.4 |
| 13.4 | 0.002 | 0.030 | 0.006 | 0.771 | 0.006 | 0.000 | 0.007 | 0.011 | 0.011 | 806 | 27.3 |
| 13.6 | 0.002 | 0.018 | 0.003 | 0.444 | 0.004 | 0.000 | 0.007 | 0.006 | 0.005 | 581 | 19.7 |
| 13.8 | 0.002 | 0.007 | 0.001 | 0.179 | 0.002 | 0.000 | 0.004 | 0.002 | 0.002 | 305 | 10.3 |
| 14.0 | 0.000 | 0.002 | 0.000 | 0.040 | 0.000 | 0.000 | 0.001 | 0.000 | 0.000 | 118 | 4.01 |
| 14.2 | 0.000 | 0.000 | 0.000 | 0.003 | 0.000 | 0.000 | 0.000 | 0.000 | 0.000 | 43.9 | 1.48 |
| 14.4 | 0.002 | 0.000 | 0.000 | 0.010 | 0.001 | 0.000 | 0.000 | 0.000 | 0.000 | 61.2 | 2.04 |
| 14.6 | 0.020 | 0.000 | 0.000 | 0.081 | 0.004 | 0.000 | 0.001 | 0.001 | 0.001 | 148 | 4.93 |
| 14.8 | 0.050 | 0.001 | 0.000 | 0.208 | 0.010 | 0.001 | 0.003 | 0.003 | 0.002 | 242 | 8.06 |
| 15.0 | 0.050 | 0.000 | 0.000 | 0.215 | 0.010 | 0.001 | 0.005 | 0.003 | 0.001 | 255 | 8.51 |
| 15.2 | 0.026 | 0.000 | 0.000 | 0.116 | 0.005 | 0.000 | 0.004 | 0.001 | 0.000 | 179 | 6 |
| 15.4 | 0.008 | 0.000 | 0.000 | 0.037 | 0.001 | 0.000 | 0.002 | 0.000 | 0.000 | 86.6 | 2.91 |
| 15.6 | 0.001 | 0.000 | 0.000 | 0.006 | 0.000 | 0.000 | 0.000 | 0.000 | 0.000 | 28.9 | 0.972 |

The peaks at 1.5 keV are below. A peak's place in LAK is the energy that has the same share of the electrons above it.

| Phase | Binding energy (eV) | In LAK (eV) | Height (b/eV per atom) | Made of |
| --- | --- | --- | --- | --- |
| Mn2SiS4 | 3.6 ± 0.1 | 3.5 | 330 | Mn d 63%, S p 26% |
| Mn2SiS4 | 7.7 ± <0.1 | 7.7 | 162 | Si s 39%, S s 35%, S p 20% |
| Mn2SiS4 | 13.3 ± 0.2 | 13.5 | 833 | S s 97% |
| Mn2SiS4 | 14.9 ± 0.2 | 15.1 | 262 | S s 82%, Si s 15% |

### SiS2, a competing phase

In r²SCAN, on a 5×5×4 mesh, the highest filled level is at 2.5551 eV. The settings and the last cycles are below, and then, as a sample of VASP's projections, those of the highest filled band at the first k-point. The atoms are 4 Si, 8 S, in that order.

```
ENCUT = 500
ISMEAR = 0
SIGMA = 0.03
METAGGA = R2SCAN
LORBIT = 1
RWIGS = 1.11 1.1

       N       E                     dE             d eps       ncg     rms          rms(c)
DAV:   5    -0.108125885535E+03   -0.34409E-04   -0.84979E-04  4344   0.108E-01    0.725E-02
DAV:   6    -0.108125882506E+03    0.30290E-05   -0.88455E-05  3972   0.398E-02
   1 F= -.10812588E+03 E0= -.10812588E+03  d E =-.133352E-15

band    32 # energy    2.37542281 # occ.  2.00000000
ion      s     py     pz     px    dxy    dyz    dz2    dxz  x2-y2    tot
    1  0.000  0.000  0.001  0.000  0.001  0.000  0.001  0.000  0.002  0.007
    2  0.000  0.000  0.001  0.000  0.001  0.000  0.001  0.000  0.002  0.007
    3  0.000  0.000  0.001  0.000  0.001  0.000  0.001  0.000  0.002  0.007
    4  0.000  0.000  0.001  0.000  0.001  0.000  0.001  0.000  0.002  0.007
    5  0.000  0.008  0.010  0.012  0.000  0.000  0.000  0.000  0.000  0.031
    6  0.000  0.008  0.010  0.012  0.000  0.000  0.000  0.000  0.000  0.031
    7  0.000  0.008  0.010  0.012  0.000  0.000  0.000  0.000  0.000  0.031
    8  0.000  0.008  0.010  0.012  0.000  0.000  0.000  0.000  0.000  0.031
    9  0.000  0.019  0.002  0.085  0.000  0.000  0.000  0.000  0.000  0.107
   10  0.000  0.019  0.002  0.085  0.000  0.000  0.000  0.000  0.000  0.107
   11  0.000  0.019  0.002  0.085  0.000  0.000  0.000  0.000  0.000  0.107
   12  0.000  0.019  0.002  0.085  0.000  0.000  0.000  0.000  0.000  0.107
tot    0.004  0.111  0.051  0.388  0.007  0.000  0.006  0.002  0.010  0.580
```

In LAK, on a 5×5×4 mesh, the highest filled level is at 2.5103 eV. The settings and the last cycles are below, and then, as a sample of VASP's projections, those of the highest filled band at the first k-point. The atoms are 4 Si, 8 S, in that order.

```
ENCUT = 500
ISMEAR = 0
SIGMA = 0.03
METAGGA = LAK
LORBIT = 1
RWIGS = 1.11 1.1

       N       E                     dE             d eps       ncg     rms          rms(c)
DAV:   7    -0.430598574566E+02   -0.53705E-04   -0.15665E-04  3732   0.699E-02    0.171E-02
DAV:   8    -0.430598559786E+02    0.14780E-05   -0.68591E-06  2804   0.130E-02
   1 F= -.43059856E+02 E0= -.43059856E+02  d E =-.113068E-21

band    32 # energy    2.34487268 # occ.  2.00000000
ion      s     py     pz     px    dxy    dyz    dz2    dxz  x2-y2    tot
    1  0.000  0.000  0.001  0.000  0.001  0.000  0.001  0.000  0.002  0.007
    2  0.000  0.000  0.001  0.000  0.001  0.000  0.001  0.000  0.002  0.007
    3  0.000  0.000  0.001  0.000  0.001  0.000  0.001  0.000  0.002  0.007
    4  0.000  0.000  0.001  0.000  0.001  0.000  0.001  0.000  0.002  0.007
    5  0.000  0.008  0.010  0.012  0.000  0.000  0.000  0.000  0.000  0.030
    6  0.000  0.008  0.010  0.012  0.000  0.000  0.000  0.000  0.000  0.030
    7  0.000  0.008  0.010  0.012  0.000  0.000  0.000  0.000  0.000  0.030
    8  0.000  0.008  0.010  0.012  0.000  0.000  0.000  0.000  0.000  0.030
    9  0.000  0.020  0.002  0.085  0.000  0.000  0.000  0.000  0.000  0.108
   10  0.000  0.020  0.002  0.085  0.000  0.000  0.000  0.000  0.000  0.108
   11  0.000  0.020  0.002  0.085  0.000  0.000  0.000  0.000  0.000  0.108
   12  0.000  0.020  0.002  0.085  0.000  0.000  0.000  0.000  0.000  0.108
tot    0.004  0.113  0.049  0.388  0.007  0.000  0.006  0.002  0.010  0.579
```

The filled states of r²SCAN, per eV and atom, summed from VASP's projections with a Gaussian of standard deviation 0.15 eV, and the two spectra in barns per eV and atom, are below. Rows with next to no filled states are left out.

| Binding energy (eV) | Si s | Si p | Si d | S s | S p | S d | At 1.5 keV | At 6 keV |
| --- | --- | --- | --- | --- | --- | --- | --- | --- |
| -0.4 | 0.000 | 0.000 | 0.000 | 0.000 | 0.002 | 0.000 | 11.4 | 0.116 |
| -0.2 | 0.000 | 0.000 | 0.001 | 0.000 | 0.039 | 0.000 | 45.1 | 0.462 |
| 0.0 | 0.001 | 0.002 | 0.007 | 0.001 | 0.234 | 0.001 | 113 | 1.16 |
| 0.2 | 0.002 | 0.006 | 0.017 | 0.003 | 0.520 | 0.004 | 191 | 1.97 |
| 0.4 | 0.002 | 0.010 | 0.025 | 0.005 | 0.626 | 0.005 | 235 | 2.46 |
| 0.6 | 0.002 | 0.012 | 0.025 | 0.007 | 0.570 | 0.005 | 229 | 2.44 |
| 0.8 | 0.002 | 0.011 | 0.020 | 0.007 | 0.437 | 0.004 | 189 | 2.07 |
| 1.0 | 0.002 | 0.009 | 0.012 | 0.006 | 0.268 | 0.002 | 148 | 1.68 |
| 1.2 | 0.001 | 0.015 | 0.012 | 0.007 | 0.246 | 0.002 | 135 | 1.6 |
| 1.4 | 0.002 | 0.027 | 0.014 | 0.012 | 0.313 | 0.003 | 150 | 1.83 |
| 1.6 | 0.002 | 0.038 | 0.015 | 0.015 | 0.351 | 0.004 | 173 | 2.15 |
| 1.8 | 0.003 | 0.051 | 0.016 | 0.018 | 0.391 | 0.004 | 190 | 2.38 |
| 2.0 | 0.003 | 0.060 | 0.016 | 0.019 | 0.401 | 0.005 | 189 | 2.4 |
| 2.2 | 0.003 | 0.054 | 0.012 | 0.016 | 0.317 | 0.005 | 173 | 2.23 |
| 2.4 | 0.003 | 0.054 | 0.010 | 0.017 | 0.271 | 0.005 | 153 | 2.04 |
| 2.6 | 0.004 | 0.054 | 0.009 | 0.018 | 0.254 | 0.005 | 133 | 1.85 |
| 2.8 | 0.004 | 0.040 | 0.006 | 0.016 | 0.179 | 0.004 | 104 | 1.5 |
| 3.0 | 0.003 | 0.022 | 0.003 | 0.009 | 0.092 | 0.002 | 77 | 1.1 |
| 3.2 | 0.002 | 0.026 | 0.003 | 0.004 | 0.086 | 0.002 | 76.1 | 0.994 |
| 3.4 | 0.004 | 0.067 | 0.008 | 0.007 | 0.202 | 0.006 | 101 | 1.26 |
| 3.6 | 0.005 | 0.082 | 0.008 | 0.010 | 0.242 | 0.007 | 125 | 1.59 |
| 3.8 | 0.006 | 0.079 | 0.006 | 0.013 | 0.220 | 0.007 | 135 | 1.79 |
| 4.0 | 0.007 | 0.087 | 0.006 | 0.018 | 0.234 | 0.008 | 134 | 1.86 |
| 4.2 | 0.005 | 0.068 | 0.004 | 0.016 | 0.178 | 0.005 | 129 | 1.87 |
| 4.4 | 0.005 | 0.073 | 0.003 | 0.021 | 0.186 | 0.006 | 130 | 1.97 |
| 4.6 | 0.005 | 0.090 | 0.003 | 0.029 | 0.227 | 0.006 | 125 | 1.95 |
| 4.8 | 0.003 | 0.058 | 0.002 | 0.017 | 0.144 | 0.004 | 94.5 | 1.53 |
| 5.0 | 0.004 | 0.012 | 0.000 | 0.008 | 0.033 | 0.001 | 62.4 | 1.22 |
| 5.2 | 0.012 | 0.003 | 0.001 | 0.017 | 0.023 | 0.001 | 65.6 | 1.66 |
| 5.4 | 0.032 | 0.007 | 0.001 | 0.038 | 0.054 | 0.002 | 105 | 2.84 |
| 5.6 | 0.055 | 0.010 | 0.002 | 0.060 | 0.088 | 0.003 | 151 | 4.12 |
| 5.8 | 0.071 | 0.013 | 0.003 | 0.075 | 0.109 | 0.004 | 167 | 4.56 |
| 6.0 | 0.052 | 0.009 | 0.002 | 0.053 | 0.076 | 0.003 | 135 | 3.71 |
| 6.2 | 0.023 | 0.004 | 0.001 | 0.022 | 0.032 | 0.001 | 83.5 | 2.28 |
| 6.4 | 0.010 | 0.002 | 0.000 | 0.008 | 0.013 | 0.001 | 54.9 | 1.49 |
| 6.6 | 0.026 | 0.004 | 0.001 | 0.014 | 0.028 | 0.002 | 64.5 | 1.74 |
| 6.8 | 0.051 | 0.007 | 0.001 | 0.024 | 0.052 | 0.003 | 91.9 | 2.47 |
| 7.0 | 0.066 | 0.008 | 0.002 | 0.028 | 0.064 | 0.004 | 110 | 2.94 |
| 7.2 | 0.064 | 0.007 | 0.001 | 0.022 | 0.057 | 0.004 | 107 | 2.87 |
| 7.4 | 0.057 | 0.005 | 0.001 | 0.017 | 0.048 | 0.003 | 91.6 | 2.45 |
| 7.6 | 0.040 | 0.003 | 0.001 | 0.009 | 0.033 | 0.002 | 74.7 | 1.98 |
| 7.8 | 0.045 | 0.003 | 0.000 | 0.007 | 0.034 | 0.003 | 63.2 | 1.67 |
| 8.0 | 0.042 | 0.002 | 0.000 | 0.004 | 0.030 | 0.002 | 50.7 | 1.33 |
| 8.2 | 0.023 | 0.001 | 0.000 | 0.001 | 0.016 | 0.001 | 32.1 | 0.839 |
| 8.4 | 0.006 | 0.000 | 0.000 | 0.000 | 0.004 | 0.000 | 14.3 | 0.373 |
| 8.6 | 0.000 | 0.000 | 0.000 | 0.000 | 0.000 | 0.000 | 4.24 | 0.11 |
| 11.6 | 0.000 | 0.000 | 0.000 | 0.001 | 0.000 | 0.000 | 33.2 | 1.12 |
| 11.8 | 0.000 | 0.002 | 0.001 | 0.034 | 0.001 | 0.000 | 141 | 4.76 |
| 12.0 | 0.000 | 0.016 | 0.005 | 0.238 | 0.004 | 0.000 | 375 | 12.6 |
| 12.2 | 0.001 | 0.041 | 0.011 | 0.611 | 0.011 | 0.001 | 644 | 21.7 |
| 12.4 | 0.003 | 0.055 | 0.013 | 0.748 | 0.014 | 0.001 | 739 | 24.9 |
| 12.6 | 0.004 | 0.039 | 0.007 | 0.471 | 0.010 | 0.001 | 594 | 20 |
| 12.8 | 0.008 | 0.017 | 0.003 | 0.204 | 0.006 | 0.001 | 391 | 13.1 |
| 13.0 | 0.019 | 0.013 | 0.002 | 0.188 | 0.007 | 0.001 | 287 | 9.58 |
| 13.2 | 0.026 | 0.012 | 0.002 | 0.197 | 0.008 | 0.001 | 250 | 8.35 |
| 13.4 | 0.025 | 0.008 | 0.001 | 0.159 | 0.007 | 0.001 | 202 | 6.74 |
| 13.6 | 0.014 | 0.004 | 0.001 | 0.079 | 0.003 | 0.000 | 135 | 4.49 |
| 13.8 | 0.008 | 0.002 | 0.000 | 0.036 | 0.002 | 0.000 | 94.2 | 3.12 |
| 14.0 | 0.014 | 0.002 | 0.000 | 0.047 | 0.004 | 0.000 | 117 | 3.85 |
| 14.2 | 0.039 | 0.004 | 0.001 | 0.125 | 0.010 | 0.001 | 192 | 6.31 |
| 14.4 | 0.064 | 0.005 | 0.001 | 0.196 | 0.015 | 0.001 | 256 | 8.42 |
| 14.6 | 0.062 | 0.004 | 0.001 | 0.183 | 0.013 | 0.001 | 251 | 8.29 |
| 14.8 | 0.042 | 0.002 | 0.000 | 0.120 | 0.008 | 0.001 | 183 | 6.02 |
| 15.0 | 0.016 | 0.000 | 0.000 | 0.044 | 0.003 | 0.000 | 95.4 | 3.15 |
| 15.2 | 0.002 | 0.000 | 0.000 | 0.005 | 0.000 | 0.000 | 33.6 | 1.11 |

The peaks at 1.5 keV are below. A peak's place in LAK is the energy that has the same share of the electrons above it.

| Phase | Binding energy (eV) | In LAK (eV) | Height (b/eV per atom) | Made of |
| --- | --- | --- | --- | --- |
| SiS2 | 0.5 ± <0.1 | 0.5 | 238 | S p 95% |
| SiS2 | 1.9 ± <0.1 | 1.9 | 192 | S p 80%, S s 11% |
| SiS2 | 3.9 ± <0.1 | 3.9 | 135 | S p 67%, Si p 15%, S s 13% |
| SiS2 | 5.8 ± <0.1 | 5.8 | 167 | S s 45%, Si s 32%, S p 22% |
| SiS2 | 7.1 ± <0.1 | 7.1 | 111 | Si s 52%, S s 26%, S p 21% |
| SiS2 | 12.4 ± 0.1 | 12.5 | 739 | S s 98% |
| SiS2 | 14.5 ± 0.2 | 14.7 | 263 | S s 78%, Si s 20% |

### S, a competing phase

In r²SCAN, on a 4×4×3 mesh, the highest filled level is at 2.4834 eV. The settings and the last cycles are below, and then, as a sample of VASP's projections, those of the highest filled band at the first k-point. The atoms are 32 S, in that order.

```
ENCUT = 500
ISMEAR = 0
SIGMA = 0.03
METAGGA = R2SCAN
LORBIT = 1
RWIGS = 1.1

       N       E                     dE             d eps       ncg     rms          rms(c)
DAV:   5    -0.255742405878E+03   -0.44386E-04   -0.12014E-03  5839   0.855E-02    0.113E-01
DAV:   6    -0.255742408377E+03   -0.24986E-05   -0.11726E-04  4284   0.306E-02
   1 F= -.25574241E+03 E0= -.25574241E+03  d E =-.606249E-17

band    96 # energy    2.48338316 # occ.  2.00000000
ion      s     py     pz     px    dxy    dyz    dz2    dxz  x2-y2    tot
    1  0.001  0.005  0.001  0.013  0.000  0.000  0.000  0.000  0.000  0.020
    2  0.001  0.005  0.001  0.013  0.000  0.000  0.000  0.000  0.000  0.020
    3  0.001  0.005  0.001  0.013  0.000  0.000  0.000  0.000  0.000  0.020
    4  0.001  0.005  0.001  0.013  0.000  0.000  0.000  0.000  0.000  0.020
    5  0.001  0.005  0.001  0.013  0.000  0.000  0.000  0.000  0.000  0.020
    6  0.001  0.005  0.001  0.013  0.000  0.000  0.000  0.000  0.000  0.020
    7  0.001  0.005  0.001  0.013  0.000  0.000  0.000  0.000  0.000  0.020
    8  0.001  0.005  0.001  0.013  0.000  0.000  0.000  0.000  0.000  0.020
    9  0.001  0.004  0.000  0.012  0.000  0.000  0.001  0.000  0.000  0.017
   10  0.001  0.004  0.000  0.012  0.000  0.000  0.001  0.000  0.000  0.017
   11  0.001  0.004  0.000  0.012  0.000  0.000  0.001  0.000  0.000  0.017
   12  0.001  0.004  0.000  0.012  0.000  0.000  0.001  0.000  0.000  0.017
   13  0.001  0.004  0.000  0.012  0.000  0.000  0.001  0.000  0.000  0.017
   14  0.001  0.004  0.000  0.012  0.000  0.000  0.001  0.000  0.000  0.017
   15  0.001  0.004  0.000  0.012  0.000  0.000  0.001  0.000  0.000  0.017
   16  0.001  0.004  0.000  0.012  0.000  0.000  0.001  0.000  0.000  0.017
   17  0.000  0.006  0.000  0.013  0.000  0.000  0.001  0.000  0.000  0.020
   18  0.000  0.006  0.000  0.013  0.000  0.000  0.001  0.000  0.000  0.020
   19  0.000  0.006  0.000  0.013  0.000  0.000  0.001  0.000  0.000  0.020
   20  0.000  0.006  0.000  0.013  0.000  0.000  0.001  0.000  0.000  0.020
   21  0.000  0.006  0.000  0.013  0.000  0.000  0.001  0.000  0.000  0.020
   22  0.000  0.006  0.000  0.013  0.000  0.000  0.001  0.000  0.000  0.020
   23  0.000  0.006  0.000  0.013  0.000  0.000  0.001  0.000  0.000  0.020
   24  0.000  0.006  0.000  0.013  0.000  0.000  0.001  0.000  0.000  0.020
   25  0.001  0.006  0.000  0.014  0.000  0.000  0.000  0.000  0.000  0.022
   26  0.001  0.006  0.000  0.014  0.000  0.000  0.000  0.000  0.000  0.022
   27  0.001  0.006  0.000  0.014  0.000  0.000  0.000  0.000  0.000  0.022
   28  0.001  0.006  0.000  0.014  0.000  0.000  0.000  0.000  0.000  0.022
   29  0.001  0.006  0.000  0.014  0.000  0.000  0.000  0.000  0.000  0.022
   30  0.001  0.006  0.000  0.014  0.000  0.000  0.000  0.000  0.000  0.022
   31  0.001  0.006  0.000  0.014  0.000  0.000  0.000  0.000  0.000  0.022
   32  0.001  0.006  0.000  0.014  0.000  0.000  0.000  0.000  0.000  0.022
tot    0.023  0.171  0.011  0.410  0.005  0.005  0.011  0.004  0.001  0.641
```

In LAK, on a 4×4×3 mesh, the highest filled level is at 2.4251 eV. The settings and the last cycles are below, and then, as a sample of VASP's projections, those of the highest filled band at the first k-point. The atoms are 32 S, in that order.

```
ENCUT = 500
ISMEAR = 0
SIGMA = 0.03
METAGGA = LAK
LORBIT = 1
RWIGS = 1.1

       N       E                     dE             d eps       ncg     rms          rms(c)
DAV:   7    -0.670876020978E+02   -0.61685E-04   -0.16097E-04  4564   0.362E-02    0.196E-02
DAV:   8    -0.670875950572E+02    0.70406E-05   -0.14060E-05  2844   0.124E-02
   1 F= -.67087595E+02 E0= -.67087595E+02  d E =-.262298E-12

band    96 # energy    2.42507646 # occ.  2.00000000
ion      s     py     pz     px    dxy    dyz    dz2    dxz  x2-y2    tot
    1  0.001  0.005  0.001  0.013  0.000  0.000  0.000  0.000  0.000  0.020
    2  0.001  0.005  0.001  0.013  0.000  0.000  0.000  0.000  0.000  0.020
    3  0.001  0.005  0.001  0.013  0.000  0.000  0.000  0.000  0.000  0.020
    4  0.001  0.005  0.001  0.013  0.000  0.000  0.000  0.000  0.000  0.020
    5  0.001  0.005  0.001  0.013  0.000  0.000  0.000  0.000  0.000  0.020
    6  0.001  0.005  0.001  0.013  0.000  0.000  0.000  0.000  0.000  0.020
    7  0.001  0.005  0.001  0.013  0.000  0.000  0.000  0.000  0.000  0.020
    8  0.001  0.005  0.001  0.013  0.000  0.000  0.000  0.000  0.000  0.020
    9  0.001  0.004  0.000  0.011  0.000  0.000  0.001  0.000  0.000  0.017
   10  0.001  0.004  0.000  0.011  0.000  0.000  0.001  0.000  0.000  0.017
   11  0.001  0.004  0.000  0.011  0.000  0.000  0.001  0.000  0.000  0.017
   12  0.001  0.004  0.000  0.011  0.000  0.000  0.001  0.000  0.000  0.017
   13  0.001  0.004  0.000  0.011  0.000  0.000  0.001  0.000  0.000  0.017
   14  0.001  0.004  0.000  0.011  0.000  0.000  0.001  0.000  0.000  0.017
   15  0.001  0.004  0.000  0.011  0.000  0.000  0.001  0.000  0.000  0.017
   16  0.001  0.004  0.000  0.011  0.000  0.000  0.001  0.000  0.000  0.017
   17  0.000  0.006  0.000  0.013  0.000  0.000  0.001  0.000  0.000  0.020
   18  0.000  0.006  0.000  0.013  0.000  0.000  0.001  0.000  0.000  0.020
   19  0.000  0.006  0.000  0.013  0.000  0.000  0.001  0.000  0.000  0.020
   20  0.000  0.006  0.000  0.013  0.000  0.000  0.001  0.000  0.000  0.020
   21  0.000  0.006  0.000  0.013  0.000  0.000  0.001  0.000  0.000  0.020
   22  0.000  0.006  0.000  0.013  0.000  0.000  0.001  0.000  0.000  0.020
   23  0.000  0.006  0.000  0.013  0.000  0.000  0.001  0.000  0.000  0.020
   24  0.000  0.006  0.000  0.013  0.000  0.000  0.001  0.000  0.000  0.020
   25  0.001  0.006  0.000  0.014  0.000  0.000  0.000  0.000  0.000  0.022
   26  0.001  0.006  0.000  0.014  0.000  0.000  0.000  0.000  0.000  0.022
   27  0.001  0.006  0.000  0.014  0.000  0.000  0.000  0.000  0.000  0.022
   28  0.001  0.006  0.000  0.014  0.000  0.000  0.000  0.000  0.000  0.022
   29  0.001  0.006  0.000  0.014  0.000  0.000  0.000  0.000  0.000  0.022
   30  0.001  0.006  0.000  0.014  0.000  0.000  0.000  0.000  0.000  0.022
   31  0.001  0.006  0.000  0.014  0.000  0.000  0.000  0.000  0.000  0.022
   32  0.001  0.006  0.000  0.014  0.000  0.000  0.000  0.000  0.000  0.022
tot    0.023  0.170  0.011  0.409  0.005  0.005  0.011  0.004  0.001  0.639
```

The filled states of r²SCAN, per eV and atom, summed from VASP's projections with a Gaussian of standard deviation 0.15 eV, and the two spectra in barns per eV and atom, are below. Rows with next to no filled states are left out.

| Binding energy (eV) | S s | S p | S d | At 1.5 keV | At 6 keV |
| --- | --- | --- | --- | --- | --- |
| -0.2 | 0.000 | 0.006 | 0.000 | 10.6 | 0.127 |
| 0.0 | 0.002 | 0.050 | 0.002 | 29.6 | 0.354 |
| 0.2 | 0.005 | 0.134 | 0.006 | 58.7 | 0.703 |
| 0.4 | 0.006 | 0.165 | 0.008 | 105 | 1.26 |
| 0.6 | 0.012 | 0.350 | 0.017 | 187 | 2.23 |
| 0.8 | 0.024 | 0.723 | 0.035 | 285 | 3.39 |
| 1.0 | 0.028 | 0.852 | 0.040 | 340 | 4.04 |
| 1.2 | 0.025 | 0.764 | 0.034 | 335 | 3.97 |
| 1.4 | 0.022 | 0.659 | 0.026 | 293 | 3.5 |
| 1.6 | 0.020 | 0.544 | 0.021 | 233 | 2.8 |
| 1.8 | 0.013 | 0.352 | 0.013 | 155 | 1.87 |
| 2.0 | 0.004 | 0.110 | 0.004 | 77.1 | 0.936 |
| 2.2 | 0.000 | 0.014 | 0.001 | 30.8 | 0.384 |
| 2.4 | 0.002 | 0.021 | 0.002 | 24.1 | 0.34 |
| 2.6 | 0.007 | 0.079 | 0.006 | 42.4 | 0.644 |
| 2.8 | 0.013 | 0.131 | 0.009 | 67.5 | 1.07 |
| 3.0 | 0.023 | 0.170 | 0.012 | 85.8 | 1.41 |
| 3.2 | 0.021 | 0.146 | 0.009 | 98.9 | 1.61 |
| 3.4 | 0.018 | 0.185 | 0.006 | 130 | 2.06 |
| 3.6 | 0.037 | 0.373 | 0.009 | 187 | 2.92 |
| 3.8 | 0.053 | 0.469 | 0.011 | 237 | 3.75 |
| 4.0 | 0.057 | 0.482 | 0.011 | 257 | 4.11 |
| 4.2 | 0.056 | 0.487 | 0.011 | 242 | 3.85 |
| 4.4 | 0.039 | 0.368 | 0.008 | 193 | 3.04 |
| 4.6 | 0.020 | 0.210 | 0.005 | 139 | 2.11 |
| 4.8 | 0.015 | 0.191 | 0.005 | 106 | 1.56 |
| 5.0 | 0.014 | 0.192 | 0.005 | 91.7 | 1.34 |
| 5.2 | 0.011 | 0.130 | 0.003 | 90.7 | 1.42 |
| 5.4 | 0.025 | 0.167 | 0.004 | 113 | 1.93 |
| 5.6 | 0.045 | 0.263 | 0.006 | 150 | 2.64 |
| 5.8 | 0.049 | 0.313 | 0.007 | 172 | 3 |
| 6.0 | 0.045 | 0.313 | 0.007 | 164 | 2.77 |
| 6.2 | 0.026 | 0.211 | 0.005 | 142 | 2.15 |
| 6.4 | 0.006 | 0.272 | 0.013 | 131 | 1.63 |
| 6.6 | 0.002 | 0.399 | 0.022 | 115 | 1.24 |
| 6.8 | 0.001 | 0.136 | 0.007 | 70.8 | 0.719 |
| 7.0 | 0.000 | 0.009 | 0.001 | 25.7 | 0.256 |
| 8.2 | 0.002 | 0.000 | 0.000 | 27 | 0.902 |
| 8.4 | 0.038 | 0.004 | 0.000 | 89 | 2.97 |
| 8.6 | 0.166 | 0.018 | 0.001 | 177 | 5.91 |
| 8.8 | 0.215 | 0.024 | 0.001 | 231 | 7.71 |
| 9.0 | 0.189 | 0.024 | 0.001 | 217 | 7.22 |
| 9.2 | 0.126 | 0.017 | 0.000 | 151 | 5.03 |
| 9.4 | 0.035 | 0.005 | 0.000 | 74 | 2.46 |
| 9.6 | 0.003 | 0.000 | 0.000 | 23.4 | 0.777 |
| 10.4 | 0.001 | 0.000 | 0.000 | 47 | 1.51 |
| 10.6 | 0.041 | 0.012 | 0.001 | 192 | 6.17 |
| 10.8 | 0.349 | 0.098 | 0.011 | 440 | 14.1 |
| 11.0 | 0.663 | 0.185 | 0.020 | 567 | 18.3 |
| 11.2 | 0.298 | 0.082 | 0.009 | 413 | 13.3 |
| 11.4 | 0.032 | 0.009 | 0.001 | 170 | 5.48 |
| 11.6 | 0.001 | 0.000 | 0.000 | 39.6 | 1.28 |
| 13.6 | 0.016 | 0.003 | 0.000 | 142 | 4.68 |
| 13.8 | 0.236 | 0.044 | 0.006 | 389 | 12.8 |
| 14.0 | 0.710 | 0.132 | 0.018 | 590 | 19.4 |
| 14.2 | 0.454 | 0.084 | 0.012 | 498 | 16.3 |
| 14.4 | 0.061 | 0.011 | 0.002 | 234 | 7.67 |
| 14.6 | 0.002 | 0.000 | 0.000 | 61 | 2 |
| 15.8 | 0.007 | 0.001 | 0.000 | 109 | 3.64 |
| 16.0 | 0.159 | 0.016 | 0.003 | 338 | 11.3 |
| 16.2 | 0.676 | 0.067 | 0.011 | 585 | 19.6 |
| 16.4 | 0.606 | 0.060 | 0.009 | 567 | 19 |
| 16.6 | 0.121 | 0.012 | 0.002 | 337 | 11.3 |
| 16.8 | 0.043 | 0.003 | 0.000 | 221 | 7.41 |
| 17.0 | 0.267 | 0.020 | 0.003 | 282 | 9.49 |
| 17.2 | 0.372 | 0.027 | 0.004 | 305 | 10.3 |
| 17.4 | 0.111 | 0.008 | 0.001 | 192 | 6.47 |
| 17.6 | 0.008 | 0.001 | 0.000 | 67.9 | 2.29 |

The peaks at 1.5 keV are below. A peak's place in LAK is the energy that has the same share of the electrons above it.

| Phase | Binding energy (eV) | In LAK (eV) | Height (b/eV per atom) | Made of |
| --- | --- | --- | --- | --- |
| S | 1.1 ± <0.1 | 1.1 | 344 | S p 91% |
| S | 4.0 ± <0.1 | 4.0 | 257 | S p 74%, S s 26% |
| S | 5.8 ± <0.1 | 5.8 | 172 | S p 68%, S s 32% |
| S | 8.9 ± <0.1 | 8.9 | 232 | S s 96% |
| S | 11.0 ± 0.1 | 11.1 | 567 | S s 92% |
| S | 14.0 ± 0.1 | 14.1 | 590 | S s 94% |
| S | 16.3 ± 0.1 | 16.4 | 618 | S s 97% |
| S | 17.1 ± 0.1 | 17.2 | 311 | S s 98% |

### SiO2, a competing phase

In r²SCAN, on a 7×7×5 mesh, the highest filled level is at 1.4770 eV. The settings and the last cycles are below, and then, as a sample of VASP's projections, those of the highest filled band at the first k-point. The atoms are 6 O, 3 Si, in that order.

```
ENCUT = 500
ISMEAR = 0
SIGMA = 0.03
METAGGA = R2SCAN
LORBIT = 1
RWIGS = 0.85 1.11

       N       E                     dE             d eps       ncg     rms          rms(c)
DAV:   6    -0.895651252120E+02   -0.15830E-04   -0.25796E-05  2272   0.461E-02    0.305E-02
DAV:   7    -0.895651270239E+02   -0.18119E-05   -0.48084E-06  1920   0.282E-02
   1 F= -.89565127E+02 E0= -.89565127E+02  d E =-.751744E-11

band    24 # energy    1.21641412 # occ.  2.00000000
ion      s     py     pz     px    dxy    dyz    dz2    dxz  x2-y2    tot
    1  0.000  0.007  0.005  0.031  0.000  0.000  0.000  0.000  0.000  0.043
    2  0.000  0.025  0.057  0.025  0.000  0.000  0.000  0.000  0.000  0.107
    3  0.000  0.064  0.097  0.040  0.000  0.000  0.000  0.000  0.000  0.201
    4  0.000  0.084  0.089  0.017  0.000  0.000  0.000  0.000  0.000  0.191
    5  0.000  0.007  0.069  0.051  0.000  0.000  0.000  0.000  0.000  0.127
    6  0.000  0.015  0.001  0.017  0.000  0.000  0.000  0.000  0.000  0.034
    7  0.000  0.001  0.001  0.000  0.004  0.001  0.000  0.000  0.000  0.007
    8  0.000  0.000  0.002  0.000  0.001  0.002  0.000  0.000  0.002  0.007
    9  0.000  0.000  0.000  0.001  0.001  0.000  0.000  0.000  0.004  0.007
tot    0.001  0.203  0.321  0.183  0.006  0.003  0.000  0.001  0.006  0.725
```

In LAK, on a 7×7×5 mesh, the highest filled level is at 1.5102 eV. The settings and the last cycles are below, and then, as a sample of VASP's projections, those of the highest filled band at the first k-point. The atoms are 6 O, 3 Si, in that order.

```
ENCUT = 500
ISMEAR = 0
SIGMA = 0.03
METAGGA = LAK
LORBIT = 1
RWIGS = 0.85 1.11

       N       E                     dE             d eps       ncg     rms          rms(c)
DAV:   6    -0.687094091245E+02   -0.84501E-05   -0.16102E-04  3456   0.111E-01    0.322E-02
DAV:   7    -0.687094092680E+02   -0.14358E-06   -0.61803E-05  2704   0.864E-02
   1 F= -.68709409E+02 E0= -.68709409E+02  d E =-.881222E-20

band    24 # energy    1.25683753 # occ.  2.00000000
ion      s     py     pz     px    dxy    dyz    dz2    dxz  x2-y2    tot
    1  0.000  0.004  0.002  0.029  0.000  0.000  0.000  0.000  0.000  0.036
    2  0.000  0.023  0.065  0.033  0.000  0.000  0.000  0.000  0.000  0.121
    3  0.000  0.067  0.091  0.035  0.000  0.000  0.000  0.000  0.000  0.195
    4  0.000  0.089  0.095  0.015  0.000  0.000  0.000  0.000  0.000  0.200
    5  0.000  0.005  0.060  0.047  0.000  0.000  0.000  0.000  0.000  0.111
    6  0.000  0.013  0.004  0.024  0.000  0.000  0.000  0.000  0.000  0.040
    7  0.000  0.001  0.001  0.000  0.005  0.001  0.000  0.000  0.000  0.007
    8  0.000  0.000  0.002  0.000  0.001  0.001  0.000  0.000  0.002  0.007
    9  0.000  0.000  0.001  0.000  0.001  0.000  0.000  0.001  0.004  0.007
tot    0.001  0.201  0.321  0.184  0.006  0.003  0.000  0.001  0.006  0.723
```

The filled states of r²SCAN, per eV and atom, summed from VASP's projections with a Gaussian of standard deviation 0.15 eV, and the two spectra in barns per eV and atom, are below. Rows with next to no filled states are left out.

| Binding energy (eV) | O s | O p | Si s | Si p | Si d | At 1.5 keV | At 6 keV |
| --- | --- | --- | --- | --- | --- | --- | --- |
| -0.4 | 0.000 | 0.002 | 0.000 | 0.000 | 0.000 | 3.33 | 0.0206 |
| -0.2 | 0.000 | 0.057 | 0.000 | 0.000 | 0.001 | 12.4 | 0.0777 |
| 0.0 | 0.001 | 0.331 | 0.001 | 0.002 | 0.005 | 28 | 0.179 |
| 0.2 | 0.002 | 0.565 | 0.002 | 0.004 | 0.011 | 41.4 | 0.274 |
| 0.4 | 0.003 | 0.496 | 0.002 | 0.004 | 0.012 | 46.6 | 0.328 |
| 0.6 | 0.004 | 0.448 | 0.002 | 0.006 | 0.015 | 49.6 | 0.375 |
| 0.8 | 0.005 | 0.540 | 0.003 | 0.009 | 0.022 | 57.2 | 0.452 |
| 1.0 | 0.007 | 0.697 | 0.004 | 0.012 | 0.036 | 65.6 | 0.525 |
| 1.2 | 0.007 | 0.696 | 0.004 | 0.013 | 0.044 | 68 | 0.543 |
| 1.4 | 0.007 | 0.626 | 0.003 | 0.013 | 0.047 | 63.9 | 0.514 |
| 1.6 | 0.008 | 0.518 | 0.002 | 0.014 | 0.040 | 57.2 | 0.472 |
| 1.8 | 0.007 | 0.424 | 0.002 | 0.013 | 0.034 | 52.4 | 0.446 |
| 2.0 | 0.008 | 0.459 | 0.003 | 0.015 | 0.039 | 50.6 | 0.44 |
| 2.2 | 0.008 | 0.432 | 0.002 | 0.016 | 0.038 | 49 | 0.436 |
| 2.4 | 0.007 | 0.367 | 0.002 | 0.014 | 0.034 | 48.1 | 0.455 |
| 2.6 | 0.010 | 0.382 | 0.005 | 0.015 | 0.035 | 51 | 0.526 |
| 2.8 | 0.013 | 0.404 | 0.005 | 0.020 | 0.036 | 55.7 | 0.607 |
| 3.0 | 0.016 | 0.398 | 0.005 | 0.027 | 0.033 | 56.5 | 0.627 |
| 3.2 | 0.016 | 0.370 | 0.003 | 0.032 | 0.028 | 47 | 0.52 |
| 3.4 | 0.006 | 0.146 | 0.001 | 0.014 | 0.011 | 27.7 | 0.303 |
| 3.6 | 0.001 | 0.014 | 0.000 | 0.001 | 0.001 | 10.3 | 0.111 |
| 4.2 | 0.000 | 0.002 | 0.000 | 0.001 | 0.000 | 3.1 | 0.023 |
| 4.4 | 0.000 | 0.029 | 0.000 | 0.009 | 0.003 | 11.5 | 0.0868 |
| 4.6 | 0.001 | 0.141 | 0.001 | 0.046 | 0.012 | 28.2 | 0.218 |
| 4.8 | 0.002 | 0.295 | 0.002 | 0.098 | 0.024 | 49.3 | 0.389 |
| 5.0 | 0.003 | 0.379 | 0.003 | 0.130 | 0.028 | 67.7 | 0.542 |
| 5.2 | 0.003 | 0.457 | 0.004 | 0.165 | 0.030 | 77.9 | 0.628 |
| 5.4 | 0.002 | 0.474 | 0.003 | 0.176 | 0.028 | 72.1 | 0.6 |
| 5.6 | 0.002 | 0.213 | 0.004 | 0.079 | 0.012 | 52.6 | 0.507 |
| 5.8 | 0.002 | 0.092 | 0.008 | 0.031 | 0.005 | 39.1 | 0.524 |
| 6.0 | 0.004 | 0.118 | 0.017 | 0.036 | 0.007 | 40.8 | 0.7 |
| 6.2 | 0.006 | 0.148 | 0.025 | 0.044 | 0.009 | 47 | 0.878 |
| 6.4 | 0.006 | 0.136 | 0.026 | 0.039 | 0.008 | 45.5 | 0.884 |
| 6.6 | 0.004 | 0.074 | 0.017 | 0.021 | 0.004 | 37.9 | 0.774 |
| 6.8 | 0.003 | 0.054 | 0.016 | 0.013 | 0.003 | 37.8 | 0.828 |
| 7.0 | 0.005 | 0.086 | 0.030 | 0.019 | 0.005 | 52.1 | 1.2 |
| 7.2 | 0.010 | 0.149 | 0.058 | 0.030 | 0.008 | 68.7 | 1.61 |
| 7.4 | 0.010 | 0.149 | 0.061 | 0.028 | 0.008 | 65.8 | 1.56 |
| 7.6 | 0.003 | 0.052 | 0.022 | 0.009 | 0.003 | 45.2 | 1.09 |
| 7.8 | 0.002 | 0.025 | 0.013 | 0.004 | 0.001 | 35.1 | 0.876 |
| 8.0 | 0.003 | 0.052 | 0.030 | 0.006 | 0.002 | 52.1 | 1.35 |
| 8.2 | 0.007 | 0.134 | 0.081 | 0.015 | 0.004 | 82.3 | 2.14 |
| 8.4 | 0.008 | 0.166 | 0.103 | 0.017 | 0.005 | 92.4 | 2.42 |
| 8.6 | 0.004 | 0.087 | 0.058 | 0.007 | 0.002 | 72.4 | 1.92 |
| 8.8 | 0.002 | 0.048 | 0.034 | 0.003 | 0.001 | 44.4 | 1.19 |
| 9.0 | 0.001 | 0.024 | 0.018 | 0.001 | 0.000 | 24 | 0.653 |
| 9.2 | 0.000 | 0.010 | 0.008 | 0.000 | 0.000 | 11.3 | 0.312 |
| 9.4 | 0.000 | 0.002 | 0.001 | 0.000 | 0.000 | 4.11 | 0.114 |
| 17.8 | 0.018 | 0.000 | 0.000 | 0.002 | 0.001 | 189 | 3.64 |
| 18.0 | 0.347 | 0.003 | 0.000 | 0.036 | 0.016 | 547 | 10.5 |
| 18.2 | 1.216 | 0.012 | 0.001 | 0.128 | 0.057 | 882 | 17 |
| 18.4 | 0.855 | 0.009 | 0.003 | 0.090 | 0.039 | 833 | 16.1 |
| 18.6 | 0.283 | 0.004 | 0.012 | 0.025 | 0.011 | 551 | 10.8 |
| 18.8 | 0.315 | 0.005 | 0.025 | 0.023 | 0.010 | 370 | 7.35 |
| 19.0 | 0.215 | 0.003 | 0.020 | 0.015 | 0.006 | 303 | 6.12 |
| 19.2 | 0.212 | 0.004 | 0.029 | 0.011 | 0.005 | 296 | 6.06 |
| 19.4 | 0.289 | 0.005 | 0.044 | 0.013 | 0.006 | 313 | 6.48 |
| 19.6 | 0.222 | 0.004 | 0.039 | 0.007 | 0.003 | 321 | 6.7 |
| 19.8 | 0.278 | 0.005 | 0.056 | 0.006 | 0.003 | 316 | 6.65 |
| 20.0 | 0.239 | 0.004 | 0.051 | 0.004 | 0.002 | 267 | 5.65 |
| 20.2 | 0.117 | 0.002 | 0.026 | 0.001 | 0.001 | 170 | 3.61 |
| 20.4 | 0.037 | 0.001 | 0.009 | 0.000 | 0.000 | 78 | 1.66 |
| 20.6 | 0.004 | 0.000 | 0.001 | 0.000 | 0.000 | 24.9 | 0.53 |

The peaks at 1.5 keV are below. A peak's place in LAK is the energy that has the same share of the electrons above it.

| Phase | Binding energy (eV) | In LAK (eV) | Height (b/eV per atom) | Made of |
| --- | --- | --- | --- | --- |
| SiO2 | 1.2 ± <0.1 | 1.2 | 68 | O p 79%, O s 12% |
| SiO2 | 2.9 ± <0.1 | 2.9 | 57 | O p 56%, O s 26%, Si p 11% |
| SiO2 | 5.2 ± 0.1 | 5.3 | 77.9 | Si p 49%, O p 43% |
| SiO2 | 6.3 ± 0.1 | 6.4 | 47.5 | Si s 45%, O p 22%, Si p 20%, O s 13% |
| SiO2 | 7.3 ± 0.1 | 7.4 | 70.5 | Si s 65%, O p 14%, O s 12% |
| SiO2 | 8.4 ± 0.1 | 8.5 | 92.4 | Si s 79%, O p 11% |
| SiO2 | 18.3 ± 0.6 | 18.9 | 911 | O s 97% |
| SiO2 | 19.7 ± 0.5 | 20.2 | 321 | O s 86%, Si s 14% |

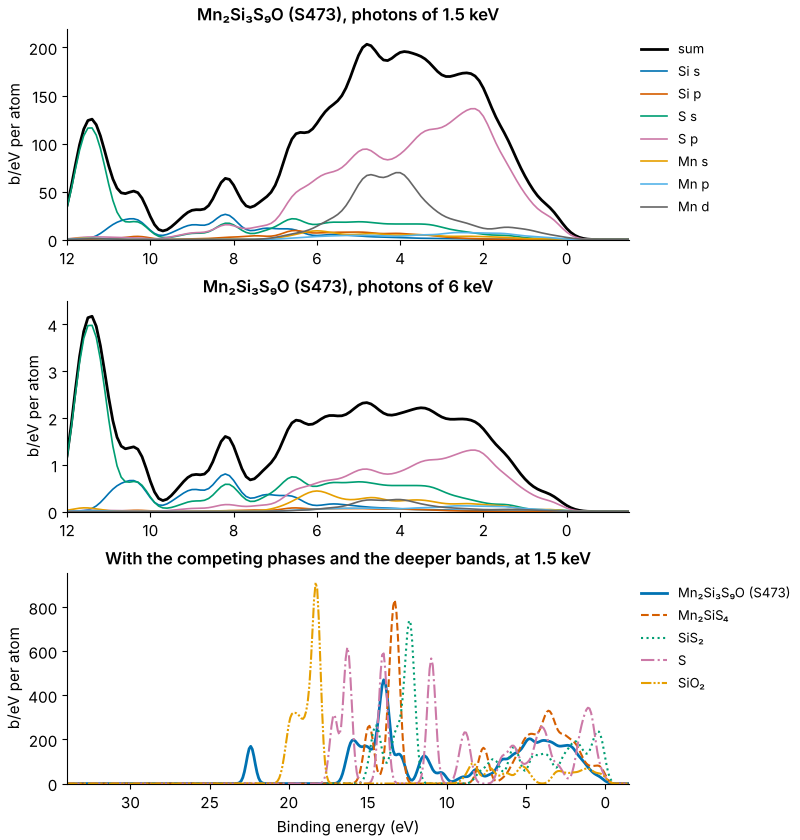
The valence photoemission of Mn2Si3S9O (S473) in r²SCAN+U without spin–orbit coupling, by orbital at two photon energies, and beside its competing phases. Each crystal's energies are counted from its own valence top, or Fermi level if it has no gap, and lines are drawn 0.6 eV wide. The first two panels are scaled to the upper band, so a deeper peak may run off them.


Each is the whole time from the start to the converged result. Like runs can differ several times over from one machine to another.

```
```

## Native point defects in polymorph S473 of Mn₂Si₃S₉O

### The set-up

The host is state S473. Its space group is Cm, with 15 atoms in its smallest cell.

Each defect is put in a supercell of 90 atoms, whose edges are 11.92, 11.92 and 14.73 Å and whose angles are 92.0°, 99.1° and 64.6°. A defect lies 11.92 Å from its nearest image. The supercell's vectors are the rows (−3, −1, 0), (−3, 1, 0) and (0, 0, −1) in the small cell's. The cell is held at the perfect crystal's size and shape, as suits a dilute defect, and all the atoms move, with no symmetry imposed.

The energies are from VASP in r²SCAN+rVV10, with plane waves to 420 eV and lighter PAW datasets than the crystal's own relaxation had, as is usual for supercells. The supercell's k-mesh is 2×2×2, with a Gaussian smearing of 0.1 eV. The atoms are relaxed on it. A mesh with one more point along each axis then gives the energies that are used, and the difference measures their error. VASP's output for the small cell, with these settings, ended as follows.

```
       N       E                     dE             d eps       ncg     rms          rms(c)
...
DAV:  12    -0.143755337229E+03    0.10605E-01   -0.13240E-01 24512   0.155E+00    0.968E-01
DAV:  13    -0.143755047735E+03    0.28949E-03   -0.10922E-02 24680   0.423E-01    0.513E-01
DAV:  14    -0.143755274800E+03   -0.22707E-03   -0.30148E-03 24256   0.202E-01    0.210E-01
DAV:  15    -0.143755583647E+03   -0.30885E-03   -0.51903E-04 25368   0.914E-02    0.119E-01
DAV:  16    -0.143755649166E+03   -0.65518E-04   -0.13397E-04 25536   0.460E-02    0.774E-02
DAV:  17    -0.143755768126E+03   -0.11896E-03   -0.68090E-05 24224   0.476E-02    0.336E-02
DAV:  18    -0.143755786279E+03   -0.18153E-04   -0.35419E-05 24016   0.302E-02    0.217E-02
DAV:  19    -0.143755788632E+03   -0.23528E-05   -0.79007E-06 12760   0.120E-02
   1 F= -.14375579E+03 E0= -.14375064E+03  d E =-.102978E-01  mag=     8.3349

  free  energy   TOTEN  =      -143.75578863 eV
  energy  without entropy=     -143.74549082  energy(sigma->0) =     -143.75063973
```

VASP's last iterations for it, and its energy in eV, were these.

```
       N       E                     dE             d eps       ncg     rms          rms(c)
...
DAV:   8    -0.862637008519E+03    0.92447E-02   -0.16369E-02 14832   0.328E-01    0.409E-01
DAV:   9    -0.862634372665E+03    0.26359E-02   -0.88907E-03 15208   0.231E-01    0.337E-01
DAV:  10    -0.862634098995E+03    0.27367E-03   -0.22230E-03 12640   0.851E-02    0.335E-01
DAV:  11    -0.862633841877E+03    0.25712E-03   -0.14941E-04  7568   0.340E-02    0.271E-01
DAV:  12    -0.862632883474E+03    0.95840E-03   -0.17807E-03 13584   0.145E-01    0.140E-01
DAV:  13    -0.862632922012E+03   -0.38538E-04   -0.12870E-03 12264   0.557E-02
   1 F= -.86263292E+03 E0= -.86261361E+03  d E =-.386184E-01  mag=    50.9745

  free  energy   TOTEN  =      -862.63292201 eV
  energy  without entropy=     -862.59430359  energy(sigma->0) =     -862.61361280
```

With the second sampling of k, which measures the error of the first, it gave this.

```
   1 F= -.86260712E+03 E0= -.86257556E+03  d E =-.631143E-01  mag=    50.5306
```

With these settings the largest force in the small cell was 0.626 eV/Å, so its atoms were relaxed again, which left 0.048 eV/Å on a 10×5×3 mesh. The perfect supercell's energy is −862.6136 eV, or −9.5846 eV per atom, against −143.7506/15 = −9.5834 from the small cell on that mesh. On the denser mesh the supercell's is −862.5756 eV, which is the one that the defects are compared with. The ions' moments start with 2 Mn up and 1 S down in the cell of 15 atoms, an order taken from the study of its magnetism. A Hubbard term is added, with U − J = 1.8 eV on the d shell of Mn (fitted so that the shell has HSE06's moment), in the crystal and in every phase that holds that element.

A defect's formation energy is

E_f = E_defect − E_perfect − Σ n_i μ_i,

where n_i atoms of element i are added from a reservoir at the chemical potential μ_i. With no gap to speak of in these runs, the electrons screen any charge, so only neutral cells are needed.

### The chemical potentials

The potentials must add up to the crystal's energy, and mustn't be so high that another phase would grow instead. From the competing phases that the structure search had relaxed in its learned potential, those that bound this region were picked, with the pure elements, and calculated with the supercells' settings. Each takes the form that that potential puts lowest at 0 K, or a nearly equal one, so molecular elements are solids or lone molecules with no thermal energy. A U suits ions and not metals, so the pure metals that have one, and their alloys, may be far too high, the more so if they ran without moments. That shifts their Δμ and every value against the pure elements, but cancels under any condition that those phases don't bound. A phase whose cell had already been relaxed in DFT, for the crystal's stability, keeps that cell, and only its atoms move.

VASP's last line for each phase is this, with the cell that it's for.

```
Si4S16Mn8       1 F= -.29952230E+03 E0= -.29952230E+03  d E =-.191889E-16  mag=    40.0016
Mn29            1 F= -.37471310E+03 E0= -.37466753E+03  d E =-.911448E-01  mag=   110.6269
Si3O6           1 F= -.88068474E+02 E0= -.88068474E+02  d E =-.595657E-55
Si4S8           1 F= -.10674585E+03 E0= -.10674585E+03  d E =-.148475E-18
S32             1 F= -.25209725E+03 E0= -.25209725E+03  d E =-.267840E-29
Si2             1 F= -.17405182E+02 E0= -.17405182E+02  d E =-.170225E-09
O2              1 F= -.11352063E+02 E0= -.11352063E+02  d E =-.307837E-23  mag=     2.0000
```

A phase's energy is its E0 over its atoms, and its formation energy is that less the pure elements' in the same proportions. For the crystal that is −9.5834 − (0.1333 × (−12.9196) + 0.2000 × (−8.7026) + 0.6000 × (−7.8780) + 0.0667 × (−5.6760)) = −1.015 eV per atom.

| Phase | Space group | Energy (eV/atom) | Formation energy (eV/atom) | In the learned potential | Source |
|---|---|---|---|---|---|
| Mn₂SiS₄ | Pnma | −10.6972 | −1.261 | −1.026 | DFT |
| Mn | I-43m | −12.9196 | 0.000 | 0.000 | DFT |
| SiO₂ | P3_221 | −9.7854 | −3.101 | −3.149 | DFT |
| SiS₂ | P2_1/c | −8.8955 | −0.743 | −0.787 | DFT |
| S | Fddd | −7.8780 | 0.000 | 0.000 | DFT |
| Si | Fd-3m | −8.7026 | 0.000 | 0.000 | DFT |
| O | a lone molecule | −5.6760 | 0.000 | 0.000 | DFT |
| Mn₂Si₃S₉O | Cm | −9.5834 | −1.015 |  | DFT |

With these settings the crystal lies 106 meV per atom above a mixture of Mn₂SiS₄, SiO₂, SiS₂ and S, so no chemical potentials make it stable. A choice has to be made, and the one made here is to raise every other phase by those 106 meV per atom. The crystal then just touches that mixture, and the potentials can move only as far as the mixture's own can. This describes a metastable crystal that is kept from splitting, and a potential can exceed its pure element's by that much.

Writing Δμ for a potential less the pure element's, the crystal requires 0.1333 Δμ(Mn) + 0.2000 Δμ(Si) + 0.6000 Δμ(S) + 0.0667 Δμ(O) = −1.015 eV. The region's corners are these, in eV.

| Δμ(Mn) | Δμ(Si) | Δμ(S) | Δμ(O) | Phases that it touches |
|---|---|---|---|---|
| −3.19 | −2.12 | 0.11 | −3.43 | Mn₂SiS₄, SiO₂, SiS₂, S |

So the neighbouring phases leave the potentials no room, and there is only one condition, fixed by those rival phases.

### Choosing each defect's site

The small cell has 15 distinct sites, and the widest corners of the atoms' Voronoi cells give 8 distinct voids. Its vectors are (0.000, 3.357, 0.000), (0.679, 0.000, −6.334) and (−14.629, −1.678, 0.131) Å.

| Site | Fractional coordinates | In the small cell | Nearest atom (Å) |
|---|---|---|---|
| Mn1 | 0.505 0.188 0.013 | 1 |  |
| Mn2 | 0.904 0.375 0.811 | 1 |  |
| Si1 | 0.094 0.018 0.190 | 1 |  |
| Si2 | 0.292 0.221 0.587 | 1 |  |
| Si3 | 0.194 0.367 0.390 | 1 |  |
| S1 | 0.674 0.544 0.351 | 1 |  |
| S2 | 0.569 0.822 0.141 | 1 |  |
| S3 | 0.167 0.043 0.337 | 1 |  |
| S4 | 0.968 0.961 0.939 | 1 |  |
| S5 | 0.064 0.304 0.131 | 1 |  |
| S6 | 0.350 0.454 0.703 | 1 |  |
| S7 | 0.458 0.474 0.918 | 1 |  |
| S8 | 0.789 0.009 0.580 | 1 |  |
| S9 | 0.901 0.991 0.804 | 1 |  |
| O1 | 0.249 0.359 0.500 | 1 |  |
| void 1 | 0.232 0.775 0.466 | 1 | 2.69 |
| void 2 | 0.796 0.608 0.594 | 1 | 2.59 |
| void 3 | 0.340 0.845 0.682 | 1 | 2.54 |
| void 4 | 0.018 0.615 0.039 | 1 | 2.52 |
| void 5 | 0.116 0.646 0.235 | 1 | 2.52 |
| void 6 | 0.294 0.720 0.589 | 1 | 2.51 |
| void 7 | 0.836 0.715 0.674 | 1 | 2.44 |
| void 8 | 0.757 0.638 0.517 | 1 | 2.44 |

Every vacancy, interstitial and antisite was first relaxed, shaken and neutral, in the potential PET-MAD, with the far atoms held, and the lowest site of each kind went on to DFT. Cations and anions were put on one another's sites only where their electronegativities are close. The table gives the energy that it returned for each, in eV, with a star where the relaxation hadn't ended. The perfect supercell's was −563.939.

| Defect | Sites | Chosen |
|---|---|---|
| Mn vacancy | Mn1 −552.824; Mn2 −552.858 | Mn2 |
| Mn interstitial | void 1 −570.245; void 2 −570.605*; void 3 −573.011; void 4 −573.712; void 5 −570.510; void 6 −569.339*; void 7 −571.707; void 8 −569.535 | void 4 |
| Mn-on-Si antisite | Si1 −566.799*; Si2 −565.197; Si3 −564.842 | Si1 |
| Si vacancy | Si1 −554.990; Si2 −552.716; Si3 −551.542* | Si1 |
| Si interstitial | void 1 −566.425; void 2 −567.911; void 3 −568.515*; void 4 −569.106; void 5 −566.373; void 6 −568.425*; void 7 −567.933*; void 8 −566.107* | void 4 |
| Si-on-Mn antisite | Mn1 −560.039; Mn2 −560.731 | Mn2 |
| S vacancy | S1 −556.481; S2 −556.718; S3 −557.513; S4 −558.056; S5 −557.369; S6 −556.070; S7 −556.316; S8 −556.695; S9 −558.163 | S9 |
| S interstitial | void 1 −566.888; void 2 −566.495*; void 3 −568.009; void 4 −567.899; void 5 −566.536*; void 6 −566.498; void 7 −566.494; void 8 −566.476 | void 3 |
| S-on-O antisite | O1 −559.054 | O1 |
| O vacancy | O1 −553.431 | O1 |
| O interstitial | void 1 −569.820; void 2 −570.907; void 3 −570.534; void 4 −570.912; void 5 −569.562*; void 6 −569.180; void 7 −566.839*; void 8 −568.899 | void 4 |
| O-on-S antisite | S1 −567.832; S2 −567.680; S3 −568.496; S4 −565.802; S5 −566.937; S6 −566.922; S7 −565.964; S8 −567.923; S9 −565.822 | S3 |

Together these 62 relaxations took 5 min of wall time on 60 CPU cores.

As a check on that choice, the same relaxations were made in PET-OMat. The two potentials move the perfect crystal's atoms from DFT's places by 0.29 and 0.04 Å (root mean square). Where the second prefers another site, that one went to DFT too, and the lower energy counts.

| Defect | Sites |
|---|---|
| Mn vacancy | Mn1 −512.085; Mn2 −511.399 |
| Mn interstitial | void 1 −528.390; void 2 −528.760*; void 3 −529.820; void 4 −530.793; void 5 −529.819; void 6 −528.456*; void 7 −529.396; void 8 −529.317* |
| Mn-on-Si antisite | Si1 −525.760; Si2 −522.977; Si3 −522.663 |
| Si vacancy | Si1 −515.084; Si2 −511.667; Si3 −511.379 |
| Si interstitial | void 1 −524.619; void 2 −525.854; void 3 −526.502; void 4 −526.582; void 5 −524.723; void 6 −524.726; void 7 −525.856; void 8 −524.501* |
| Si-on-Mn antisite | Mn1 −518.564; Mn2 −518.995 |
| S vacancy | S1 −515.669; S2 −516.004; S3 −516.836; S4 −518.578; S5 −516.554; S6 −515.912; S7 −516.735; S8 −515.695; S9 −518.571 |
| S interstitial | void 1 −523.631; void 2 −524.561; void 3 −525.594; void 4 −525.503; void 5 −524.863; void 6 −524.821; void 7 −524.562; void 8 −524.699 |
| S-on-O antisite | O1 −518.094 |
| O vacancy | O1 −513.052 |
| O interstitial | void 1 −527.472*; void 2 −524.518*; void 3 −519.547; void 4 −516.199*; void 5 −527.615; void 6 −524.869*; void 7 −519.624*; void 8 −524.779* |
| O-on-S antisite | S1 −525.992; S2 −521.284; S3 −526.611; S4 −519.913; S5 −522.861; S6 −522.578; S7 −516.825; S8 −524.286; S9 −515.999 |

Together these 62 relaxations took 2 min of wall time on 60 CPU cores.

### The defects, one by one

Each energy's error bar adds these in quadrature, in this order: its change with the second sampling of k, and the energy that the optimiser still expected to gain, or that of the last three steps where a large force was left. The sum goes up to the next 0.01 eV, unless it's within 0.003 eV of the one below, and is never under 0.01 eV. In VASP's lines F is the free energy and E0 the energy without smearing, which is the one used, and the count of steps starts again whenever the program did.

#### The Mn vacancy, on site Mn2

##### Charge 0, from Mn1

VASP printed this energy after each step of the relaxation, in eV, and then these last iterations.

```
   1 F= -.84535000E+03 E0= -.84532700E+03  d E =-.460037E-01  mag=    43.9580
   1 F= -.84545304E+03 E0= -.84543097E+03  d E =-.845453E+03  mag=    43.9876
   2 F= -.84552139E+03 E0= -.84549783E+03  d E =-.845521E+03  mag=    43.9759
   3 F= -.84554625E+03 E0= -.84552228E+03  d E =-.845546E+03  mag=    43.9366
   4 F= -.84556322E+03 E0= -.84553807E+03  d E =-.845563E+03  mag=    43.9167
   5 F= -.84555864E+03 E0= -.84553074E+03  d E =-.845559E+03  mag=    43.8509
   6 F= -.84556487E+03 E0= -.84553452E+03  d E =-.845565E+03  mag=    43.7815
   7 F= -.84553883E+03 E0= -.84550602E+03  d E =-.845539E+03  mag=    43.7259
   8 F= -.84557385E+03 E0= -.84554297E+03  d E =-.845574E+03  mag=    43.7668
   9 F= -.84557183E+03 E0= -.84553953E+03  d E =-.845572E+03  mag=    43.7362
  10 F= -.84558068E+03 E0= -.84554901E+03  d E =-.845581E+03  mag=    43.7816
  11 F= -.84556618E+03 E0= -.84553589E+03  d E =-.845566E+03  mag=    43.9139
  12 F= -.84558090E+03 E0= -.84554989E+03  d E =-.845581E+03  mag=    43.9114
  13 F= -.84556791E+03 E0= -.84553540E+03  d E =-.845568E+03  mag=    43.9079
  14 F= -.84558120E+03 E0= -.84554961E+03  d E =-.845581E+03  mag=    43.9687
  15 F= -.84557402E+03 E0= -.84554271E+03  d E =-.845574E+03  mag=    44.0453
  16 F= -.84557952E+03 E0= -.84554816E+03  d E =-.845580E+03  mag=    44.0671
  17 F= -.84556466E+03 E0= -.84553506E+03  d E =-.845565E+03  mag=    44.2122
   1 F= -.84556473E+03 E0= -.84553520E+03  d E =-.590587E-01  mag=    44.2188
   1 F= -.84558131E+03 E0= -.84554976E+03  d E =-.631045E-01  mag=    43.9705

       N       E                     dE             d eps       ncg     rms          rms(c)
...
DAV:   6    -0.845592334541E+03   -0.84076E-02   -0.18999E-01 13215   0.829E-01    0.237E+00
DAV:   7    -0.845591671513E+03    0.66303E-03   -0.25451E-02 13905   0.327E-01    0.151E+00
DAV:   8    -0.845585295552E+03    0.63760E-02   -0.14905E-02 15120   0.365E-01    0.732E-01
DAV:   9    -0.845581650397E+03    0.36452E-02   -0.92238E-03 15465   0.337E-01    0.400E-01
DAV:  10    -0.845581466697E+03    0.18370E-03   -0.23457E-03 13395   0.105E-01    0.268E-01
DAV:  11    -0.845581313355E+03    0.15334E-03   -0.62586E-04 11640   0.655E-02
   1 F= -.84558131E+03 E0= -.84554976E+03  d E =-.631045E-01  mag=    43.9705

  free  energy   TOTEN  =      -845.58131335 eV
  energy  without entropy=     -845.51820888  energy(sigma->0) =     -845.54976112
```

It started from PET-OMat's structure, slightly shaken. In 20 steps F fell by 0.23 eV, E0 ended at −845.5498 eV, and the largest force ended at 0.161 eV/Å. The cell's moment is 43.97 μB, against 50.97 without the defect.

Its atoms are O 1 to 6, Si 7 to 24, S 25 to 78 and Mn 79 to 89. These are the relaxed atoms nearest to the defect, and any others that moved far, with the moments that VASP found in their spheres.

| Atom | From the defect (Å) | Offset x, y, z (Å) | Moved (Å) | Moment (μB) |
|---|---|---|---|---|
| S46 | 2.33 | 1.00 1.45 1.52 | 0.22 | −0.17 |
| S37 | 2.35 | 1.02 −1.46 1.53 | 0.22 | −0.17 |
| S74 | 2.45 | −1.67 −1.62 −0.77 | 0.06 | −0.09 |
| S29 | 2.46 | −1.70 1.60 −0.78 | 0.09 | −0.09 |
| S76 | 2.49 | 1.65 −0.01 −1.86 | 0.07 | −0.23 |
| Mn79 | 3.12 | −0.05 3.12 0.01 | 0.24 | 4.24 |
| Mn87 | 3.14 | −0.02 −3.14 0.01 | 0.22 | 4.25 |
| S44 | 3.17 | −2.12 0.00 2.36 | 0.08 | 0.00 |
| Si22 | 3.28 | −2.64 −1.64 1.05 | 0.06 | 0.01 |
| Si7 | 3.29 | −2.66 1.62 1.05 | 0.06 | 0.01 |
| S51 | 3.50 | 2.92 1.49 1.22 | 0.20 | −0.04 |
| S42 | 3.50 | 2.93 −1.49 1.21 | 0.21 | −0.05 |
| Mn89 | 3.78 | 3.14 1.63 −1.33 | 0.11 | 3.98 |
| Mn88 | 3.78 | 3.14 −1.64 −1.33 | 0.11 | 3.97 |

E_defect − E_perfect = −845.5498 − (−862.6136) = 17.064 eV.

With the second sampling of k the same atoms gave this.

```
   1 F= -.84557694E+03 E0= -.84554265E+03  d E =-.685778E-01  mag=    44.0181
```

There the difference is −845.5426 − (−862.5756) = 17.033 eV, which is the one used, as that mesh is denser. The error bar is √(0.031² + 0.006²), which is rounded to 0.03 eV.

Against the pure elements, E_f = 17.033 + (−12.920) = 4.11 ± 0.03 eV. It becomes 4.11 + (−3.19) = 0.92 eV when fixed by the rival phases.

##### Charge 0, another start

VASP printed this energy after each step of the relaxation, in eV, and then these last iterations.

```
   1 F= -.84160536E+03 E0= -.84157502E+03  d E =-.606699E-01  mag=    43.0013
   1 F= -.84334092E+03 E0= -.84331192E+03  d E =-.843341E+03  mag=    43.0036
   2 F= -.84416355E+03 E0= -.84414065E+03  d E =-.844164E+03  mag=    43.0030
   3 F= -.84439675E+03 E0= -.84437706E+03  d E =-.844397E+03  mag=    43.0036
   4 F= -.84449293E+03 E0= -.84447473E+03  d E =-.844493E+03  mag=    43.0010
   5 F= -.84456111E+03 E0= -.84454201E+03  d E =-.844561E+03  mag=    43.0048
   6 F= -.84459297E+03 E0= -.84457467E+03  d E =-.844593E+03  mag=    43.0038
   7 F= -.84461403E+03 E0= -.84459605E+03  d E =-.844614E+03  mag=    43.0037
   8 F= -.84461778E+03 E0= -.84459999E+03  d E =-.844618E+03  mag=    43.0031
   9 F= -.84461285E+03 E0= -.84459509E+03  d E =-.844613E+03  mag=    43.0028
  10 F= -.84460219E+03 E0= -.84458516E+03  d E =-.844602E+03  mag=    43.0039
  11 F= -.84461045E+03 E0= -.84459534E+03  d E =-.844610E+03  mag=    43.0044
  12 F= -.84458853E+03 E0= -.84457426E+03  d E =-.844589E+03  mag=    43.0027
  13 F= -.84463580E+03 E0= -.84462135E+03  d E =-.844636E+03  mag=    43.0025
  14 F= -.84462302E+03 E0= -.84460871E+03  d E =-.844623E+03  mag=    43.0019
  15 F= -.84463866E+03 E0= -.84462467E+03  d E =-.844639E+03  mag=    43.0022
  16 F= -.84459052E+03 E0= -.84457594E+03  d E =-.844591E+03  mag=    43.0008
  17 F= -.84464603E+03 E0= -.84463190E+03  d E =-.844646E+03  mag=    43.0022
  18 F= -.84464303E+03 E0= -.84462861E+03  d E =-.844643E+03  mag=    43.0010
  19 F= -.84463189E+03 E0= -.84461665E+03  d E =-.844632E+03  mag=    43.0004
  20 F= -.84464101E+03 E0= -.84462583E+03  d E =-.844641E+03  mag=    43.0011
  21 F= -.84463095E+03 E0= -.84461636E+03  d E =-.844631E+03  mag=    43.0029
  22 F= -.84465088E+03 E0= -.84463608E+03  d E =-.844651E+03  mag=    43.0016
  23 F= -.84464986E+03 E0= -.84463443E+03  d E =-.844650E+03  mag=    43.0015
  24 F= -.84465209E+03 E0= -.84463679E+03  d E =-.844652E+03  mag=    43.0023
  25 F= -.84464868E+03 E0= -.84463382E+03  d E =-.844649E+03  mag=    43.0024
  26 F= -.84465241E+03 E0= -.84463745E+03  d E =-.844652E+03  mag=    43.0020
  27 F= -.84464234E+03 E0= -.84462672E+03  d E =-.844642E+03  mag=    43.0024
  28 F= -.84465578E+03 E0= -.84464062E+03  d E =-.844656E+03  mag=    43.0020
  29 F= -.84465356E+03 E0= -.84463863E+03  d E =-.844654E+03  mag=    43.0022
   1 F= -.84465363E+03 E0= -.84463873E+03  d E =-.298018E-01  mag=    43.0022

       N       E                     dE             d eps       ncg     rms          rms(c)
DAV:   1    -0.844653636698E+03   -0.84465E+03   -0.32241E-04  8760   0.702E-02    0.431E-02
DAV:   2    -0.844653636102E+03    0.59601E-06   -0.19313E-04  6780   0.394E-02    0.396E-02
DAV:   3    -0.844653628473E+03    0.76286E-05   -0.25588E-05  6480   0.108E-02    0.371E-02
DAV:   4    -0.844653628185E+03    0.28862E-06   -0.53636E-06  6480   0.470E-03
   1 F= -.84465363E+03 E0= -.84463873E+03  d E =-.298018E-01  mag=    43.0022

  free  energy   TOTEN  =      -844.65362818 eV
  energy  without entropy=     -844.62382634  energy(sigma->0) =     -844.63872726
```

It started from PET-MAD's structure, slightly shaken. In 31 steps F fell by 3.05 eV, E0 ended at −844.6387 eV, and the largest force ended at 0.108 eV/Å. The cell's moment is 43.00 μB, against 50.97 without the defect.

Its atoms are O 1 to 6, Si 7 to 24, S 25 to 78 and Mn 79 to 89. These are the relaxed atoms nearest to the defect, and any others that moved far, with the moments that VASP found in their spheres.

| Atom | From the defect (Å) | Offset x, y, z (Å) | Moved (Å) | Moment (μB) |
|---|---|---|---|---|
| S31 | 2.32 | −1.54 1.62 −0.62 | 0.06 | −0.38 |
| S75 | 2.34 | 1.59 −1.64 −0.51 | 0.08 | −0.09 |
| S76 | 2.38 | −1.72 −1.61 −0.32 | 0.36 | −0.36 |
| S30 | 2.46 | 1.70 1.67 −0.58 | 0.06 | −0.10 |
| Mn80 | 3.19 | 0.03 3.19 −0.01 | 0.17 | 3.99 |
| Mn88 | 3.20 | −0.04 −3.20 0.07 | 0.18 | 4.01 |
| S51 | 3.25 | −0.35 0.09 3.22 | 0.76 | −0.29 |
| S46 | 3.53 | −2.23 0.10 2.74 | 0.13 | −0.27 |
| Si23 | 3.63 | 3.10 −1.66 0.91 | 0.07 | 0.01 |
| Si8 | 3.68 | 3.14 1.69 0.91 | 0.04 | 0.01 |
| Mn79 | 3.70 | −3.03 1.76 1.17 | 0.14 | 4.23 |
| S73 | 3.82 | −1.38 −0.12 −3.56 | 0.16 | −0.13 |
| S77 | 3.86 | 3.11 0.02 2.28 | 0.01 | 0.00 |
| Mn89 | 3.90 | −3.21 −1.71 1.42 | 0.23 | 4.02 |
| S78 | 4.05 | 0.52 −0.29 −4.01 | 0.35 | 0.02 |
| S69 | 4.95 | 0.52 −3.02 −3.88 | 0.33 | 0.05 |
| Mn84 | 5.98 | −0.67 −0.02 5.95 | 0.37 | 4.01 |

E_defect − E_perfect = −844.6387 − (−862.6136) = 17.975 eV.

With the second sampling of k the same atoms gave this.

```
   1 F= -.84465137E+03 E0= -.84463738E+03  d E =-.279781E-01  mag=    43.0003
```

There the difference is −844.6374 − (−862.5756) = 17.938 eV, which is the one used, as that mesh is denser. The error bar is √(0.037² + 0.008²), which is rounded to 0.04 eV.

Against the pure elements, E_f = 17.938 + (−12.920) = 5.02 ± 0.04 eV. It becomes 5.02 + (−3.19) = 1.83 eV when fixed by the rival phases. The first start shown for this charge has a formation energy lower by 0.905 eV, and that one counts.

#### The Mn interstitial, from void 4

##### Charge 0

VASP printed this energy after each step of the relaxation, in eV, and then these last iterations.

```
   1 F= -.86967975E+03 E0= -.86965873E+03  d E =-.420494E-01  mag=    55.1091
   1 F= -.87538098E+03 E0= -.87534563E+03  d E =-.875381E+03  mag=    31.3003
   2 F= -.87647333E+03 E0= -.87644526E+03  d E =-.876473E+03  mag=    31.3591
   3 F= -.87688710E+03 E0= -.87686053E+03  d E =-.876887E+03  mag=    31.3193
   4 F= -.87705693E+03 E0= -.87703095E+03  d E =-.877057E+03  mag=    31.2796
   5 F= -.87722420E+03 E0= -.87719964E+03  d E =-.877224E+03  mag=    31.1019
   6 F= -.87729273E+03 E0= -.87726967E+03  d E =-.877293E+03  mag=    31.0010
   7 F= -.87734187E+03 E0= -.87731790E+03  d E =-.877342E+03  mag=    31.0001
   8 F= -.87736994E+03 E0= -.87734477E+03  d E =-.877370E+03  mag=    30.9976
   9 F= -.87739145E+03 E0= -.87736541E+03  d E =-.877391E+03  mag=    30.9984
  10 F= -.87734850E+03 E0= -.87731973E+03  d E =-.877348E+03  mag=    30.9980
  11 F= -.87742069E+03 E0= -.87739301E+03  d E =-.877421E+03  mag=    31.0001
  12 F= -.87742357E+03 E0= -.87739355E+03  d E =-.877424E+03  mag=    30.9967
  13 F= -.87744963E+03 E0= -.87742034E+03  d E =-.877450E+03  mag=    30.9977
  14 F= -.87745067E+03 E0= -.87742196E+03  d E =-.877451E+03  mag=    30.9972
  15 F= -.87746894E+03 E0= -.87744027E+03  d E =-.877469E+03  mag=    30.9961
  16 F= -.87723046E+03 E0= -.87720084E+03  d E =-.877230E+03  mag=    30.9930
  17 F= -.87748928E+03 E0= -.87745984E+03  d E =-.877489E+03  mag=    30.9974
  18 F= -.87750336E+03 E0= -.87747395E+03  d E =-.877503E+03  mag=    30.9973
  19 F= -.87752652E+03 E0= -.87749706E+03  d E =-.877527E+03  mag=    30.9960
  20 F= -.87735943E+03 E0= -.87733110E+03  d E =-.877359E+03  mag=    30.9848
  21 F= -.87753519E+03 E0= -.87750609E+03  d E =-.877535E+03  mag=    30.9928
  22 F= -.87754547E+03 E0= -.87751599E+03  d E =-.877545E+03  mag=    30.9926
  23 F= -.87755352E+03 E0= -.87752404E+03  d E =-.877554E+03  mag=    30.9906
  24 F= -.87755668E+03 E0= -.87752820E+03  d E =-.877557E+03  mag=    30.9905
  25 F= -.87756039E+03 E0= -.87753233E+03  d E =-.877560E+03  mag=    30.9901
  26 F= -.87755453E+03 E0= -.87752758E+03  d E =-.877555E+03  mag=    30.9857
  27 F= -.87756773E+03 E0= -.87754132E+03  d E =-.877568E+03  mag=    30.9846
  28 F= -.87755622E+03 E0= -.87753049E+03  d E =-.877556E+03  mag=    30.9913
  29 F= -.87756789E+03 E0= -.87754272E+03  d E =-.877568E+03  mag=    30.9909
  30 F= -.87754678E+03 E0= -.87752309E+03  d E =-.877547E+03  mag=    30.9868
  31 F= -.87757783E+03 E0= -.87755349E+03  d E =-.877578E+03  mag=    30.9900
  32 F= -.87757842E+03 E0= -.87755565E+03  d E =-.877578E+03  mag=    30.9843
  33 F= -.87758303E+03 E0= -.87756067E+03  d E =-.877583E+03  mag=    30.9891
  34 F= -.87757606E+03 E0= -.87755533E+03  d E =-.877576E+03  mag=    30.9929
  35 F= -.87758830E+03 E0= -.87756750E+03  d E =-.877588E+03  mag=    30.9899
  36 F= -.87757662E+03 E0= -.87755581E+03  d E =-.877577E+03  mag=    30.9771
  37 F= -.87759589E+03 E0= -.87757590E+03  d E =-.877596E+03  mag=    30.9849
  38 F= -.87756542E+03 E0= -.87754971E+03  d E =-.877565E+03  mag=    30.9986
  39 F= -.87760661E+03 E0= -.87758825E+03  d E =-.877607E+03  mag=    30.9904
  40 F= -.87761239E+03 E0= -.87759617E+03  d E =-.877612E+03  mag=    30.9968
  41 F= -.87762326E+03 E0= -.87760873E+03  d E =-.877623E+03  mag=    30.9974
  42 F= -.87764228E+03 E0= -.87762877E+03  d E =-.877642E+03  mag=    30.9977
  43 F= -.87766686E+03 E0= -.87765061E+03  d E =-.877667E+03  mag=    30.9949
  44 F= -.87765546E+03 E0= -.87763828E+03  d E =-.877655E+03  mag=    30.9860
  45 F= -.87767851E+03 E0= -.87766126E+03  d E =-.877679E+03  mag=    30.9934
  46 F= -.87766952E+03 E0= -.87765335E+03  d E =-.877670E+03  mag=    30.9954
  47 F= -.87768293E+03 E0= -.87766625E+03  d E =-.877683E+03  mag=    30.9948
  48 F= -.87764696E+03 E0= -.87762924E+03  d E =-.877647E+03  mag=    30.9960
  49 F= -.87768481E+03 E0= -.87766772E+03  d E =-.877685E+03  mag=    30.9932
  50 F= -.87768403E+03 E0= -.87766654E+03  d E =-.877684E+03  mag=    30.9956
  51 F= -.87768312E+03 E0= -.87766557E+03  d E =-.877683E+03  mag=    30.9965
  52 F= -.87767668E+03 E0= -.87765960E+03  d E =-.877677E+03  mag=    30.9957
  53 F= -.87767940E+03 E0= -.87766296E+03  d E =-.877679E+03  mag=    30.9954
  54 F= -.87767784E+03 E0= -.87766171E+03  d E =-.877678E+03  mag=    30.9949
   1 F= -.87767799E+03 E0= -.87766183E+03  d E =-.323161E-01  mag=    30.9945

       N       E                     dE             d eps       ncg     rms          rms(c)
DAV:   1    -0.877678011222E+03   -0.87768E+03   -0.45986E-04 11445   0.101E-01    0.660E-02
DAV:   2    -0.877678016074E+03   -0.48513E-05   -0.41573E-04  8730   0.538E-02    0.442E-02
DAV:   3    -0.877678007449E+03    0.86244E-05   -0.55176E-05  6720   0.160E-02    0.356E-02
DAV:   4    -0.877677991798E+03    0.15651E-04   -0.12151E-05  6720   0.106E-02
   1 F= -.87767799E+03 E0= -.87766183E+03  d E =-.323161E-01  mag=    30.9945

  free  energy   TOTEN  =      -877.67799180 eV
  energy  without entropy=     -877.64567567  energy(sigma->0) =     -877.66183373
```

It started from PET-MAD's structure, slightly shaken. In 56 steps F fell by 8.00 eV, E0 ended at −877.6618 eV, and the largest force ended at 0.158 eV/Å. The cell's moment is 30.99 μB, against 50.97 without the defect.

Its atoms are O 1 to 6, Si 7 to 24, S 25 to 78 and Mn 79 to 91. These are the relaxed atoms nearest to the defect, and any others that moved far, with the moments that VASP found in their spheres.

| Atom | From the defect (Å) | Offset x, y, z (Å) | Moved (Å) | Moment (μB) |
|---|---|---|---|---|
| Mn91 (the defect's) | 0.00 | 0.00 0.00 0.00 |  | 4.42 |
| S67 | 2.43 | −1.50 −1.77 0.72 | 0.22 | −0.11 |
| S76 | 2.46 | −1.36 1.85 0.87 | 0.14 | −0.06 |
| S69 | 2.51 | 0.67 0.22 −2.41 | 0.12 | −0.07 |
| S66 | 2.54 | 1.77 −1.65 0.78 | 0.10 | −0.03 |
| S64 | 2.63 | −1.37 0.15 −2.24 | 0.07 | −0.07 |
| S75 | 2.74 | 1.80 1.86 0.91 | 0.10 | −0.03 |
| Mn88 | 3.03 | 0.14 1.25 2.75 | 1.79 | −4.38 |
| Mn86 | 3.57 | 0.12 −3.30 1.36 | 0.05 | 4.08 |
| Mn90 | 3.89 | 0.17 3.65 1.32 | 0.21 | 4.11 |
| S60 | 4.05 | 0.64 −3.22 −2.37 | 0.07 | −0.19 |
| S55 | 4.18 | −1.34 −3.28 −2.21 | 0.04 | −0.23 |
| Si20 | 4.24 | 3.24 −1.54 2.25 | 0.10 | 0.01 |
| Mn87 | 4.32 | −3.06 −1.67 2.54 | 0.12 | 4.29 |
| S42 | 4.33 | −0.10 −0.49 4.30 | 0.72 | 0.00 |
| S78 | 4.52 | 0.56 3.78 −2.42 | 0.33 | 0.04 |

On the way, 3 of the magnetic ions' moments turned over, so this energy also has that change of spin order in it.

These pairs are much closer than any of their kind in the perfect crystal: Mn–Mn at 2.80 Å.

E_defect − E_perfect = −877.6618 − (−862.6136) = −15.048 eV.

With the second sampling of k the same atoms gave this.

```
   1 F= -.87767933E+03 E0= -.87766394E+03  d E =-.307689E-01  mag=    30.9945
```

There the difference is −877.6639 − (−862.5756) = −15.088 eV, which is the one used, as that mesh is denser. The error bar is √(0.040² + 0.013²), which is rounded to 0.04 eV.

Against the pure elements, E_f = −15.088 − (−12.920) = −2.17 ± 0.04 eV. It becomes −2.17 − (−3.19) = 1.02 eV when fixed by the rival phases.

#### The Mn-on-Si antisite, on site Si1

##### Charge 0

VASP printed this energy after each step of the relaxation, in eV, and then these last iterations.

```
   1 F= -.86525412E+03 E0= -.86522178E+03  d E =-.646807E-01  mag=    53.9722
   1 F= -.86652120E+03 E0= -.86649266E+03  d E =-.866521E+03  mag=    35.9405
   2 F= -.86674140E+03 E0= -.86671898E+03  d E =-.866741E+03  mag=    35.4721
   3 F= -.86692663E+03 E0= -.86690666E+03  d E =-.866927E+03  mag=    35.1948
   4 F= -.86699615E+03 E0= -.86697671E+03  d E =-.866996E+03  mag=    35.0428
   5 F= -.86706858E+03 E0= -.86704761E+03  d E =-.867069E+03  mag=    34.9987
   6 F= -.86710490E+03 E0= -.86708322E+03  d E =-.867105E+03  mag=    34.9918
   7 F= -.86712880E+03 E0= -.86710717E+03  d E =-.867129E+03  mag=    35.0016
   8 F= -.86713532E+03 E0= -.86711378E+03  d E =-.867135E+03  mag=    34.9975
   9 F= -.86710226E+03 E0= -.86708091E+03  d E =-.867102E+03  mag=    35.0003
  10 F= -.86714227E+03 E0= -.86712077E+03  d E =-.867142E+03  mag=    34.9996
  11 F= -.86713119E+03 E0= -.86710975E+03  d E =-.867131E+03  mag=    35.0026
  12 F= -.86714289E+03 E0= -.86712150E+03  d E =-.867143E+03  mag=    34.9989
  13 F= -.86710013E+03 E0= -.86707833E+03  d E =-.867100E+03  mag=    34.9991
  14 F= -.86714766E+03 E0= -.86712600E+03  d E =-.867148E+03  mag=    35.0032
  15 F= -.86714343E+03 E0= -.86712158E+03  d E =-.867143E+03  mag=    35.0000
  16 F= -.86714472E+03 E0= -.86712294E+03  d E =-.867145E+03  mag=    34.9996
  17 F= -.86712252E+03 E0= -.86710111E+03  d E =-.867123E+03  mag=    35.0001
   1 F= -.86714469E+03 E0= -.86712291E+03  d E =-.435693E-01  mag=    35.0000

       N       E                     dE             d eps       ncg     rms          rms(c)
...
DAV:   7    -0.867163921355E+03    0.40690E-02   -0.69024E-02 14625   0.521E-01    0.241E+00
DAV:   8    -0.867149265224E+03    0.14656E-01   -0.40547E-02 16440   0.646E-01    0.118E+00
DAV:   9    -0.867146400619E+03    0.28646E-02   -0.16745E-02 15015   0.321E-01    0.660E-01
DAV:  10    -0.867145380488E+03    0.10201E-02   -0.26385E-03 15150   0.142E-01    0.475E-01
DAV:  11    -0.867144736642E+03    0.64385E-03   -0.17921E-03 14805   0.142E-01    0.247E-01
DAV:  12    -0.867144691986E+03    0.44656E-04   -0.70398E-04 12585   0.711E-02
   1 F= -.86714469E+03 E0= -.86712291E+03  d E =-.435693E-01  mag=    35.0000

  free  energy   TOTEN  =      -867.14469199 eV
  energy  without entropy=     -867.10112273  energy(sigma->0) =     -867.12290736
```

It started from PET-MAD's structure, slightly shaken. In 19 steps F fell by 1.89 eV, E0 ended at −867.1229 eV, and the largest force ended at 0.099 eV/Å. The cell's moment is 35.00 μB, against 50.97 without the defect.

Its atoms are O 1 to 6, Si 7 to 23, S 24 to 77 and Mn 78 to 90. These are the relaxed atoms nearest to the defect, and any others that moved far, with the moments that VASP found in their spheres.

| Atom | From the defect (Å) | Offset x, y, z (Å) | Moved (Å) | Moment (μB) |
|---|---|---|---|---|
| Mn88 (the defect's) | 0.00 | 0.00 0.00 0.00 | 0.17 | −4.41 |
| S71 | 2.34 | −2.34 0.01 0.01 | 0.35 | 0.00 |
| S73 | 2.41 | 1.51 0.01 −1.88 | 0.40 | −0.14 |
| S34 | 2.45 | 1.01 −1.85 1.24 | 0.35 | −0.04 |
| S43 | 2.46 | 1.04 1.86 1.23 | 0.36 | −0.05 |
| Mn86 | 3.20 | 2.63 −1.67 −0.71 | 0.31 | 3.98 |
| Mn89 | 3.23 | 2.64 1.72 −0.72 | 0.30 | 3.90 |
| Si23 | 3.35 | −2.68 0.01 −2.01 | 0.16 | −0.01 |
| Si19 | 3.41 | 0.15 −3.41 0.09 | 0.08 | 0.00 |
| Si7 | 3.43 | 0.18 3.43 0.10 | 0.08 | 0.00 |
| S36 | 3.84 | 3.79 0.02 0.65 | 0.09 | −0.25 |
| S62 | 3.90 | −1.96 −3.37 0.01 | 0.04 | 0.00 |
| S26 | 3.90 | −1.93 3.39 0.02 | 0.06 | 0.00 |
| S64 | 3.97 | 1.15 −3.36 −1.77 | 0.06 | −0.02 |
| S66 | 5.21 | 4.25 −1.71 −2.47 | 0.35 | −0.22 |
| S75 | 5.22 | 4.24 1.76 −2.48 | 0.36 | −0.24 |
| S32 | 6.83 | 5.75 −3.67 0.34 | 0.34 | 0.07 |

On the way, 2 of the magnetic ions' moments turned over, so this energy also has that change of spin order in it.

E_defect − E_perfect = −867.1229 − (−862.6136) = −4.509 eV.

With the second sampling of k the same atoms gave this.

```
   1 F= -.86713699E+03 E0= -.86711339E+03  d E =-.471863E-01  mag=    34.9996
```

There the difference is −867.1134 − (−862.5756) = −4.538 eV, which is the one used, as that mesh is denser. The error bar is √(0.029² + 0.009²), which is rounded to 0.03 eV.

Against the pure elements, E_f = −4.538 − (−12.920) + (−8.703) = −0.32 ± 0.03 eV. It becomes −0.32 − (−3.19) + (−2.12) = 0.75 eV when fixed by the rival phases.

#### The Si vacancy, on site Si1

##### Charge 0

VASP printed this energy after each step of the relaxation, in eV, and then these last iterations.

```
   1 F= -.84801059E+03 E0= -.84798071E+03  d E =-.597462E-01  mag=    47.0004
   1 F= -.84909672E+03 E0= -.84906322E+03  d E =-.849097E+03  mag=    46.9971
   2 F= -.84940003E+03 E0= -.84936625E+03  d E =-.849400E+03  mag=    46.9711
   3 F= -.84955546E+03 E0= -.84952028E+03  d E =-.849555E+03  mag=    46.9701
   4 F= -.84952511E+03 E0= -.84949111E+03  d E =-.849525E+03  mag=    46.9730
   5 F= -.84965089E+03 E0= -.84961522E+03  d E =-.849651E+03  mag=    46.9635
   6 F= -.84966414E+03 E0= -.84962850E+03  d E =-.849664E+03  mag=    46.9451
   7 F= -.84968443E+03 E0= -.84964938E+03  d E =-.849684E+03  mag=    46.9382
   8 F= -.84967767E+03 E0= -.84964487E+03  d E =-.849678E+03  mag=    46.9223
   9 F= -.84969056E+03 E0= -.84965745E+03  d E =-.849691E+03  mag=    46.9197
  10 F= -.84961897E+03 E0= -.84958233E+03  d E =-.849619E+03  mag=    46.9139
  11 F= -.84969564E+03 E0= -.84966137E+03  d E =-.849696E+03  mag=    46.9200
  12 F= -.84969673E+03 E0= -.84966269E+03  d E =-.849697E+03  mag=    46.9164
  13 F= -.84969098E+03 E0= -.84965794E+03  d E =-.849691E+03  mag=    46.8985
  14 F= -.84970329E+03 E0= -.84967019E+03  d E =-.849703E+03  mag=    46.9042
  15 F= -.84969310E+03 E0= -.84965938E+03  d E =-.849693E+03  mag=    46.9161
  16 F= -.84969910E+03 E0= -.84966562E+03  d E =-.849699E+03  mag=    46.9037
  17 F= -.84966870E+03 E0= -.84963574E+03  d E =-.849669E+03  mag=    46.8714
  18 F= -.84970147E+03 E0= -.84966806E+03  d E =-.849701E+03  mag=    46.8957
  19 F= -.84969757E+03 E0= -.84966444E+03  d E =-.849698E+03  mag=    46.8930
  20 F= -.84970252E+03 E0= -.84966901E+03  d E =-.849703E+03  mag=    46.8846
  21 F= -.84969576E+03 E0= -.84966187E+03  d E =-.849696E+03  mag=    46.8795
   1 F= -.84969590E+03 E0= -.84966196E+03  d E =-.678748E-01  mag=    46.8784

       N       E                     dE             d eps       ncg     rms          rms(c)
DAV:   1    -0.849695908606E+03   -0.84970E+03   -0.27781E-04  8745   0.686E-02    0.522E-02
DAV:   2    -0.849695898948E+03    0.96583E-05   -0.18712E-04  6585   0.444E-02    0.312E-02
DAV:   3    -0.849695897333E+03    0.16150E-05   -0.32002E-05  6480   0.136E-02    0.245E-02
DAV:   4    -0.849695895133E+03    0.21998E-05   -0.85524E-06  6480   0.787E-03
   1 F= -.84969590E+03 E0= -.84966196E+03  d E =-.678748E-01  mag=    46.8784

  free  energy   TOTEN  =      -849.69589513 eV
  energy  without entropy=     -849.62802030  energy(sigma->0) =     -849.66195772
```

It started from PET-MAD's structure, slightly shaken. In 23 steps F fell by 1.69 eV, E0 ended at −849.6620 eV, and the largest force ended at 0.129 eV/Å. The cell's moment is 46.88 μB, against 50.97 without the defect.

Its atoms are O 1 to 6, Si 7 to 23, S 24 to 77 and Mn 78 to 89. These are the relaxed atoms nearest to the defect, and any others that moved far, with the moments that VASP found in their spheres.

| Atom | From the defect (Å) | Offset x, y, z (Å) | Moved (Å) | Moment (μB) |
|---|---|---|---|---|
| S71 | 1.36 | −1.25 −0.01 −0.54 | 0.98 | −0.37 |
| S73 | 2.21 | 1.26 0.00 −1.82 | 0.25 | −0.43 |
| S34 | 2.34 | 0.98 −1.83 1.07 | 0.43 | −0.09 |
| S43 | 2.34 | 1.00 1.82 1.08 | 0.44 | −0.10 |
| Mn86 | 3.09 | 2.48 −1.67 −0.78 | 0.36 | 3.73 |
| Mn88 | 3.10 | 2.50 1.66 −0.78 | 0.35 | 3.74 |
| Si19 | 3.32 | 0.05 −3.32 −0.05 | 0.09 | 0.01 |
| Si23 | 3.32 | −2.50 −0.01 −2.19 | 0.16 | 0.00 |
| Si7 | 3.33 | 0.09 3.33 −0.04 | 0.11 | 0.01 |
| S36 | 3.69 | 3.64 −0.01 0.58 | 0.14 | −0.21 |
| S26 | 3.84 | −2.03 3.26 −0.18 | 0.15 | −0.02 |
| S62 | 3.87 | −2.08 −3.26 −0.19 | 0.14 | −0.02 |
| S64 | 3.99 | 1.09 −3.34 −1.90 | 0.10 | −0.05 |
| S28 | 4.00 | 1.13 3.34 −1.89 | 0.13 | −0.05 |
| S66 | 5.11 | 4.10 −1.68 −2.54 | 0.40 | −0.22 |
| S75 | 5.15 | 4.15 1.70 −2.53 | 0.40 | −0.21 |

E_defect − E_perfect = −849.6620 − (−862.6136) = 12.952 eV.

With the second sampling of k the same atoms gave this.

```
   1 F= -.84967896E+03 E0= -.84963899E+03  d E =-.799441E-01  mag=    46.6251
```

There the difference is −849.6390 − (−862.5756) = 12.937 eV, which is the one used, as that mesh is denser. The error bar is √(0.015² + 0.013²), which is rounded to 0.02 eV.

Against the pure elements, E_f = 12.937 + (−8.703) = 4.23 ± 0.02 eV. It becomes 4.23 + (−2.12) = 2.11 eV when fixed by the rival phases.

#### The Si interstitial, from void 4

##### Charge 0

VASP printed this energy after each step of the relaxation, in eV, and then these last iterations.

```
   1 F= -.86811730E+03 E0= -.86808094E+03  d E =-.727218E-01  mag=    51.8399
   1 F= -.87088796E+03 E0= -.87085932E+03  d E =-.870888E+03  mag=    44.0599
   2 F= -.87103881E+03 E0= -.87101113E+03  d E =-.871039E+03  mag=    44.0447
   3 F= -.87110487E+03 E0= -.87107880E+03  d E =-.871105E+03  mag=    44.0342
   4 F= -.87114666E+03 E0= -.87112351E+03  d E =-.871147E+03  mag=    44.0137
   5 F= -.87120722E+03 E0= -.87118798E+03  d E =-.871207E+03  mag=    44.0108
   6 F= -.87125498E+03 E0= -.87123911E+03  d E =-.871255E+03  mag=    44.0062
   7 F= -.87127588E+03 E0= -.87126268E+03  d E =-.871276E+03  mag=    43.9995
   8 F= -.87125622E+03 E0= -.87124624E+03  d E =-.871256E+03  mag=    43.9994
   9 F= -.87130586E+03 E0= -.87129586E+03  d E =-.871306E+03  mag=    44.0012
  10 F= -.87131301E+03 E0= -.87130248E+03  d E =-.871313E+03  mag=    43.9942
  11 F= -.87131816E+03 E0= -.87130794E+03  d E =-.871318E+03  mag=    44.0004
  12 F= -.87131075E+03 E0= -.87130105E+03  d E =-.871311E+03  mag=    44.0058
  13 F= -.87132741E+03 E0= -.87131775E+03  d E =-.871327E+03  mag=    44.0034
  14 F= -.87131748E+03 E0= -.87130855E+03  d E =-.871317E+03  mag=    44.0012
  15 F= -.87132540E+03 E0= -.87131665E+03  d E =-.871325E+03  mag=    44.0023
  16 F= -.87129725E+03 E0= -.87128725E+03  d E =-.871297E+03  mag=    44.0062
  17 F= -.87133103E+03 E0= -.87132212E+03  d E =-.871331E+03  mag=    44.0033
  18 F= -.87132002E+03 E0= -.87131074E+03  d E =-.871320E+03  mag=    44.0052
  19 F= -.87133317E+03 E0= -.87132411E+03  d E =-.871333E+03  mag=    44.0042
  20 F= -.87133146E+03 E0= -.87132245E+03  d E =-.871331E+03  mag=    44.0031
   1 F= -.87133291E+03 E0= -.87132379E+03  d E =-.182499E-01  mag=    44.0026

       N       E                     dE             d eps       ncg     rms          rms(c)
...
DAV:   4    -0.871333071405E+03    0.90508E-01   -0.30438E-01 16080   0.170E+00    0.136E+00
DAV:   5    -0.871335958440E+03   -0.28870E-02   -0.91348E-02 13935   0.604E-01    0.115E+00
DAV:   6    -0.871335309270E+03    0.64917E-03   -0.83134E-03 15030   0.207E-01    0.762E-01
DAV:   7    -0.871333774690E+03    0.15346E-02   -0.40472E-03 14925   0.163E-01    0.473E-01
DAV:   8    -0.871333061569E+03    0.71312E-03   -0.27768E-03 15540   0.113E-01    0.222E-01
DAV:   9    -0.871332914437E+03    0.14713E-03   -0.46151E-04 10215   0.523E-02
   1 F= -.87133291E+03 E0= -.87132379E+03  d E =-.182499E-01  mag=    44.0026

  free  energy   TOTEN  =      -871.33291444 eV
  energy  without entropy=     -871.31466457  energy(sigma->0) =     -871.32378950
```

It started from PET-MAD's structure, slightly shaken. In 22 steps F fell by 3.22 eV, E0 ended at −871.3238 eV, and the largest force ended at 0.119 eV/Å. The cell's moment is 44.00 μB, against 50.97 without the defect.

Its atoms are O 1 to 6, Si 7 to 25, S 26 to 79 and Mn 80 to 91. These are the relaxed atoms nearest to the defect, and any others that moved far, with the moments that VASP found in their spheres.

| Atom | From the defect (Å) | Offset x, y, z (Å) | Moved (Å) | Moment (μB) |
|---|---|---|---|---|
| Si25 (the defect's) | 0.00 | 0.00 0.00 0.00 |  | 0.19 |
| S77 | 2.08 | −0.78 1.84 0.59 | 0.43 | 0.06 |
| S68 | 2.08 | −0.81 −1.83 0.56 | 0.49 | 0.06 |
| S65 | 2.23 | 0.00 0.04 −2.23 | 0.33 | 0.00 |
| Mn89 | 2.49 | 1.87 0.07 1.65 | 0.84 | −4.19 |
| S70 | 3.28 | 2.01 0.09 −2.60 | 0.32 | −0.04 |
| S67 | 3.39 | 2.88 −1.74 0.42 | 0.25 | 0.00 |
| S76 | 3.46 | 2.90 1.84 0.41 | 0.28 | 0.00 |
| Mn87 | 3.72 | 1.13 −3.34 1.20 | 0.05 | 4.46 |
| Mn90 | 3.76 | −2.11 1.63 2.64 | 0.30 | 4.24 |
| Mn88 | 3.78 | −2.18 −1.69 2.59 | 0.30 | 4.28 |
| Mn91 | 3.80 | 1.14 3.41 1.24 | 0.08 | 4.42 |
| S43 | 3.96 | 0.91 −0.25 3.85 | 0.34 | −0.01 |
| S63 | 4.06 | −3.34 −1.65 −1.62 | 0.01 | 0.03 |
| S79 | 4.91 | 1.71 3.75 −2.67 | 0.36 | 0.03 |
| S69 | 5.18 | 4.08 0.04 3.20 | 0.35 | −0.01 |

On the way, 1 of the magnetic ions' moments turned over, so this energy also has that change of spin order in it.

These pairs are much closer than any of their kind in the perfect crystal: Mn–Si at 2.49 Å.

E_defect − E_perfect = −871.3238 − (−862.6136) = −8.710 eV.

With the second sampling of k the same atoms gave this.

```
   1 F= -.87133491E+03 E0= -.87132722E+03  d E =-.153800E-01  mag=    44.0004
```

There the difference is −871.3272 − (−862.5756) = −8.752 eV, which is the one used, as that mesh is denser. The error bar is √(0.041² + 0.006²), which is rounded to 0.04 eV.

Against the pure elements, E_f = −8.752 − (−8.703) = −0.05 ± 0.04 eV. It becomes −0.05 − (−2.12) = 2.07 eV when fixed by the rival phases.

#### The Si-on-Mn antisite, on site Mn2

##### Charge 0

VASP printed this energy after each step of the relaxation, in eV, and then these last iterations.

```
   1 F= -.85525022E+03 E0= -.85522187E+03  d E =-.567168E-01  mag=    47.0278
   1 F= -.85667729E+03 E0= -.85665161E+03  d E =-.856677E+03  mag=    47.0369
   2 F= -.85732828E+03 E0= -.85730566E+03  d E =-.857328E+03  mag=    46.9974
   3 F= -.85737205E+03 E0= -.85735030E+03  d E =-.857372E+03  mag=    47.0135
   4 F= -.85740117E+03 E0= -.85738064E+03  d E =-.857401E+03  mag=    47.0003
   5 F= -.85743408E+03 E0= -.85741369E+03  d E =-.857434E+03  mag=    47.0021
   6 F= -.85745374E+03 E0= -.85743291E+03  d E =-.857454E+03  mag=    47.0016
   7 F= -.85746185E+03 E0= -.85744108E+03  d E =-.857462E+03  mag=    47.0006
   8 F= -.85746325E+03 E0= -.85744255E+03  d E =-.857463E+03  mag=    47.0000
   9 F= -.85746456E+03 E0= -.85744391E+03  d E =-.857465E+03  mag=    46.9988
  10 F= -.85745243E+03 E0= -.85743178E+03  d E =-.857452E+03  mag=    46.9996
  11 F= -.85745999E+03 E0= -.85743935E+03  d E =-.857460E+03  mag=    47.0018
  12 F= -.85743886E+03 E0= -.85741836E+03  d E =-.857439E+03  mag=    46.9995
  13 F= -.85746850E+03 E0= -.85744812E+03  d E =-.857468E+03  mag=    46.9995
  14 F= -.85745727E+03 E0= -.85743692E+03  d E =-.857457E+03  mag=    47.0002
  15 F= -.85746676E+03 E0= -.85744644E+03  d E =-.857467E+03  mag=    47.0001
   1 F= -.85746684E+03 E0= -.85744653E+03  d E =-.406214E-01  mag=    47.0001

       N       E                     dE             d eps       ncg     rms          rms(c)
DAV:   1    -0.857466853576E+03   -0.85747E+03   -0.27978E-04  9375   0.744E-02    0.576E-02
DAV:   2    -0.857466856273E+03   -0.26963E-05   -0.20953E-04  7200   0.443E-02    0.324E-02
DAV:   3    -0.857466847542E+03    0.87304E-05   -0.36074E-05  6480   0.128E-02    0.243E-02
DAV:   4    -0.857466842711E+03    0.48317E-05   -0.74620E-06  6480   0.831E-03
   1 F= -.85746684E+03 E0= -.85744653E+03  d E =-.406214E-01  mag=    47.0001

  free  energy   TOTEN  =      -857.46684271 eV
  energy  without entropy=     -857.42622131  energy(sigma->0) =     -857.44653201
```

It started from PET-MAD's structure, slightly shaken. In 17 steps F fell by 2.22 eV, E0 ended at −857.4465 eV, and the largest force ended at 0.097 eV/Å. The cell's moment is 47.00 μB, against 50.97 without the defect.

Its atoms are O 1 to 6, Si 7 to 25, S 26 to 79 and Mn 80 to 90. These are the relaxed atoms nearest to the defect, and any others that moved far, with the moments that VASP found in their spheres.

| Atom | From the defect (Å) | Offset x, y, z (Å) | Moved (Å) | Moment (μB) |
|---|---|---|---|---|
| Si25 (the defect's) | 0.00 | 0.00 0.00 0.00 | 0.22 | 0.02 |
| S52 | 2.19 | −0.01 0.03 2.19 | 0.15 | −0.06 |
| S32 | 2.19 | −1.38 1.56 −0.70 | 0.21 | −0.05 |
| S77 | 2.20 | −1.37 −1.57 −0.69 | 0.20 | −0.06 |
| S76 | 2.35 | 1.64 −1.58 −0.57 | 0.21 | −0.03 |
| S31 | 2.36 | 1.65 1.58 −0.59 | 0.20 | −0.03 |
| S47 | 3.24 | −2.01 0.02 2.54 | 0.07 | −0.08 |
| Mn81 | 3.39 | 0.06 3.39 −0.10 | 0.12 | 4.24 |
| Mn89 | 3.40 | 0.06 −3.40 −0.05 | 0.17 | 4.21 |
| Mn90 | 3.66 | −3.07 −1.68 1.09 | 0.08 | 4.32 |
| Mn80 | 3.67 | −3.06 1.71 1.11 | 0.11 | 4.33 |
| Si23 | 3.74 | 3.25 −1.65 0.82 | 0.09 | 0.01 |
| Si8 | 3.74 | 3.25 1.67 0.81 | 0.07 | 0.01 |
| S78 | 3.93 | 3.28 0.01 2.17 | 0.14 | 0.01 |

E_defect − E_perfect = −857.4465 − (−862.6136) = 5.167 eV.

With the second sampling of k the same atoms gave this.

```
   1 F= -.85745849E+03 E0= -.85743483E+03  d E =-.473177E-01  mag=    47.0001
```

There the difference is −857.4348 − (−862.5756) = 5.141 eV, which is the one used, as that mesh is denser. The error bar is √(0.026² + 0.008²), which is rounded to 0.03 eV.

Against the pure elements, E_f = 5.141 + (−12.920) − (−8.703) = 0.92 ± 0.03 eV. It becomes 0.92 + (−3.19) − (−2.12) = −0.15 eV when fixed by the rival phases.

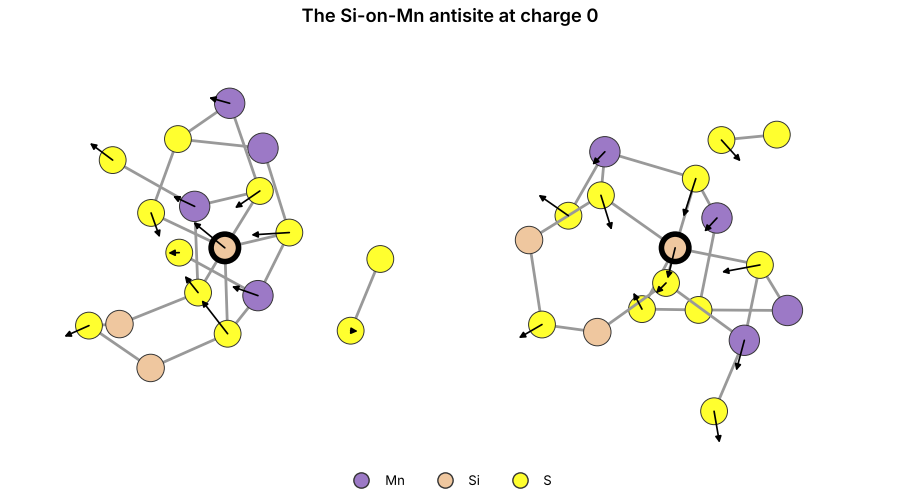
The relaxed atoms within 4.3 Å of the Si-on-Mn antisite at charge 0, in two views. The defect's own atom has a thick black ring. An arrow starts at an atom's new place and shows the move that brought it there, 5 times enlarged, where that is over 0.1 Å.

#### The S vacancy, on site S9

##### Charge 0, from S4

VASP printed this energy after each step of the relaxation, in eV, and then these last iterations.

```
   1 F= -.85422114E+03 E0= -.85418484E+03  d E =-.725968E-01  mag=    49.6251
   1 F= -.85433432E+03 E0= -.85430878E+03  d E =-.854334E+03  mag=    49.9943
   2 F= -.85440890E+03 E0= -.85438470E+03  d E =-.854409E+03  mag=    49.9999
   3 F= -.85444208E+03 E0= -.85441901E+03  d E =-.854442E+03  mag=    49.9999
   4 F= -.85445384E+03 E0= -.85443086E+03  d E =-.854454E+03  mag=    49.9999
   5 F= -.85442259E+03 E0= -.85439974E+03  d E =-.854423E+03  mag=    50.0000
   6 F= -.85446345E+03 E0= -.85444047E+03  d E =-.854463E+03  mag=    49.9999
   7 F= -.85446451E+03 E0= -.85444102E+03  d E =-.854465E+03  mag=    49.9999
   8 F= -.85438208E+03 E0= -.85435713E+03  d E =-.854382E+03  mag=    49.9999
   9 F= -.85446191E+03 E0= -.85443795E+03  d E =-.854462E+03  mag=    50.0000
  10 F= -.85446804E+03 E0= -.85444424E+03  d E =-.854468E+03  mag=    50.0000
  11 F= -.85443171E+03 E0= -.85440834E+03  d E =-.854432E+03  mag=    50.0001
  12 F= -.85446901E+03 E0= -.85444528E+03  d E =-.854469E+03  mag=    50.0000
  13 F= -.85446564E+03 E0= -.85444191E+03  d E =-.854466E+03  mag=    50.0000
   1 F= -.85446570E+03 E0= -.85444199E+03  d E =-.474167E-01  mag=    50.0000

       N       E                     dE             d eps       ncg     rms          rms(c)
DAV:   1    -0.854465708879E+03   -0.85447E+03   -0.19895E-04  8835   0.675E-02    0.499E-02
DAV:   2    -0.854465706011E+03    0.28675E-05   -0.17889E-04  6975   0.395E-02    0.323E-02
DAV:   3    -0.854465703772E+03    0.22392E-05   -0.33016E-05  6480   0.117E-02    0.240E-02
DAV:   4    -0.854465700597E+03    0.31747E-05   -0.61461E-06  6480   0.829E-03
   1 F= -.85446570E+03 E0= -.85444199E+03  d E =-.474167E-01  mag=    50.0000

  free  energy   TOTEN  =      -854.46570060 eV
  energy  without entropy=     -854.41828390  energy(sigma->0) =     -854.44199225
```

It started from PET-OMat's structure, slightly shaken. In 15 steps F fell by 0.24 eV, E0 ended at −854.4420 eV, and the largest force ended at 0.101 eV/Å. The cell's moment is 50.00 μB, against 50.97 without the defect.

Its atoms are O 1 to 6, Si 7 to 24, S 25 to 77 and Mn 78 to 89. These are the relaxed atoms nearest to the defect, and any others that moved far, with the moments that VASP found in their spheres.

| Atom | From the defect (Å) | Offset x, y, z (Å) | Moved (Å) | Moment (μB) |
|---|---|---|---|---|
| S77 | 1.53 | −1.51 −0.01 −0.26 | 1.53 | −0.20 |
| Mn83 | 2.32 | −0.11 0.00 −2.32 | 0.34 | 4.34 |
| S50 | 3.26 | 3.25 0.00 −0.14 | 0.09 | 0.01 |
| S33 | 3.44 | 0.06 3.44 −0.02 | 0.10 | −0.11 |
| S69 | 3.47 | 0.03 −3.47 −0.02 | 0.12 | −0.10 |
| Mn84 | 3.55 | −2.89 1.64 −1.24 | 0.11 | 4.16 |
| Mn82 | 3.56 | −2.89 −1.66 −1.25 | 0.09 | 4.16 |
| Mn89 | 3.74 | −0.52 0.00 3.70 | 0.10 | 4.10 |
| S48 | 3.76 | 1.73 −1.66 −2.90 | 0.19 | −0.04 |
| S57 | 3.77 | 1.75 1.64 −2.91 | 0.17 | −0.04 |
| S30 | 3.81 | 1.15 1.68 3.22 | 0.06 | −0.05 |
| S74 | 3.82 | 1.17 −1.67 3.23 | 0.05 | −0.05 |
| S28 | 3.89 | −1.92 3.38 0.21 | 0.05 | −0.20 |
| S64 | 3.91 | −1.95 −3.39 0.22 | 0.04 | −0.19 |

A neighbouring S has moved into the emptied site, so the vacancy is now at that atom's old place, which needn't be an equivalent site. The distances here are measured from there.

E_defect − E_perfect = −854.4420 − (−862.6136) = 8.172 eV.

With the second sampling of k the same atoms gave this.

```
   1 F= -.85446448E+03 E0= -.85444136E+03  d E =-.462293E-01  mag=    49.9997
```

There the difference is −854.4414 − (−862.5756) = 8.134 eV, which is the one used, as that mesh is denser. The error bar is √(0.037² + 0.009²), which is rounded to 0.04 eV.

Against the pure elements, E_f = 8.134 + (−7.878) = 0.26 ± 0.04 eV. It becomes 0.26 + (0.11) = 0.36 eV when fixed by the rival phases.

Another start ended at nearly the same energy.

```
1 F= -.85445381E+03 E0= -.85443018E+03  d E =-.472560E-01  mag=    50.0000
```

#### The S interstitial, from void 3

##### Charge 0

VASP printed this energy after each step of the relaxation, in eV, and then these last iterations.

```
   1 F= -.86795671E+03 E0= -.86792277E+03  d E =-.678937E-01  mag=    50.9129
   1 F= -.86695953E+03 E0= -.86691773E+03  d E =-.866960E+03  mag=    46.8967
   2 F= -.86765221E+03 E0= -.86761647E+03  d E =-.867652E+03  mag=    47.4658
   3 F= -.86790736E+03 E0= -.86787911E+03  d E =-.867907E+03  mag=    47.8864
   4 F= -.86808064E+03 E0= -.86805394E+03  d E =-.868081E+03  mag=    47.9623
   5 F= -.86812393E+03 E0= -.86809753E+03  d E =-.868124E+03  mag=    47.9958
   6 F= -.86817136E+03 E0= -.86814450E+03  d E =-.868171E+03  mag=    47.9981
   7 F= -.86818578E+03 E0= -.86815778E+03  d E =-.868186E+03  mag=    47.9972
   8 F= -.86818085E+03 E0= -.86815470E+03  d E =-.868181E+03  mag=    47.9989
   9 F= -.86818795E+03 E0= -.86816118E+03  d E =-.868188E+03  mag=    47.9994
  10 F= -.86820580E+03 E0= -.86817746E+03  d E =-.868206E+03  mag=    47.9999
  11 F= -.86822105E+03 E0= -.86819324E+03  d E =-.868221E+03  mag=    47.9997
  12 F= -.86823804E+03 E0= -.86821126E+03  d E =-.868238E+03  mag=    48.0001
  13 F= -.86824061E+03 E0= -.86821735E+03  d E =-.868241E+03  mag=    48.0001
  14 F= -.86826000E+03 E0= -.86823569E+03  d E =-.868260E+03  mag=    48.0000
  15 F= -.86826755E+03 E0= -.86824365E+03  d E =-.868268E+03  mag=    48.0000
  16 F= -.86827321E+03 E0= -.86824992E+03  d E =-.868273E+03  mag=    48.0000
  17 F= -.86827687E+03 E0= -.86825399E+03  d E =-.868277E+03  mag=    48.0000
  18 F= -.86828087E+03 E0= -.86825797E+03  d E =-.868281E+03  mag=    47.9999
  19 F= -.86824828E+03 E0= -.86822551E+03  d E =-.868248E+03  mag=    48.0000
  20 F= -.86828198E+03 E0= -.86825896E+03  d E =-.868282E+03  mag=    48.0000
   1 F= -.86828390E+03 E0= -.86826090E+03  d E =-.459992E-01  mag=    48.0000
   1 F= -.86808694E+03 E0= -.86806374E+03  d E =-.464081E-01  mag=    47.9997
   1 F= -.86827887E+03 E0= -.86825583E+03  d E =-.460980E-01  mag=    47.9999
   1 F= -.86970090E+03 E0= -.86966720E+03  d E =-.673970E-01  mag=    52.0008
   1 F= -.86802018E+03 E0= -.86799643E+03  d E =-.475048E-01  mag=    47.9889
   1 F= -.86825680E+03 E0= -.86823398E+03  d E =-.456374E-01  mag=    47.9995
   1 F= -.86828623E+03 E0= -.86826363E+03  d E =-.451994E-01  mag=    47.9954
   1 F= -.86829092E+03 E0= -.86826835E+03  d E =-.451469E-01  mag=    48.0000
   1 F= -.86813296E+03 E0= -.86811012E+03  d E =-.456956E-01  mag=    47.9980
   1 F= -.86828673E+03 E0= -.86826444E+03  d E =-.445878E-01  mag=    47.9988
   1 F= -.86828840E+03 E0= -.86826632E+03  d E =-.441524E-01  mag=    48.0000
   1 F= -.86829737E+03 E0= -.86827540E+03  d E =-.439237E-01  mag=    48.0000
   1 F= -.86922204E+03 E0= -.86919913E+03  d E =-.458305E-01  mag=    44.0649
   1 F= -.86959865E+03 E0= -.86957213E+03  d E =-.530409E-01  mag=    43.9990
   1 F= -.86970090E+03 E0= -.86966720E+03  d E =-.674011E-01  mag=    52.0009
   1 F= -.86988187E+03 E0= -.86985641E+03  d E =-.869882E+03  mag=    43.9912
   2 F= -.86993326E+03 E0= -.86990812E+03  d E =-.869933E+03  mag=    43.9889
   3 F= -.86996752E+03 E0= -.86994157E+03  d E =-.869968E+03  mag=    44.0005
   4 F= -.86997667E+03 E0= -.86995005E+03  d E =-.869977E+03  mag=    44.0030
   5 F= -.86998236E+03 E0= -.86995573E+03  d E =-.869982E+03  mag=    44.0019
   6 F= -.86997881E+03 E0= -.86995167E+03  d E =-.869979E+03  mag=    43.9962
   7 F= -.86997146E+03 E0= -.86994360E+03  d E =-.869971E+03  mag=    43.9999
   8 F= -.86991809E+03 E0= -.86988904E+03  d E =-.869918E+03  mag=    43.9968
   9 F= -.86998012E+03 E0= -.86995132E+03  d E =-.869980E+03  mag=    43.9991
  10 F= -.86998645E+03 E0= -.86995772E+03  d E =-.869986E+03  mag=    44.0006
  11 F= -.86997879E+03 E0= -.86995000E+03  d E =-.869979E+03  mag=    43.9994
  12 F= -.86998110E+03 E0= -.86995197E+03  d E =-.869981E+03  mag=    43.9972
   1 F= -.86998117E+03 E0= -.86995209E+03  d E =-.581675E-01  mag=    44.0000

       N       E                     dE             d eps       ncg     rms          rms(c)
DAV:   1    -0.869981193976E+03   -0.86998E+03   -0.43264E-04 10065   0.710E-02    0.951E-02
DAV:   2    -0.869981175777E+03    0.18199E-04   -0.23511E-04  8325   0.561E-02    0.412E-02
DAV:   3    -0.869981177202E+03   -0.14255E-05   -0.38053E-05  6720   0.132E-02    0.299E-02
DAV:   4    -0.869981173885E+03    0.33173E-05   -0.85151E-06  6720   0.749E-03
   1 F= -.86998117E+03 E0= -.86995209E+03  d E =-.581675E-01  mag=    44.0000

  free  energy   TOTEN  =      -869.98117389 eV
  energy  without entropy=     -869.92300639  energy(sigma->0) =     -869.95209014
```

It started from PET-MAD's structure, slightly shaken. In 49 steps F fell by 2.02 eV, E0 ended at −869.9521 eV, and the largest force ended at 0.144 eV/Å. The cell's moment is 44.00 μB, against 50.97 without the defect.

Its atoms are O 1 to 6, Si 7 to 24, S 25 to 79 and Mn 80 to 91. These are the relaxed atoms nearest to the defect, and any others that moved far, with the moments that VASP found in their spheres.

| Atom | From the defect (Å) | Offset x, y, z (Å) | Moved (Å) | Moment (μB) |
|---|---|---|---|---|
| S79 (the defect's) | 0.00 | 0.00 0.00 0.00 |  | 0.01 |
| S78 | 2.05 | −0.66 1.66 −1.01 | 0.24 | 0.02 |
| S69 | 2.06 | −0.65 −1.74 −0.89 | 0.11 | 0.02 |
| S75 | 3.02 | 0.45 −0.06 2.99 | 0.48 | −0.05 |
| S73 | 3.19 | −2.66 1.68 −0.57 | 0.08 | −0.03 |
| S64 | 3.23 | −2.67 −1.74 −0.53 | 0.07 | −0.04 |
| S50 | 3.35 | 2.73 1.62 −1.09 | 0.12 | 0.01 |
| S41 | 3.40 | 2.72 −1.73 −1.06 | 0.10 | 0.01 |
| Si14 | 3.68 | 2.77 −0.06 −2.42 | 0.11 | 0.01 |
| S76 | 3.73 | −2.68 −0.05 2.59 | 0.16 | −0.14 |
| Mn91 | 3.82 | −1.19 1.65 3.24 | 0.21 | 4.06 |
| Mn89 | 3.83 | −1.19 −1.77 3.18 | 0.16 | 4.09 |
| Mn83 | 3.93 | −0.41 −1.74 −3.50 | 0.21 | 4.12 |
| Mn85 | 4.02 | −0.42 1.61 −3.66 | 0.36 | 4.23 |
| S33 | 5.44 | −0.66 5.34 −0.77 | 0.37 | 0.09 |
| S42 | 6.21 | −1.37 −2.08 5.69 | 0.37 | 0.08 |

On the way, 1 of the magnetic ions' moments turned over, so this energy also has that change of spin order in it.

E_defect − E_perfect = −869.9521 − (−862.6136) = −7.338 eV.

With the second sampling of k the same atoms gave this.

```
   1 F= -.86998645E+03 E0= -.86995731E+03  d E =-.582853E-01  mag=    43.9998
```

There the difference is −869.9573 − (−862.5756) = −7.382 eV, which is the one used, as that mesh is denser. The error bar is √(0.043² + 0.011²), which is rounded to 0.05 eV.

Against the pure elements, E_f = −7.382 − (−7.878) = 0.50 ± 0.05 eV. It becomes 0.50 − (0.11) = 0.39 eV when fixed by the rival phases.

#### The S-on-O antisite, on site O1

##### Charge 0

VASP printed this energy after each step of the relaxation, in eV, and then these last iterations.

```
   1 F= -.86077864E+03 E0= -.86075364E+03  d E =-.500009E-01  mag=    50.8292
   1 F= -.86087674E+03 E0= -.86085631E+03  d E =-.860877E+03  mag=    50.9349
   2 F= -.86098899E+03 E0= -.86096808E+03  d E =-.860989E+03  mag=    50.9270
   3 F= -.86100793E+03 E0= -.86098592E+03  d E =-.861008E+03  mag=    50.9082
   4 F= -.86103126E+03 E0= -.86100939E+03  d E =-.861031E+03  mag=    50.9060
   5 F= -.86102656E+03 E0= -.86100383E+03  d E =-.861027E+03  mag=    50.8731
   6 F= -.86103802E+03 E0= -.86101500E+03  d E =-.861038E+03  mag=    50.8663
   7 F= -.86103447E+03 E0= -.86101168E+03  d E =-.861034E+03  mag=    50.8792
   8 F= -.86104057E+03 E0= -.86101740E+03  d E =-.861041E+03  mag=    50.8683
   9 F= -.86101584E+03 E0= -.86099195E+03  d E =-.861016E+03  mag=    50.8339
  10 F= -.86104189E+03 E0= -.86101836E+03  d E =-.861042E+03  mag=    50.8519
  11 F= -.86103866E+03 E0= -.86101510E+03  d E =-.861039E+03  mag=    50.8438
  12 F= -.86104011E+03 E0= -.86101656E+03  d E =-.861040E+03  mag=    50.8406
  13 F= -.86102071E+03 E0= -.86099641E+03  d E =-.861021E+03  mag=    50.8189
   1 F= -.86102080E+03 E0= -.86099653E+03  d E =-.485357E-01  mag=    50.8219
   1 F= -.86104212E+03 E0= -.86101846E+03  d E =-.473184E-01  mag=    50.8456

       N       E                     dE             d eps       ncg     rms          rms(c)
...
DAV:   8    -0.861056342083E+03    0.17778E-01   -0.53112E-02 15105   0.536E-01    0.121E+00
DAV:   9    -0.861047311012E+03    0.90311E-02   -0.14567E-02 15720   0.401E-01    0.833E-01
DAV:  10    -0.861043959121E+03    0.33519E-02   -0.58123E-03 15015   0.229E-01    0.516E-01
DAV:  11    -0.861042492771E+03    0.14664E-02   -0.29814E-03 15000   0.184E-01    0.238E-01
DAV:  12    -0.861042197177E+03    0.29559E-03   -0.15129E-03 14265   0.877E-02    0.147E-01
DAV:  13    -0.861042121376E+03    0.75801E-04   -0.33134E-04  8010   0.358E-02
   1 F= -.86104212E+03 E0= -.86101846E+03  d E =-.473184E-01  mag=    50.8456

  free  energy   TOTEN  =      -861.04212138 eV
  energy  without entropy=     -860.99480300  energy(sigma->0) =     -861.01846219
```

It started from PET-MAD's structure, slightly shaken. In 16 steps F fell by 0.26 eV, E0 ended at −861.0185 eV, and the largest force ended at 0.090 eV/Å. The cell's moment is 50.85 μB, against 50.97 without the defect.

Its atoms are O 1 to 5, Si 6 to 23, S 24 to 78 and Mn 79 to 90. These are the relaxed atoms nearest to the defect, and any others that moved far, with the moments that VASP found in their spheres.

| Atom | From the defect (Å) | Offset x, y, z (Å) | Moved (Å) | Moment (μB) |
|---|---|---|---|---|
| S69 (the defect's) | 0.00 | 0.00 0.00 0.00 | 0.82 | −0.01 |
| Si22 | 2.10 | −1.30 0.00 1.65 | 0.14 | 0.01 |
| Si23 | 2.12 | 2.04 0.00 0.57 | 0.25 | 0.00 |
| S75 | 2.96 | −2.95 0.00 0.30 | 0.31 | −0.09 |
| S60 | 3.32 | 2.78 −1.76 −0.42 | 0.27 | 0.00 |
| S70 | 3.32 | 2.79 1.76 −0.41 | 0.27 | 0.00 |
| O1 | 3.41 | 0.25 3.33 0.72 | 0.09 | 0.00 |
| O5 | 3.41 | 0.25 −3.33 0.72 | 0.09 | 0.00 |
| S72 | 3.53 | 2.30 0.00 2.67 | 0.12 | 0.00 |
| S77 | 3.61 | −1.18 1.68 2.97 | 0.05 | 0.01 |
| S67 | 3.61 | −1.18 −1.68 2.97 | 0.05 | 0.01 |
| S49 | 3.80 | −0.53 1.69 −3.36 | 0.04 | 0.01 |
| S40 | 3.80 | −0.53 −1.69 −3.36 | 0.04 | 0.01 |
| Si7 | 3.86 | −1.13 3.33 1.58 | 0.09 | 0.01 |

E_defect − E_perfect = −861.0185 − (−862.6136) = 1.595 eV.

With the second sampling of k the same atoms gave this.

```
   1 F= -.86102457E+03 E0= -.86099455E+03  d E =-.600477E-01  mag=    50.3155
```

There the difference is −860.9946 − (−862.5756) = 1.581 eV, which is the one used, as that mesh is denser. The error bar is √(0.014² + 0.006²), which is rounded to 0.02 eV.

Against the pure elements, E_f = 1.581 − (−7.878) + (−5.676) = 3.78 ± 0.02 eV. It becomes 3.78 − (0.11) + (−3.43) = 0.25 eV when fixed by the rival phases.

#### The O vacancy, on site O1

##### Charge 0

VASP printed this energy after each step of the relaxation, in eV, and then these last iterations.

```
   1 F= -.85189686E+03 E0= -.85187480E+03  d E =-.441239E-01  mag=    50.8995
   1 F= -.85198533E+03 E0= -.85196704E+03  d E =-.851985E+03  mag=    50.9883
   2 F= -.85201236E+03 E0= -.85199402E+03  d E =-.852012E+03  mag=    50.9917
   3 F= -.85203873E+03 E0= -.85202006E+03  d E =-.852039E+03  mag=    50.9825
   4 F= -.85205472E+03 E0= -.85203622E+03  d E =-.852055E+03  mag=    50.9831
   5 F= -.85205387E+03 E0= -.85203542E+03  d E =-.852054E+03  mag=    50.9868
   6 F= -.85205793E+03 E0= -.85203934E+03  d E =-.852058E+03  mag=    50.9846
   7 F= -.85205180E+03 E0= -.85203314E+03  d E =-.852052E+03  mag=    50.9788
   8 F= -.85205335E+03 E0= -.85203485E+03  d E =-.852053E+03  mag=    50.9784
   9 F= -.85203663E+03 E0= -.85201828E+03  d E =-.852037E+03  mag=    50.9764
  10 F= -.85205479E+03 E0= -.85203621E+03  d E =-.852055E+03  mag=    50.9794
  11 F= -.85204501E+03 E0= -.85202615E+03  d E =-.852045E+03  mag=    50.9801
  12 F= -.85205710E+03 E0= -.85203843E+03  d E =-.852057E+03  mag=    50.9809
   1 F= -.85205704E+03 E0= -.85203836E+03  d E =-.373487E-01  mag=    50.9808

       N       E                     dE             d eps       ncg     rms          rms(c)
DAV:   1    -0.852057046288E+03   -0.85206E+03   -0.12529E-04  8175   0.473E-02    0.297E-02
DAV:   2    -0.852057044273E+03    0.20148E-05   -0.10794E-04  6555   0.286E-02    0.220E-02
DAV:   3    -0.852057041409E+03    0.28643E-05   -0.17550E-05  6480   0.884E-03    0.160E-02
DAV:   4    -0.852057037424E+03    0.39843E-05   -0.32432E-06  6480   0.519E-03
   1 F= -.85205704E+03 E0= -.85203836E+03  d E =-.373487E-01  mag=    50.9808

  free  energy   TOTEN  =      -852.05703742 eV
  energy  without entropy=     -852.01968870  energy(sigma->0) =     -852.03836306
```

It started from PET-MAD's structure, slightly shaken. In 14 steps F fell by 0.16 eV, E0 ended at −852.0384 eV, and the largest force ended at 0.149 eV/Å. The cell's moment is 50.98 μB, against 50.97 without the defect.

Its atoms are O 1 to 5, Si 6 to 23, S 24 to 77 and Mn 78 to 89. These are the relaxed atoms nearest to the defect, and any others that moved far, with the moments that VASP found in their spheres.

| Atom | From the defect (Å) | Offset x, y, z (Å) | Moved (Å) | Moment (μB) |
|---|---|---|---|---|
| Si23 | 1.28 | 1.28 0.00 0.07 | 0.36 | 0.00 |
| Si22 | 1.33 | −1.08 0.00 0.77 | 0.31 | 0.01 |
| S74 | 2.71 | −2.61 0.00 −0.70 | 0.29 | −0.04 |
| S69 | 2.84 | 2.02 1.62 −1.18 | 0.30 | 0.00 |
| S60 | 2.84 | 2.02 −1.62 −1.17 | 0.29 | 0.00 |
| S71 | 2.92 | 2.09 0.00 2.04 | 0.09 | 0.00 |
| S67 | 3.03 | −1.31 −1.66 2.16 | 0.14 | 0.01 |
| S76 | 3.03 | −1.31 1.67 2.17 | 0.14 | 0.01 |
| O5 | 3.52 | −0.03 −3.52 0.01 | 0.16 | 0.00 |
| O1 | 3.53 | −0.03 3.53 0.02 | 0.18 | 0.00 |
| Si20 | 3.74 | 1.58 −3.39 −0.07 | 0.05 | 0.00 |
| Si8 | 3.74 | 1.58 3.39 −0.07 | 0.05 | 0.00 |
| Si19 | 3.78 | −1.38 −3.40 0.90 | 0.05 | 0.01 |
| Si7 | 3.78 | −1.38 3.40 0.91 | 0.06 | 0.01 |

These pairs are much closer than any of their kind in the perfect crystal: Si–Si at 2.46 Å.

E_defect − E_perfect = −852.0384 − (−862.6136) = 10.575 eV.

With the second sampling of k the same atoms gave this.

```
   1 F= -.85202802E+03 E0= -.85199700E+03  d E =-.620505E-01  mag=    50.7085
```

There the difference is −851.9970 − (−862.5756) = 10.579 eV, which is the one used, as that mesh is denser. The error bar is √(0.003² + 0.007²), which is rounded to 0.01 eV.

Against the pure elements, E_f = 10.579 + (−5.676) = 4.90 ± 0.01 eV. It becomes 4.90 + (−3.43) = 1.47 eV when fixed by the rival phases.

#### The O interstitial, from void 4

##### Charge 0

VASP printed this energy after each step of the relaxation, in eV, and then these last iterations.

```
   1 F= -.86733926E+03 E0= -.86731385E+03  d E =-.508219E-01  mag=    50.9457
   1 F= -.86699050E+03 E0= -.86697136E+03  d E =-.866991E+03  mag=    45.4438
   2 F= -.86735118E+03 E0= -.86732746E+03  d E =-.867351E+03  mag=    44.9794
   3 F= -.86804396E+03 E0= -.86800643E+03  d E =-.868044E+03  mag=    44.9312
   4 F= -.86832952E+03 E0= -.86830101E+03  d E =-.868330E+03  mag=    43.7212
   5 F= -.86849250E+03 E0= -.86847035E+03  d E =-.868492E+03  mag=    43.8054
   6 F= -.86861619E+03 E0= -.86859514E+03  d E =-.868616E+03  mag=    43.9408
   7 F= -.86864747E+03 E0= -.86862766E+03  d E =-.868647E+03  mag=    43.9863
   8 F= -.86867469E+03 E0= -.86865400E+03  d E =-.868675E+03  mag=    43.9860
   9 F= -.86868100E+03 E0= -.86865970E+03  d E =-.868681E+03  mag=    43.9945
  10 F= -.86868691E+03 E0= -.86866538E+03  d E =-.868687E+03  mag=    43.9971
  11 F= -.86868208E+03 E0= -.86866043E+03  d E =-.868682E+03  mag=    43.9996
  12 F= -.86868021E+03 E0= -.86865832E+03  d E =-.868680E+03  mag=    43.9960
  13 F= -.86864202E+03 E0= -.86861959E+03  d E =-.868642E+03  mag=    44.0038
  14 F= -.86870050E+03 E0= -.86867859E+03  d E =-.868701E+03  mag=    43.9993
  15 F= -.86870297E+03 E0= -.86868094E+03  d E =-.868703E+03  mag=    44.0014
  16 F= -.86869521E+03 E0= -.86867320E+03  d E =-.868695E+03  mag=    43.9991
  17 F= -.86871555E+03 E0= -.86869372E+03  d E =-.868716E+03  mag=    43.9991
  18 F= -.86870214E+03 E0= -.86868072E+03  d E =-.868702E+03  mag=    44.0017
  19 F= -.86873252E+03 E0= -.86871090E+03  d E =-.868733E+03  mag=    44.0012
  20 F= -.86872776E+03 E0= -.86870581E+03  d E =-.868728E+03  mag=    44.0005
  21 F= -.86874077E+03 E0= -.86871906E+03  d E =-.868741E+03  mag=    44.0006
  22 F= -.86867152E+03 E0= -.86865057E+03  d E =-.868672E+03  mag=    44.0001
  23 F= -.86875581E+03 E0= -.86873446E+03  d E =-.868756E+03  mag=    43.9992
  24 F= -.86876175E+03 E0= -.86874122E+03  d E =-.868762E+03  mag=    43.9994
  25 F= -.86878048E+03 E0= -.86876013E+03  d E =-.868780E+03  mag=    44.0003
  26 F= -.86879461E+03 E0= -.86877447E+03  d E =-.868795E+03  mag=    44.0002
  27 F= -.86879435E+03 E0= -.86877404E+03  d E =-.868794E+03  mag=    43.9984
  28 F= -.86876515E+03 E0= -.86874558E+03  d E =-.868765E+03  mag=    44.0010
  29 F= -.86881160E+03 E0= -.86879174E+03  d E =-.868812E+03  mag=    43.9998
  30 F= -.86881471E+03 E0= -.86879570E+03  d E =-.868815E+03  mag=    43.9995
  31 F= -.86882280E+03 E0= -.86880382E+03  d E =-.868823E+03  mag=    44.0004
  32 F= -.86881700E+03 E0= -.86879807E+03  d E =-.868817E+03  mag=    44.0005
  33 F= -.86882010E+03 E0= -.86880135E+03  d E =-.868820E+03  mag=    44.0006
  34 F= -.86864809E+03 E0= -.86863024E+03  d E =-.868648E+03  mag=    44.0001
  35 F= -.86882126E+03 E0= -.86880292E+03  d E =-.868821E+03  mag=    44.0000
  36 F= -.86882231E+03 E0= -.86880419E+03  d E =-.868822E+03  mag=    43.9994
  37 F= -.86881700E+03 E0= -.86879884E+03  d E =-.868817E+03  mag=    44.0000
  38 F= -.86882233E+03 E0= -.86880405E+03  d E =-.868822E+03  mag=    43.9997
   1 F= -.86882241E+03 E0= -.86880410E+03  d E =-.366108E-01  mag=    44.0000

       N       E                     dE             d eps       ncg     rms          rms(c)
DAV:   1    -0.868822439770E+03   -0.86882E+03   -0.29669E-04  9975   0.879E-02    0.743E-02
DAV:   2    -0.868822414487E+03    0.25282E-04   -0.21220E-04  8445   0.561E-02    0.330E-02
DAV:   3    -0.868822406906E+03    0.75820E-05   -0.33052E-05  6720   0.126E-02    0.242E-02
DAV:   4    -0.868822405122E+03    0.17831E-05   -0.75176E-06  6720   0.775E-03
   1 F= -.86882241E+03 E0= -.86880410E+03  d E =-.366108E-01  mag=    44.0000

  free  energy   TOTEN  =      -868.82240512 eV
  energy  without entropy=     -868.78579435  energy(sigma->0) =     -868.80409974
```

It started from PET-MAD's structure, slightly shaken. In 40 steps F fell by 1.48 eV, E0 ended at −868.8041 eV, and the largest force ended at 0.112 eV/Å. The cell's moment is 44.00 μB, against 50.97 without the defect.

Its atoms are O 1 to 7, Si 8 to 25, S 26 to 79 and Mn 80 to 91. These are the relaxed atoms nearest to the defect, and any others that moved far, with the moments that VASP found in their spheres.

| Atom | From the defect (Å) | Offset x, y, z (Å) | Moved (Å) | Moment (μB) |
|---|---|---|---|---|
| O7 (the defect's) | 0.00 | 0.00 0.00 0.00 |  | −0.18 |
| S65 | 1.48 | 0.64 0.00 −1.34 | 0.41 | −0.12 |
| S77 | 2.83 | 0.43 1.70 2.22 | 0.20 | 0.01 |
| S68 | 2.83 | 0.42 −1.69 2.23 | 0.21 | 0.01 |
| S70 | 2.92 | 2.63 0.00 −1.28 | 0.18 | 0.00 |
| S63 | 3.03 | −2.49 −1.71 −0.23 | 0.10 | 0.02 |
| S72 | 3.04 | −2.50 1.71 −0.23 | 0.09 | 0.02 |
| Mn84 | 3.28 | −0.50 1.82 −2.68 | 0.24 | 4.38 |
| Mn82 | 3.28 | −0.49 −1.80 −2.70 | 0.26 | 4.37 |
| Mn89 | 3.37 | 1.93 0.00 2.76 | 0.14 | −3.94 |
| Si14 | 3.40 | −3.08 0.00 −1.43 | 0.10 | 0.01 |
| S56 | 3.55 | 0.49 −3.39 −0.95 | 0.04 | −0.04 |
| S74 | 3.56 | 0.49 3.40 −0.94 | 0.04 | −0.04 |
| S48 | 3.90 | −2.11 0.01 −3.28 | 0.07 | 0.02 |
| S61 | 4.56 | 2.45 −3.67 −1.17 | 0.32 | 0.10 |
| S79 | 4.57 | 2.44 3.68 −1.16 | 0.32 | 0.10 |
| S52 | 6.64 | 1.73 3.69 5.24 | 0.35 | 0.05 |
| S34 | 6.65 | 1.73 −3.72 5.23 | 0.38 | 0.05 |

On the way, 1 of the magnetic ions' moments turned over, so this energy also has that change of spin order in it.

These pairs are much closer than any of their kind in the perfect crystal: S–O at 1.48 Å.

E_defect − E_perfect = −868.8041 − (−862.6136) = −6.190 eV.

With the second sampling of k the same atoms gave this.

```
   1 F= -.86882271E+03 E0= -.86880505E+03  d E =-.353085E-01  mag=    44.0000
```

There the difference is −868.8051 − (−862.5756) = −6.229 eV, which is the one used, as that mesh is denser. The error bar is √(0.039² + 0.006²), which is rounded to 0.04 eV.

Against the pure elements, E_f = −6.229 − (−5.676) = −0.55 ± 0.04 eV. It becomes −0.55 − (−3.43) = 2.88 eV when fixed by the rival phases.

##### Charge 0, another start, from void 5

VASP printed this energy after each step of the relaxation, in eV, and then these last iterations.

```
   1 F= -.86706901E+03 E0= -.86703907E+03  d E =-.598716E-01  mag=    48.7835
   1 F= -.86722578E+03 E0= -.86720262E+03  d E =-.867226E+03  mag=    48.8477
   2 F= -.86749987E+03 E0= -.86747511E+03  d E =-.867500E+03  mag=    48.7427
   3 F= -.86754424E+03 E0= -.86751937E+03  d E =-.867544E+03  mag=    48.6560
   4 F= -.86759109E+03 E0= -.86756618E+03  d E =-.867591E+03  mag=    48.5566
   5 F= -.86760331E+03 E0= -.86757809E+03  d E =-.867603E+03  mag=    48.4174
   6 F= -.86760964E+03 E0= -.86758445E+03  d E =-.867610E+03  mag=    48.2926
   7 F= -.86755940E+03 E0= -.86753699E+03  d E =-.867559E+03  mag=    48.0344
   8 F= -.86761970E+03 E0= -.86759561E+03  d E =-.867620E+03  mag=    48.1161
   9 F= -.86762180E+03 E0= -.86759854E+03  d E =-.867622E+03  mag=    48.0706
  10 F= -.86761470E+03 E0= -.86759121E+03  d E =-.867615E+03  mag=    48.0710
  11 F= -.86761273E+03 E0= -.86758872E+03  d E =-.867613E+03  mag=    48.0954
  12 F= -.86760581E+03 E0= -.86758124E+03  d E =-.867606E+03  mag=    48.1427
  13 F= -.86761818E+03 E0= -.86759358E+03  d E =-.867618E+03  mag=    48.1307
  14 F= -.86761332E+03 E0= -.86758964E+03  d E =-.867613E+03  mag=    48.0797
  15 F= -.86761844E+03 E0= -.86759482E+03  d E =-.867618E+03  mag=    48.0911
   1 F= -.86761852E+03 E0= -.86759490E+03  d E =-.472336E-01  mag=    48.0909

       N       E                     dE             d eps       ncg     rms          rms(c)
DAV:   1    -0.867618527636E+03   -0.86762E+03   -0.22968E-04  9045   0.503E-02    0.456E-02
DAV:   2    -0.867618512244E+03    0.15393E-04   -0.13734E-04  6780   0.319E-02    0.224E-02
DAV:   3    -0.867618515750E+03   -0.35066E-05   -0.28806E-05  6795   0.106E-02    0.181E-02
DAV:   4    -0.867618516656E+03   -0.90556E-06   -0.57352E-06  6720   0.581E-03
   1 F= -.86761852E+03 E0= -.86759490E+03  d E =-.472336E-01  mag=    48.0909

  free  energy   TOTEN  =      -867.61851666 eV
  energy  without entropy=     -867.57128303  energy(sigma->0) =     -867.59489984
```

It started from PET-OMat's structure, slightly shaken. In 17 steps F fell by 0.55 eV, E0 ended at −867.5949 eV, and the largest force ended at 0.179 eV/Å. The cell's moment is 48.09 μB, against 50.97 without the defect.

Its atoms are O 1 to 7, Si 8 to 25, S 26 to 79 and Mn 80 to 91. These are the relaxed atoms nearest to the defect, and any others that moved far, with the moments that VASP found in their spheres.

| Atom | From the defect (Å) | Offset x, y, z (Å) | Moved (Å) | Moment (μB) |
|---|---|---|---|---|
| O7 (the defect's) | 0.00 | 0.00 0.00 0.00 |  | −0.18 |
| Si14 | 1.59 | 0.44 −0.02 −1.52 | 0.46 | 0.02 |
| S72 | 2.66 | 1.63 1.91 −0.88 | 0.47 | −0.09 |
| S63 | 2.68 | 1.59 −1.96 −0.90 | 0.45 | −0.09 |
| S46 | 2.72 | −1.62 −0.03 −2.19 | 0.22 | 0.00 |
| S75 | 2.78 | 1.06 −0.03 2.58 | 0.06 | −0.02 |
| S71 | 2.79 | −1.96 1.69 1.04 | 0.08 | 0.00 |
| S62 | 2.80 | −1.94 −1.73 1.05 | 0.08 | 0.00 |
| Si25 | 3.38 | −2.61 −0.02 2.15 | 0.12 | 0.00 |
| S48 | 3.83 | 1.61 −0.01 −3.47 | 0.30 | −0.06 |
| Si17 | 4.09 | 0.75 3.46 −2.05 | 0.20 | 0.01 |
| Si11 | 4.13 | 0.71 −3.51 −2.07 | 0.20 | 0.01 |
| S55 | 4.17 | −1.36 3.32 −2.11 | 0.13 | 0.00 |
| S37 | 4.23 | −1.40 −3.37 −2.13 | 0.11 | 0.00 |
| S50 | 6.80 | 4.76 1.67 −4.57 | 0.32 | −0.21 |
| S41 | 6.81 | 4.76 −1.73 −4.56 | 0.33 | −0.20 |

E_defect − E_perfect = −867.5949 − (−862.6136) = −4.981 eV.

With the second sampling of k the same atoms gave this.

```
   1 F= -.86761091E+03 E0= -.86758694E+03  d E =-.479335E-01  mag=    48.0195
```

There the difference is −867.5869 − (−862.5756) = −5.011 eV, which is the one used, as that mesh is denser. The error bar is √(0.030² + 0.009²), which is rounded to 0.03 eV.

Against the pure elements, E_f = −5.011 − (−5.676) = 0.66 ± 0.03 eV. It becomes 0.66 − (−3.43) = 4.10 eV when fixed by the rival phases. The first start shown for this charge has a formation energy lower by 1.218 eV, and that one counts.

#### The O-on-S antisite, on site S3

##### Charge 0

VASP printed this energy after each step of the relaxation, in eV, and then these last iterations.

```
   1 F= -.86368313E+03 E0= -.86366166E+03  d E =-.429492E-01  mag=    50.8954
   1 F= -.86379535E+03 E0= -.86377768E+03  d E =-.863795E+03  mag=    50.9823
   2 F= -.86385666E+03 E0= -.86383930E+03  d E =-.863857E+03  mag=    50.9839
   3 F= -.86386860E+03 E0= -.86385060E+03  d E =-.863869E+03  mag=    50.9708
   4 F= -.86388037E+03 E0= -.86386263E+03  d E =-.863880E+03  mag=    50.9752
   5 F= -.86388046E+03 E0= -.86386288E+03  d E =-.863880E+03  mag=    50.9787
   6 F= -.86377846E+03 E0= -.86376113E+03  d E =-.863778E+03  mag=    50.9842
   7 F= -.86387712E+03 E0= -.86385964E+03  d E =-.863877E+03  mag=    50.9802
   8 F= -.86388230E+03 E0= -.86386475E+03  d E =-.863882E+03  mag=    50.9790
   9 F= -.86385962E+03 E0= -.86384178E+03  d E =-.863860E+03  mag=    50.9762
  10 F= -.86388397E+03 E0= -.86386647E+03  d E =-.863884E+03  mag=    50.9799
  11 F= -.86388109E+03 E0= -.86386365E+03  d E =-.863881E+03  mag=    50.9802
  12 F= -.86388291E+03 E0= -.86386548E+03  d E =-.863883E+03  mag=    50.9805
   1 F= -.86388305E+03 E0= -.86386564E+03  d E =-.348263E-01  mag=    50.9807

       N       E                     dE             d eps       ncg     rms          rms(c)
DAV:   1    -0.863883082436E+03   -0.86388E+03   -0.41403E-04  9885   0.929E-02    0.526E-02
DAV:   2    -0.863883084242E+03   -0.18062E-05   -0.32647E-04  7185   0.461E-02    0.388E-02
DAV:   3    -0.863883064302E+03    0.19940E-04   -0.49682E-05  6480   0.152E-02    0.317E-02
DAV:   4    -0.863883050568E+03    0.13734E-04   -0.14939E-05  6465   0.131E-02
   1 F= -.86388305E+03 E0= -.86386564E+03  d E =-.348263E-01  mag=    50.9807

  free  energy   TOTEN  =      -863.88305057 eV
  energy  without entropy=     -863.84822422  energy(sigma->0) =     -863.86563739
```

It started from PET-MAD's structure, slightly shaken. In 14 steps F fell by 0.20 eV, E0 ended at −863.8656 eV, and the largest force ended at 0.096 eV/Å. The cell's moment is 50.98 μB, against 50.97 without the defect.

Its atoms are O 1 to 7, Si 8 to 25, S 26 to 78 and Mn 79 to 90. These are the relaxed atoms nearest to the defect, and any others that moved far, with the moments that VASP found in their spheres.

| Atom | From the defect (Å) | Offset x, y, z (Å) | Moved (Å) | Moment (μB) |
|---|---|---|---|---|
| O7 (the defect's) | 0.00 | 0.00 0.00 0.00 | 0.78 | 0.00 |
| Si23 | 1.63 | 1.57 0.00 0.47 | 0.20 | 0.01 |
| Si25 | 1.64 | −0.90 0.00 −1.37 | 0.22 | 0.00 |
| O6 | 2.64 | −2.46 0.00 −0.97 | 0.52 | 0.00 |
| S74 | 3.03 | 2.75 0.01 −1.28 | 0.20 | −0.02 |
| S62 | 3.15 | −0.45 −1.66 −2.64 | 0.06 | 0.00 |
| S71 | 3.16 | −0.45 1.66 −2.65 | 0.06 | 0.00 |
| S36 | 3.20 | 2.10 −1.61 1.80 | 0.14 | 0.02 |
| S45 | 3.20 | 2.10 1.61 1.80 | 0.14 | 0.02 |
| S28 | 3.32 | −0.56 3.23 0.54 | 0.13 | 0.00 |
| S64 | 3.33 | −0.57 −3.23 0.54 | 0.13 | 0.00 |
| Si20 | 3.73 | 1.55 −3.33 0.62 | 0.05 | 0.01 |
| Si8 | 3.73 | 1.56 3.33 0.61 | 0.06 | 0.01 |
| Si10 | 3.82 | −1.11 3.33 −1.50 | 0.04 | 0.00 |

E_defect − E_perfect = −863.8656 − (−862.6136) = −1.252 eV.

With the second sampling of k the same atoms gave this.

```
   1 F= -.86385453E+03 E0= -.86382418E+03  d E =-.606974E-01  mag=    50.6173
```

There the difference is −863.8242 − (−862.5756) = −1.249 eV, which is the one used, as that mesh is denser. The error bar is √(0.003² + 0.007²), which is rounded to 0.01 eV.

Against the pure elements, E_f = −1.249 + (−7.878) − (−5.676) = −3.45 ± 0.01 eV. It becomes −3.45 + (0.11) − (−3.43) = 0.09 eV when fixed by the rival phases.

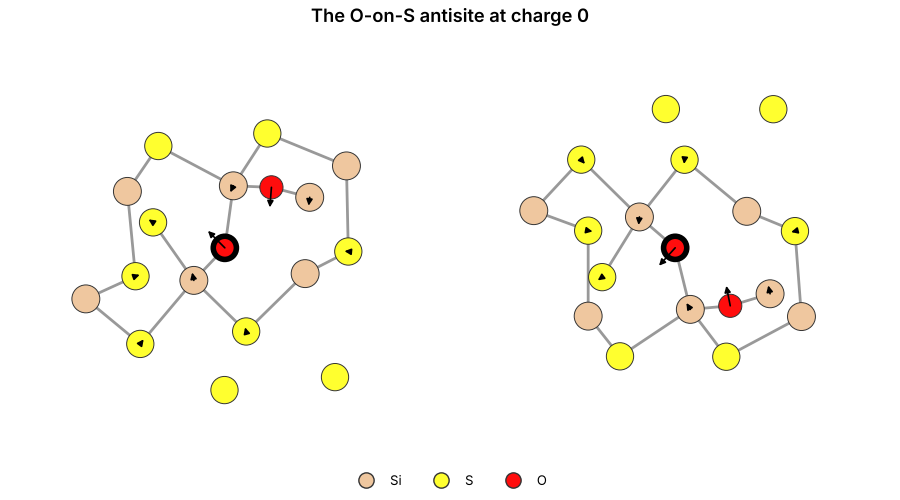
The relaxed atoms within 4.3 Å of the O-on-S antisite at charge 0, in two views. The defect's own atom has a thick black ring. An arrow starts at an atom's new place and shows the move that brought it there, at true scale, where that is over 0.1 Å.

### All the formation energies

| Defect | fixed by the rival phases (eV) | Error bar (eV) |
|---|---|---|
| Mn vacancy | 0.92 | 0.03 |
| Mn interstitial | 1.02 | 0.04 |
| Mn-on-Si antisite | 0.75 | 0.03 |
| Si vacancy | 2.11 | 0.02 |
| Si interstitial | 2.07 | 0.04 |
| Si-on-Mn antisite | −0.15 | 0.03 |
| S vacancy | 0.36 | 0.04 |
| S interstitial | 0.39 | 0.05 |
| S-on-O antisite | 0.25 | 0.02 |
| O vacancy | 1.47 | 0.01 |
| O interstitial | 2.88 | 0.04 |
| O-on-S antisite | 0.09 | 0.01 |

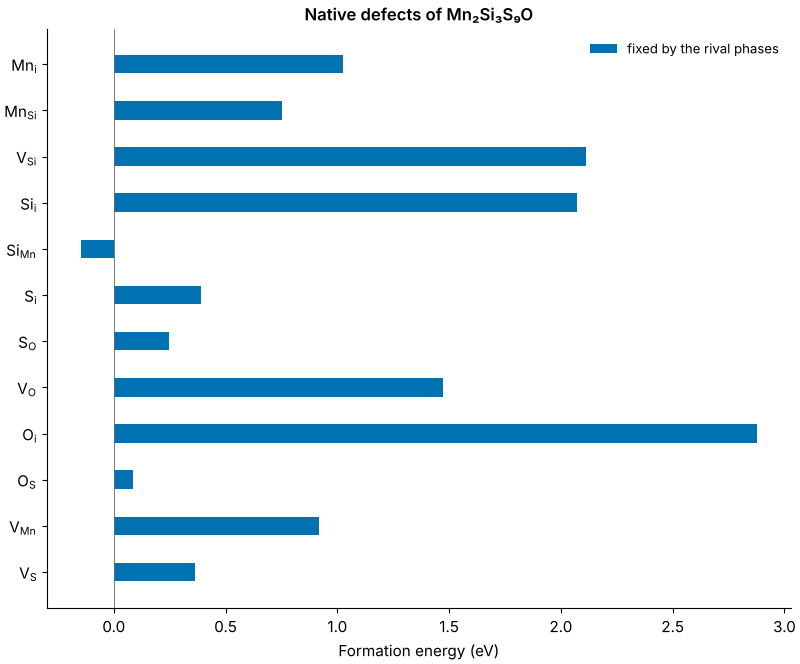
Each defect's formation energy at the chemical potentials that the neighbouring phases fix. V is a vacancy. A subscript i marks an interstitial. A pair of elements is an atom of the first on a site of the second.

### Disorder that keeps the composition

A set of defects that keeps the composition has an energy that depends on no chemical potential. Its members are far apart. In its error bar their changes with k add with their signs.

| Set | Defects | Their E_f against the pure elements (eV) | Sum (eV) | For each defect (eV) |
|---|---|---|---|---|
| S–O exchange | S-on-O antisite, O-on-S antisite | (3.78) + (−3.45) | 0.33 ± 0.02 | 0.17 |
| Mn–Si exchange | Mn-on-Si antisite, Si-on-Mn antisite | (−0.32) + (0.92) | 0.60 ± 0.06 | 0.30 |
| S Frenkel pair | S vacancy, S interstitial | (0.26) + (0.50) | 0.75 ± 0.09 | 0.38 |
| Schottky set | 2 × Mn vacancy, O vacancy, 9 × S vacancy, 3 × Si vacancy | 2 × (4.11) + (4.90) + 9 × (0.26) + 3 × (4.23), with 15 atoms returned to the crystal at −1.015 each | 12.91 ± 0.46 | 0.86 |
| Mn Frenkel pair | Mn vacancy, Mn interstitial | (4.11) + (−2.17) | 1.94 ± 0.08 | 0.97 |
| Si Frenkel pair | Si vacancy, Si interstitial | (4.23) + (−0.05) | 4.18 ± 0.06 | 2.09 |
| O Frenkel pair | O vacancy, O interstitial | (4.90) + (−0.55) | 4.35 ± 0.04 | 2.17 |

### Limits

The supercell has 90 atoms, and no larger one was tried. Each kind was calculated on one site, from one start, except for the few that were started again, where the lowest formation energy counts. Clusters and impurities are left out, so the cheapest defect is only that among defects of single atoms. The crystal has covalent Si–O, Si–S and S–S bonds, so a defect of a whole bonded group, which wasn't tried, could be cheaper. In 8 of the states that count the energy had nearly stopped falling, but a force of over 0.1 eV/Å was left. The error bars cover the k-points, and the unfinished relaxation, and leave out the cell's size, the functional and any lower minimum that no start found. The filling of the shells with U wasn't controlled, so part of an energy's change with k may be a change of filling. Spin–orbit coupling is left out. The balance between an ion's charges, and so the levels and chemical potentials, depends on U. The ions' moments start with 2 Mn up and 1 S down in the cell of 15 atoms, an order taken from the study of its magnetism. A Hubbard term is added, with U − J = 1.8 eV on the d shell of Mn (fitted so that the shell has HSE06's moment), in the crystal and in every phase that holds that element.
